# Simulated properties of Ba3Sr2PbSe6O18, polymorph F2

The nominal charges in Ba3Sr2PbSe6O18 are Ba +2, Sr +2, Pb +2, Se +4 and O -2. A structure search gave the polymorphs and their orderings their names. “The learned potential” is the interatomic potential of that search. Our DFT code, like VASP, is a plane-wave DFT code. These logs supplement a report on the compound, whose other calculations supply the inputs that aren't derived here.

F2-1, one ordering of polymorph F2, as relaxed in r²SCAN+rVV10 with no U, in fractional coordinates:
P1; a 8.909, b 10.644, c 10.749, α 104.2, β 93.7, γ 95.0
Ba 0.932 0.866 0.774
Ba 0.427 0.811 0.849
Ba 0.241 0.544 0.454
Ba 0.746 0.473 0.525
Ba 0.252 0.470 0.027
Ba 0.739 0.533 0.953
Sr 0.919 0.803 0.348
Sr 0.420 0.858 0.258
Sr 0.568 0.205 0.131
Sr 0.096 0.135 0.197
Pb 0.590 0.128 0.723
Pb 0.042 0.209 0.612
Se 0.596 0.788 0.557
Se 0.749 0.105 0.384
Se 0.576 0.564 0.256
Se 0.755 0.902 0.086
Se 0.917 0.442 0.224
Se 0.094 0.779 0.059
Se 0.907 0.230 0.924
Se 0.073 0.558 0.752
Se 0.269 0.112 0.900
Se 0.419 0.435 0.724
Se 0.234 0.947 0.530
Se 0.395 0.222 0.424
O 0.382 0.105 0.281
O 0.946 0.564 0.362
O 0.578 0.951 0.103
O 0.550 0.443 0.117
O 0.928 0.064 0.364
O 0.661 0.968 0.412
O 0.779 0.213 0.533
O 0.666 0.690 0.207
O 0.191 0.976 0.937
O 0.770 0.739 0.526
O 0.160 0.682 0.702
O 0.399 0.613 0.268
O 0.728 0.789 0.941
O 0.277 0.221 0.047
O 0.896 0.603 0.767
O 0.882 0.119 0.778
O 0.274 0.737 0.044
O 0.008 0.652 0.107
O 0.118 0.897 0.200
O 0.978 0.366 0.882
O 0.515 0.657 0.603
O 0.092 0.388 0.214
O 0.481 0.352 0.379
O 0.723 0.259 0.943
O 0.043 0.439 0.609
O 0.644 0.899 0.703
O 0.213 0.259 0.430
O 0.232 0.798 0.424
O 0.597 0.391 0.713
O 0.324 0.312 0.773
O 0.442 0.556 0.864
O 0.339 0.938 0.663
O 0.816 0.322 0.273
O 0.458 0.087 0.903
O 0.852 0.030 0.048
O 0.052 0.940 0.571
Ba has 9 or 10 O at 2.71–3.20 Å; Sr has 7 to 9 O at 2.55–3.03 Å (uncounted ones from 3.10); Pb has 6 or 7 O at 2.43–2.93 Å (uncounted ones from 2.98); Se has 3 O at 1.68–1.72 Å.
By those neighbours, the Ba polyhedra share corners and edges with one another and form sheets; the Sr polyhedra share edges with one another and form chains; the Pb polyhedra share corners with one another and form isolated groups; no two Se share an anion. All the bonds between cations and anions together form a three-dimensional network.

F2-99, an ordering of polymorph F2, as relaxed in r²SCAN+rVV10 with no U, in fractional coordinates:
P1; a 8.953, b 10.646, c 10.698, α 104.0, β 93.7, γ 95.2
Ba 0.932 0.866 0.772
Ba 0.428 0.812 0.845
Ba 0.243 0.543 0.456
Ba 0.746 0.470 0.526
Ba 0.250 0.473 0.028
Ba 0.740 0.532 0.951
Sr 0.919 0.802 0.352
Sr 0.090 0.139 0.202
Sr 0.600 0.129 0.709
Sr 0.047 0.211 0.619
Pb 0.423 0.865 0.256
Pb 0.570 0.205 0.118
Se 0.600 0.784 0.556
Se 0.749 0.107 0.389
Se 0.577 0.561 0.255
Se 0.753 0.899 0.087
Se 0.922 0.440 0.227
Se 0.093 0.781 0.059
Se 0.907 0.231 0.926
Se 0.073 0.561 0.753
Se 0.266 0.111 0.896
Se 0.414 0.433 0.721
Se 0.237 0.944 0.521
Se 0.395 0.218 0.422
O 0.375 0.108 0.274
O 0.945 0.564 0.363
O 0.572 0.942 0.101
O 0.547 0.441 0.113
O 0.929 0.070 0.372
O 0.666 0.967 0.419
O 0.769 0.210 0.541
O 0.672 0.683 0.205
O 0.192 0.973 0.932
O 0.774 0.735 0.526
O 0.160 0.687 0.705
O 0.403 0.611 0.267
O 0.729 0.787 0.943
O 0.268 0.222 0.042
O 0.895 0.604 0.766
O 0.890 0.120 0.780
O 0.275 0.744 0.047
O 0.010 0.651 0.104
O 0.109 0.898 0.200
O 0.980 0.366 0.882
O 0.518 0.654 0.604
O 0.098 0.392 0.217
O 0.476 0.355 0.388
O 0.724 0.261 0.940
O 0.046 0.444 0.611
O 0.647 0.896 0.700
O 0.214 0.252 0.439
O 0.203 0.787 0.435
O 0.586 0.377 0.713
O 0.306 0.312 0.761
O 0.441 0.552 0.862
O 0.359 0.949 0.648
O 0.829 0.319 0.279
O 0.455 0.092 0.899
O 0.845 0.030 0.051
O 0.068 0.966 0.584
Ba has 8 to 10 O at 2.69–3.05 Å; Sr has 7 or 9 O at 2.50–3.01 Å (uncounted ones from 3.02); Pb has 6 or 7 O at 2.43–2.91 Å; Se has 3 O at 1.68–1.73 Å.
By those neighbours, the Ba polyhedra share corners and edges with one another and form sheets; the Sr polyhedra share edges with one another and form isolated groups; the Pb polyhedra share edges with one another and form isolated groups; no two Se share an anion. All the bonds between cations and anions together form a three-dimensional network.

A calculation below may use another cell or other axes, or relax the structure again.

## Charges and bonding of Ba3Sr2PbSe6O18 in polymorph F2

Values are weighted means over 2 orderings of this polymorph, ordering F2-1 (P1) (63%) and ordering F2-99 (P1) (33%), which together stand for 96% of its weight at 300 K. Each one's share includes the orderings that it stands for, which have no DFT of their own.

Bader's analysis divides space at the surfaces across which the electron density has no gradient, so that each nucleus has a basin. The basins were found in the density of all electrons, rebuilt from the projector-augmented waves, with the weights of Yu and Trinkle in critic2. The smooth valence density was then added up in them, since a grid can't resolve the cusps at the nuclei.

### Ordering F2-1 (P1)

The cell has 60 atoms, and these vectors in Å, which fix the axes x, y and z and all fractional coordinates: a₁ = (8.9094, 0.0113, -0.0127); a₂ = (-0.9436, 10.6023, 0.0114); a₃ = (-0.6754, -2.7215, 10.3770). The density is that of r²SCAN+rVV10 in VASP at 600 eV, on a 2×2×2 mesh of k-points, and is tabulated on a grid of 128×160×160 points.

```
       N       E                     dE             d eps       ncg     rms          rms(c)
DAV:   1    -0.847783182014E+03   -0.84778E+03   -0.10877E+01  6336   0.163E+01    0.163E+01
DAV:   2    -0.847796820335E+03   -0.13638E-01   -0.99304E-01  7128   0.406E+00    0.927E+00
DAV:   3    -0.847794920851E+03    0.18995E-02   -0.41078E-01  7504   0.270E+00    0.133E+00
DAV:   4    -0.847776396678E+03    0.18524E-01   -0.84335E-02  7248   0.123E+00    0.642E-01
DAV:   5    -0.847775504225E+03    0.89245E-03   -0.37009E-02  8000   0.710E-01    0.193E-01
DAV:   6    -0.847775316403E+03    0.18782E-03   -0.23048E-03  7528   0.273E-01    0.152E-01
DAV:   7    -0.847775382129E+03   -0.65725E-04   -0.10815E-03  7640   0.121E-01    0.683E-02
DAV:   8    -0.847775348944E+03    0.33185E-04   -0.14066E-04  5440   0.817E-02    0.209E-02
DAV:   9    -0.847775354340E+03   -0.53959E-05   -0.10856E-04  5040   0.369E-02
   1 F= -.84777535E+03 E0= -.84777535E+03  d E =-.153589E-43
```

This is critic2's table, with the atoms in order of atomic number. Volumes are in bohr³, each of 0.14818 Å³. The last column has the valence electrons in each basin, and the columns cp, ncp and mult, which label the sites, aren't used. Nor are Pop and Lap, the sums of the whole density and its Laplacian, which the cusps spoil.

```
* Integrated atomic properties
# Integrable properties 1 to 4
# Id   cp   ncp   Name  Z   mult     Volume            Pop             Lap          electrons
  1    1    1      O    8   --   1.03710892E+02  9.28364223E+00 -1.58245634E-01  7.20072638E+00
  2    2    2      O    8   --   1.03352598E+02  9.24946471E+00  4.53987147E-01  7.19220271E+00
  3    3    3      O    8   --   1.03371231E+02  9.21770653E+00 -1.33834461E+00  7.20435294E+00
  4    4    4      O    8   --   1.01863677E+02  9.18811759E+00  3.92765015E+00  7.19158863E+00
  5    5    5      O    8   --   1.00116906E+02  9.23043808E+00  2.50897941E-01  7.18176284E+00
  6    6    6      O    8   --   1.11263038E+02  9.21922565E+00 -3.07682094E-02  7.18424770E+00
  7    7    7      O    8   --   1.01012814E+02  9.16933840E+00 -5.48960821E-01  7.15248391E+00
  8    8    8      O    8   --   1.07245685E+02  9.21706729E+00 -5.04747404E-01  7.19834434E+00
  9    9    9      O    8   --   1.06253220E+02  9.19875096E+00 -7.74049424E-02  7.19028026E+00
  10   10   10     O    8   --   1.01725621E+02  9.19523509E+00 -8.32364956E-01  7.19613172E+00
  11   11   11     O    8   --   1.09928929E+02  9.16228486E+00  1.00860354E-01  7.17778040E+00
  12   12   12     O    8   --   1.02002976E+02  9.28057351E+00  7.08744056E-01  7.19736942E+00
  13   13   13     O    8   --   1.03374338E+02  9.18856426E+00 -1.07770741E+00  7.18369765E+00
  14   14   14     O    8   --   1.02355276E+02  9.15866812E+00  1.48637353E+00  7.20473061E+00
  15   15   15     O    8   --   1.01302474E+02  9.15543721E+00 -3.79019273E-01  7.18815353E+00
  16   16   16     O    8   --   9.79818920E+01  9.16725556E+00 -3.31994304E-01  7.15650833E+00
  17   17   17     O    8   --   1.01913100E+02  9.36688378E+00 -4.90894035E-01  7.20197132E+00
  18   18   18     O    8   --   1.07417027E+02  9.28025511E+00  3.51859401E-03  7.19596009E+00
  19   19   19     O    8   --   1.00128650E+02  9.21132156E+00  4.15079079E-01  7.19244742E+00
  20   20   20     O    8   --   1.04592229E+02  9.19394321E+00 -8.07134283E-01  7.18452800E+00
  21   21   21     O    8   --   1.08767943E+02  9.20429348E+00  2.43660428E-01  7.19595490E+00
  22   22   22     O    8   --   1.04675047E+02  9.21664075E+00  1.99495272E-01  7.19407770E+00
  23   23   23     O    8   --   1.08809709E+02  9.15302044E+00  2.65803457E-01  7.18936660E+00
  24   24   24     O    8   --   9.90056375E+01  9.13868115E+00  1.25383841E+00  7.16533816E+00
  25   25   25     O    8   --   9.84194572E+01  9.13667308E+00  1.02585244E+00  7.17280162E+00
  26   26   26     O    8   --   9.47981315E+01  9.13159351E+00  2.78321514E-01  7.16610790E+00
  27   27   27     O    8   --   1.03111023E+02  9.15394555E+00  1.95740142E+00  7.17455685E+00
  28   28   28     O    8   --   1.06624750E+02  9.19091315E+00 -3.14071268E+00  7.18357293E+00
  29   29   29     O    8   --   1.04010045E+02  9.15053817E+00  1.47372856E-02  7.17571230E+00
  30   30   30     O    8   --   1.10478037E+02  9.13937390E+00  5.73655796E-02  7.16316074E+00
  31   31   31     O    8   --   1.02623974E+02  9.19745086E+00 -1.64964799E+00  7.19101032E+00
  32   32   32     O    8   --   9.80340514E+01  9.17149030E+00 -1.89518301E-02  7.14431742E+00
  33   33   33     O    8   --   1.09070383E+02  9.15431377E+00  9.26473508E-02  7.19497728E+00
  34   34   34     O    8   --   9.32687124E+01  9.14651734E+00 -5.79510127E-01  7.16721546E+00
  35   35   35     O    8   --   1.10266911E+02  9.25448024E+00  1.88672333E-01  7.19046693E+00
  36   36   36     O    8   --   1.04627623E+02  9.14212603E+00  8.59646409E-01  7.17801359E+00
  37   37   37     Se   34  --   9.59663676E+01  3.23617057E+01  6.28050788E-01  4.05707461E+00
  38   38   38     Se   34  --   9.45513375E+01  3.09755682E+01 -5.37696980E-01  4.07867993E+00
  39   39   39     Se   34  --   9.42243178E+01  3.11672644E+01  5.64188115E-02  4.08251386E+00
  40   40   40     Se   34  --   9.42879195E+01  3.06142250E+01  1.57567621E-01  4.09131926E+00
  41   41   41     Se   34  --   9.43683579E+01  3.07336101E+01 -1.95058054E-01  4.08689387E+00
  42   42   42     Se   34  --   9.48376912E+01  3.07291297E+01 -2.71566445E-01  4.08077017E+00
  43   43   43     Se   34  --   9.63047209E+01  4.04351949E+01 -1.28193661E+00  4.06597715E+00
  44   44   44     Se   34  --   9.49861815E+01  3.12766768E+01 -3.62862705E-01  4.07670479E+00
  45   45   45     Se   34  --   9.78094633E+01  3.08875684E+01 -8.64043669E-01  4.05089454E+00
  46   46   46     Se   34  --   9.83647986E+01  3.07016463E+01 -1.95231069E-01  4.10382646E+00
  47   47   47     Se   34  --   1.09103922E+02  3.11631596E+01 -3.51170319E-01  4.11763754E+00
  48   48   48     Se   34  --   1.04772315E+02  3.05773620E+01  1.03539692E-01  4.10488316E+00
  49   49   49     Sr   38  --   1.15778075E+02  3.47311244E+01 -1.05656135E-01  8.31872898E+00
  50   50   50     Sr   38  --   1.16435811E+02  3.49735715E+01 -4.97646304E-01  8.32392408E+00
  51   51   51     Sr   38  --   1.15726341E+02  3.83946953E+01 -2.16279490E+00  8.31603315E+00
  52   52   52     Sr   38  --   1.16507800E+02  3.47306058E+01 -4.95052114E-01  8.31422019E+00
  53   53   53     Ba   56  --   1.60173884E+02  5.21260355E+01  2.54380477E-01  8.33578855E+00
  54   54   54     Ba   56  --   1.55706052E+02  5.23890627E+01  2.28344065E+00  8.33335769E+00
  55   55   55     Ba   56  --   1.62908331E+02  5.48758165E+01  9.73564344E-01  8.33329992E+00
  56   56   56     Ba   56  --   1.58537394E+02  5.23093474E+01  1.70392890E-01  8.34491488E+00
  57   57   57     Ba   56  --   1.58441352E+02  5.27337187E+01 -9.43806439E-01  8.34646943E+00
  58   58   58     Ba   56  --   1.57647734E+02  5.16579993E+01  2.72547540E+00  8.34530871E+00
  59   59   59     Pb   82  --   1.53595807E+02  7.35046986E+01 -2.74622543E-01  1.45333763E+01
  60   60   60     Pb   82  --   1.48069798E+02  7.52775199E+01 -6.31830639E-01  1.45354860E+01
------------------------------------------------------------------------------------------------
  Sum                            6.61660978E+03  1.32034353E+03 -1.46206380E-11  4.20000002E+02
```

critic2 took 12.6 s, reading the grids included, with 16 threads (AMD EPYC).

The basins hold 420.000 of the cell's 420 valence electrons, and fill 980.48 of its 980.48 Å³. An atom's charge is the valence count that the calculation gives it, less the electrons N in its basin. Its radius is that of a sphere of the basin's volume.

| Site | Atoms | Fractional position | Valence | N | Charge (e) | Volume (Å³) | Radius (Å) |
| --- | --- | --- | --- | --- | --- | --- | --- |
| Ba1 | 1 | 0.932 0.866 0.774 | 10 | 8.336 | +1.664 | 23.74 | 1.78 |
| Ba2 | 1 | 0.427 0.811 0.849 | 10 | 8.333 | +1.667 | 23.07 | 1.77 |
| Ba3 | 1 | 0.241 0.544 0.454 | 10 | 8.333 | +1.667 | 24.14 | 1.79 |
| Ba4 | 1 | 0.746 0.473 0.525 | 10 | 8.345 | +1.655 | 23.49 | 1.78 |
| Ba5 | 1 | 0.252 0.470 0.027 | 10 | 8.347 | +1.653 | 23.48 | 1.78 |
| Ba6 | 1 | 0.739 0.533 0.953 | 10 | 8.345 | +1.655 | 23.36 | 1.77 |
| Sr1 | 1 | 0.919 0.803 0.348 | 10 | 8.319 | +1.681 | 17.16 | 1.60 |
| Sr2 | 1 | 0.420 0.858 0.258 | 10 | 8.324 | +1.676 | 17.25 | 1.60 |
| Sr3 | 1 | 0.568 0.205 0.131 | 10 | 8.316 | +1.684 | 17.15 | 1.60 |
| Sr4 | 1 | 0.096 0.135 0.197 | 10 | 8.314 | +1.686 | 17.26 | 1.60 |
| Pb1 | 1 | 0.590 0.128 0.723 | 16 | 14.533 | +1.467 | 22.76 | 1.76 |
| Pb2 | 1 | 0.042 0.209 0.612 | 16 | 14.536 | +1.464 | 21.94 | 1.74 |
| Se1 | 1 | 0.596 0.788 0.557 | 6 | 4.057 | +1.943 | 14.22 | 1.50 |
| Se2 | 1 | 0.749 0.105 0.384 | 6 | 4.079 | +1.921 | 14.01 | 1.50 |
| Se3 | 1 | 0.576 0.564 0.256 | 6 | 4.082 | +1.918 | 13.96 | 1.49 |
| Se4 | 1 | 0.755 0.902 0.086 | 6 | 4.091 | +1.909 | 13.97 | 1.49 |
| Se5 | 1 | 0.917 0.442 0.224 | 6 | 4.087 | +1.913 | 13.98 | 1.49 |
| Se6 | 1 | 0.094 0.779 0.059 | 6 | 4.081 | +1.919 | 14.05 | 1.50 |
| Se7 | 1 | 0.907 0.230 0.924 | 6 | 4.066 | +1.934 | 14.27 | 1.50 |
| Se8 | 1 | 0.073 0.558 0.752 | 6 | 4.077 | +1.923 | 14.08 | 1.50 |
| Se9 | 1 | 0.269 0.112 0.900 | 6 | 4.051 | +1.949 | 14.49 | 1.51 |
| Se10 | 1 | 0.419 0.435 0.724 | 6 | 4.104 | +1.896 | 14.58 | 1.52 |
| Se11 | 1 | 0.234 0.947 0.530 | 6 | 4.118 | +1.882 | 16.17 | 1.57 |
| Se12 | 1 | 0.395 0.222 0.424 | 6 | 4.105 | +1.895 | 15.53 | 1.55 |
| O1 | 1 | 0.382 0.105 0.281 | 6 | 7.201 | -1.201 | 15.37 | 1.54 |
| O2 | 1 | 0.946 0.564 0.362 | 6 | 7.192 | -1.192 | 15.32 | 1.54 |
| O3 | 1 | 0.578 0.951 0.103 | 6 | 7.204 | -1.204 | 15.32 | 1.54 |
| O4 | 1 | 0.550 0.443 0.117 | 6 | 7.192 | -1.192 | 15.09 | 1.53 |
| O5 | 1 | 0.928 0.064 0.364 | 6 | 7.182 | -1.182 | 14.84 | 1.52 |
| O6 | 1 | 0.661 0.968 0.412 | 6 | 7.184 | -1.184 | 16.49 | 1.58 |
| O7 | 1 | 0.779 0.213 0.533 | 6 | 7.152 | -1.152 | 14.97 | 1.53 |
| O8 | 1 | 0.666 0.690 0.207 | 6 | 7.198 | -1.198 | 15.89 | 1.56 |
| O9 | 1 | 0.191 0.976 0.937 | 6 | 7.190 | -1.190 | 15.75 | 1.55 |
| O10 | 1 | 0.770 0.739 0.526 | 6 | 7.196 | -1.196 | 15.07 | 1.53 |
| O11 | 1 | 0.160 0.682 0.702 | 6 | 7.178 | -1.178 | 16.29 | 1.57 |
| O12 | 1 | 0.399 0.613 0.268 | 6 | 7.197 | -1.197 | 15.12 | 1.53 |
| O13 | 1 | 0.728 0.789 0.941 | 6 | 7.184 | -1.184 | 15.32 | 1.54 |
| O14 | 1 | 0.277 0.221 0.047 | 6 | 7.205 | -1.205 | 15.17 | 1.54 |
| O15 | 1 | 0.896 0.603 0.767 | 6 | 7.188 | -1.188 | 15.01 | 1.53 |
| O16 | 1 | 0.882 0.119 0.778 | 6 | 7.157 | -1.157 | 14.52 | 1.51 |
| O17 | 1 | 0.274 0.737 0.044 | 6 | 7.202 | -1.202 | 15.10 | 1.53 |
| O18 | 1 | 0.008 0.652 0.107 | 6 | 7.196 | -1.196 | 15.92 | 1.56 |
| O19 | 1 | 0.118 0.897 0.200 | 6 | 7.192 | -1.192 | 14.84 | 1.52 |
| O20 | 1 | 0.978 0.366 0.882 | 6 | 7.184 | -1.184 | 15.50 | 1.55 |
| O21 | 1 | 0.515 0.657 0.603 | 6 | 7.196 | -1.196 | 16.12 | 1.57 |
| O22 | 1 | 0.092 0.388 0.214 | 6 | 7.194 | -1.194 | 15.51 | 1.55 |
| O23 | 1 | 0.481 0.352 0.379 | 6 | 7.189 | -1.189 | 16.12 | 1.57 |
| O24 | 1 | 0.723 0.259 0.943 | 6 | 7.165 | -1.165 | 14.67 | 1.52 |
| O25 | 1 | 0.043 0.439 0.609 | 6 | 7.173 | -1.173 | 14.58 | 1.52 |
| O26 | 1 | 0.644 0.899 0.703 | 6 | 7.166 | -1.166 | 14.05 | 1.50 |
| O27 | 1 | 0.213 0.259 0.430 | 6 | 7.175 | -1.175 | 15.28 | 1.54 |
| O28 | 1 | 0.232 0.798 0.424 | 6 | 7.184 | -1.184 | 15.80 | 1.56 |
| O29 | 1 | 0.597 0.391 0.713 | 6 | 7.176 | -1.176 | 15.41 | 1.54 |
| O30 | 1 | 0.324 0.312 0.773 | 6 | 7.163 | -1.163 | 16.37 | 1.58 |
| O31 | 1 | 0.442 0.556 0.864 | 6 | 7.191 | -1.191 | 15.21 | 1.54 |
| O32 | 1 | 0.339 0.938 0.663 | 6 | 7.144 | -1.144 | 14.53 | 1.51 |
| O33 | 1 | 0.816 0.322 0.273 | 6 | 7.195 | -1.195 | 16.16 | 1.57 |
| O34 | 1 | 0.458 0.087 0.903 | 6 | 7.167 | -1.167 | 13.82 | 1.49 |
| O35 | 1 | 0.852 0.030 0.048 | 6 | 7.191 | -1.191 | 16.34 | 1.57 |
| O36 | 1 | 0.052 0.940 0.571 | 6 | 7.178 | -1.178 | 15.50 | 1.55 |

For an error bar the charges were found again in r²SCAN with lighter settings: 500 eV, a 1×1×1 mesh, a grid of 108×128×128 points and no rVV10.

```
* Integrated atomic properties
# Integrable properties 1 to 4
# Id   cp   ncp   Name  Z   mult     Volume            Pop             Lap          electrons
  1    1    1      O    8   --   1.03604415E+02  9.19134071E+00  7.13250854E-01  7.19842203E+00
  2    2    2      O    8   --   1.03287554E+02  9.20259583E+00  3.67668799E-01  7.18966463E+00
  3    3    3      O    8   --   1.03532785E+02  9.13799705E+00  6.46331892E-01  7.20568348E+00
  4    4    4      O    8   --   1.01771232E+02  9.17465270E+00  8.83575773E-01  7.18893807E+00
  5    5    5      O    8   --   1.00215649E+02  9.13826907E+00  1.42345710E-01  7.18250469E+00
  6    6    6      O    8   --   1.11121829E+02  9.16696410E+00 -7.78108142E-02  7.18165981E+00
  7    7    7      O    8   --   1.00964095E+02  9.24304260E+00 -4.56961917E-01  7.15059214E+00
  8    8    8      O    8   --   1.07160519E+02  9.16977116E+00 -1.54179980E-01  7.19702366E+00
  9    9    9      O    8   --   1.06161340E+02  9.23569868E+00 -1.52213592E-01  7.18789883E+00
  10   10   10     O    8   --   1.01826071E+02  9.14899175E+00  1.16275091E-01  7.19669642E+00
  11   11   11     O    8   --   1.09962720E+02  9.14754439E+00 -2.73150169E-01  7.17679287E+00
  12   12   12     O    8   --   1.02069213E+02  9.18442937E+00  5.28804850E-01  7.19839028E+00
  13   13   13     O    8   --   1.03253458E+02  9.11753274E+00  3.16172709E+00  7.18093332E+00
  14   14   14     O    8   --   1.02272979E+02  9.27181620E+00  1.99539502E+00  7.20250512E+00
  15   15   15     O    8   --   1.01432808E+02  9.23830528E+00  2.83918311E+00  7.18917411E+00
  16   16   16     O    8   --   9.79362405E+01  9.11122286E+00  3.08799711E+00  7.15467243E+00
  17   17   17     O    8   --   1.02065379E+02  9.11801933E+00  1.22602634E+00  7.20306371E+00
  18   18   18     O    8   --   1.07383257E+02  9.15309731E+00 -1.17813212E-02  7.19507738E+00
  19   19   19     O    8   --   9.99754112E+01  9.17868255E+00  1.95719930E+00  7.18998245E+00
  20   20   20     O    8   --   1.04538463E+02  9.20641394E+00 -7.06494799E-02  7.18277878E+00
  21   21   21     O    8   --   1.08743014E+02  9.19027369E+00  1.28667026E-01  7.19545792E+00
  22   22   22     O    8   --   1.04760131E+02  9.15801676E+00 -5.68744964E-01  7.19499700E+00
  23   23   23     O    8   --   1.08844160E+02  9.20271285E+00  1.68931315E-01  7.18884768E+00
  24   24   24     O    8   --   9.90901397E+01  9.24293999E+00  9.20809903E-01  7.16657965E+00
  25   25   25     O    8   --   9.82972683E+01  9.19831582E+00 -1.06779559E+00  7.17036081E+00
  26   26   26     O    8   --   9.47988092E+01  9.18941751E+00  6.39082411E-01  7.16483606E+00
  27   27   27     O    8   --   1.03231475E+02  9.44282840E+00  2.49867627E-02  7.17456651E+00
  28   28   28     O    8   --   1.06523411E+02  9.24442566E+00  2.23344284E+00  7.18103174E+00
  29   29   29     O    8   --   1.04148314E+02  9.15277658E+00  1.14417110E+00  7.17617677E+00
  30   30   30     O    8   --   1.10418906E+02  9.59917703E+00 -4.22631859E-01  7.16130828E+00
  31   31   31     O    8   --   1.02540326E+02  9.14695546E+00  2.71898048E+00  7.18868393E+00
  32   32   32     O    8   --   9.80605944E+01  9.14671012E+00  3.82865914E-01  7.14252943E+00
  33   33   33     O    8   --   1.09039076E+02  9.32087151E+00 -7.40205705E-03  7.19373506E+00
  34   34   34     O    8   --   9.33378940E+01  9.08643335E+00  1.84241881E+00  7.16729213E+00
  35   35   35     O    8   --   1.10158868E+02  9.37037339E+00 -1.19873380E-01  7.18860849E+00
  36   36   36     O    8   --   1.04563500E+02  9.14570203E+00  1.53803531E+00  7.17809425E+00
  37   37   37     Se   34  --   9.58882099E+01  3.04660184E+01  7.01392018E-02  4.06030453E+00
  38   38   38     Se   34  --   9.45067599E+01  3.10072320E+01 -1.07618175E+00  4.08239318E+00
  39   39   39     Se   34  --   9.41310962E+01  3.08599208E+01 -5.61369337E-01  4.08499531E+00
  40   40   40     Se   34  --   9.42343781E+01  3.04412555E+01  3.61635995E-01  4.09436859E+00
  41   41   41     Se   34  --   9.42840416E+01  3.06410221E+01 -2.32415665E-01  4.08926090E+00
  42   42   42     Se   34  --   9.47680951E+01  3.05695932E+01 -1.31761042E-02  4.08391546E+00
  43   43   43     Se   34  --   9.62737374E+01  3.05461579E+01 -1.04887611E+00  4.06990310E+00
  44   44   44     Se   34  --   9.49356714E+01  3.10334539E+01 -1.98957282E-01  4.08021801E+00
  45   45   45     Se   34  --   9.77958612E+01  3.24921136E+01 -8.88867998E-01  4.05458203E+00
  46   46   46     Se   34  --   9.82493102E+01  3.09463276E+01 -5.01139083E-01  4.10692949E+00
  47   47   47     Se   34  --   1.09084180E+02  3.19685457E+01 -1.31714861E-01  4.12113313E+00
  48   48   48     Se   34  --   1.04763090E+02  3.05676259E+01 -4.07192377E-01  4.10824107E+00
  49   49   49     Sr   38  --   1.15895771E+02  3.47146638E+01 -1.10319528E-01  8.31819623E+00
  50   50   50     Sr   38  --   1.16642111E+02  3.56748598E+01 -6.93347322E-01  8.32395900E+00
  51   51   51     Sr   38  --   1.15820314E+02  3.46633006E+01 -1.14273447E+00  8.31587015E+00
  52   52   52     Sr   38  --   1.16636850E+02  3.48870090E+01 -6.57199034E-01  8.31437582E+00
  53   53   53     Ba   56  --   1.60223208E+02  5.43778676E+01 -6.96015977E+00  8.33507175E+00
  54   54   54     Ba   56  --   1.55783557E+02  5.31978458E+01 -3.01974417E+00  8.33326996E+00
  55   55   55     Ba   56  --   1.63074147E+02  5.33057897E+01 -2.05168549E+00  8.33381848E+00
  56   56   56     Ba   56  --   1.58611811E+02  5.00699729E+01  1.84373793E-01  8.34498106E+00
  57   57   57     Ba   56  --   1.58560718E+02  5.21099472E+01 -3.03164151E+00  8.34616312E+00
  58   58   58     Ba   56  --   1.57753218E+02  5.48813510E+01 -2.75199444E+00  8.34513941E+00
  59   59   59     Pb   82  --   1.53546581E+02  7.33496875E+01 -1.40332285E+00  1.45321358E+01
  60   60   60     Pb   82  --   1.48055757E+02  7.33302275E+01  2.40912458E-01  1.45352129E+01
------------------------------------------------------------------------------------------------
  Sum                            6.61660978E+03  1.30747611E+03  6.76320111E-13  4.19999998E+02
```

critic2 took 9.1 s, reading the grids included, with 16 threads (AMD EPYC).

Then they were found with those settings in the hybrid HSE06.

```
       N       E                     dE             d eps       ncg     rms          rms(c)
DAV:   1    -0.471965850867E+03   -0.47197E+03   -0.13096E+01   736   0.169E+01    0.571E+00
DAV:   2    -0.472019006867E+03   -0.53156E-01   -0.75333E-01   864   0.396E+00    0.767E+00
DAV:   3    -0.471975578338E+03    0.43429E-01   -0.11431E-01   864   0.188E+00    0.705E+00
DAV:   4    -0.471956658180E+03    0.18920E-01   -0.32812E-02   800   0.105E+00    0.574E+00
DAV:   5    -0.471949400204E+03    0.72580E-02   -0.10691E-02   576   0.591E-01    0.444E+00
DAV:   6    -0.471946623340E+03    0.27769E-02   -0.43200E-03   496   0.360E-01    0.340E+00
DAV:   7    -0.471945524846E+03    0.10985E-02   -0.17581E-03   368   0.246E-01    0.257E+00
DAV:   8    -0.471945096987E+03    0.42786E-03   -0.11757E-03   368   0.201E-01    0.195E+00
DAV:   9    -0.471944969092E+03    0.12789E-03   -0.92739E-04   368   0.175E-01    0.148E+00
DAV:  10    -0.471944938591E+03    0.30501E-04   -0.53895E-04   320   0.141E-01    0.112E+00
DAV:  11    -0.471944955630E+03   -0.17039E-04   -0.42108E-04   304   0.120E-01    0.857E-01
DAV:  12    -0.471944986409E+03   -0.30778E-04   -0.29822E-04   304   0.106E-01    0.655E-01
DAV:  13    -0.471945016054E+03   -0.29645E-04   -0.21668E-04   304   0.942E-02    0.502E-01
DAV:  14    -0.471945042525E+03   -0.26471E-04   -0.15611E-04   304   0.753E-02
   1 F= -.47194504E+03 E0= -.47194504E+03  d E =-.472431E-55
```

```
* Integrated atomic properties
# Integrable properties 1 to 4
# Id   cp   ncp   Name  Z   mult     Volume            Pop             Lap          electrons
  1    1    1      O    8   --   1.03898613E+02  9.20547313E+00  7.39845329E-01  7.21209405E+00
  2    2    2      O    8   --   1.03649568E+02  9.21724697E+00  4.22529100E-01  7.20384549E+00
  3    3    3      O    8   --   1.03829561E+02  9.15233057E+00  6.80738460E-01  7.21937027E+00
  4    4    4      O    8   --   1.02150798E+02  9.18931260E+00  8.65589111E-01  7.20315907E+00
  5    5    5      O    8   --   1.00671760E+02  9.15516697E+00  1.79141702E-01  7.19899518E+00
  6    6    6      O    8   --   1.11672598E+02  9.18525625E+00 -9.13359927E-02  7.19973379E+00
  7    7    7      O    8   --   1.01809869E+02  9.26443360E+00 -4.39237892E-01  7.17194712E+00
  8    8    8      O    8   --   1.07559011E+02  9.18530214E+00 -1.24990983E-01  7.21206495E+00
  9    9    9      O    8   --   1.06650794E+02  9.25331333E+00 -1.29896072E-01  7.20513661E+00
  10   10   10     O    8   --   1.02191288E+02  9.16432606E+00  1.23477708E-01  7.21149293E+00
  11   11   11     O    8   --   1.10462541E+02  9.16272854E+00 -2.11947845E-01  7.19169479E+00
  12   12   12     O    8   --   1.02443163E+02  9.19896571E+00  6.13733756E-01  7.21241196E+00
  13   13   13     O    8   --   1.03686469E+02  9.13323307E+00  3.28344109E+00  7.19615372E+00
  14   14   14     O    8   --   1.02615456E+02  9.28678447E+00  1.86962740E+00  7.21698183E+00
  15   15   15     O    8   --   1.01863187E+02  9.25354457E+00  3.00098348E+00  7.20404534E+00
  16   16   16     O    8   --   9.87714537E+01  9.13283663E+00  3.28887815E+00  7.17609991E+00
  17   17   17     O    8   --   1.02414389E+02  9.13245216E+00  1.39552106E+00  7.21694539E+00
  18   18   18     O    8   --   1.07854809E+02  9.16978708E+00 -2.76606443E-02  7.21131894E+00
  19   19   19     O    8   --   1.00235668E+02  9.19290005E+00  1.93030125E+00  7.20358597E+00
  20   20   20     O    8   --   1.05204873E+02  9.22633598E+00 -8.86118401E-02  7.20249843E+00
  21   21   21     O    8   --   1.09273854E+02  9.20737720E+00  6.96005559E-02  7.21230411E+00
  22   22   22     O    8   --   1.05126175E+02  9.17280677E+00 -5.38565153E-01  7.20935115E+00
  23   23   23     O    8   --   1.09326275E+02  9.21918548E+00  1.76559978E-01  7.20515888E+00
  24   24   24     O    8   --   9.96532100E+01  9.26075493E+00  1.11647292E+00  7.18402090E+00
  25   25   25     O    8   --   9.89794853E+01  9.21715834E+00 -1.66395848E+00  7.18907466E+00
  26   26   26     O    8   --   9.54211258E+01  9.20815887E+00  5.38159897E-01  7.18327251E+00
  27   27   27     O    8   --   1.03823439E+02  9.46107957E+00  4.02080639E-02  7.19280514E+00
  28   28   28     O    8   --   1.06905336E+02  9.25984599E+00  2.23310820E+00  7.19594442E+00
  29   29   29     O    8   --   1.04788895E+02  9.17148002E+00  1.44436867E+00  7.19466758E+00
  30   30   30     O    8   --   1.11338945E+02  9.62231921E+00 -4.42264266E-01  7.18457040E+00
  31   31   31     O    8   --   1.02981534E+02  9.16277157E+00  2.77471869E+00  7.20391065E+00
  32   32   32     O    8   --   9.87825616E+01  9.16877142E+00  4.04288259E-01  7.16441469E+00
  33   33   33     O    8   --   1.09477439E+02  9.33739749E+00 -3.60356185E-02  7.21002895E+00
  34   34   34     O    8   --   9.38740979E+01  9.10434158E+00  1.86127850E+00  7.18477178E+00
  35   35   35     O    8   --   1.10595835E+02  9.38696931E+00 -1.48790032E-01  7.20495461E+00
  36   36   36     O    8   --   1.05164565E+02  9.16440478E+00  1.62343499E+00  7.19649277E+00
  37   37   37     Se   34  --   9.51715374E+01  3.04305560E+01  6.07772569E-02  4.02557388E+00
  38   38   38     Se   34  --   9.37756723E+01  3.09721331E+01 -1.04826342E+00  4.04797242E+00
  39   39   39     Se   34  --   9.34527342E+01  3.08255457E+01 -6.10144695E-01  4.05110710E+00
  40   40   40     Se   34  --   9.35357736E+01  3.04070846E+01  2.85578287E-01  4.06076220E+00
  41   41   41     Se   34  --   9.36300635E+01  3.06071129E+01 -2.85489910E-01  4.05597121E+00
  42   42   42     Se   34  --   9.41286506E+01  3.05353139E+01 -6.13905009E-03  4.05015494E+00
  43   43   43     Se   34  --   9.55639919E+01  3.05108947E+01 -1.02803019E+00  4.03534059E+00
  44   44   44     Se   34  --   9.42989795E+01  3.09994554E+01 -2.10096855E-01  4.04696782E+00
  45   45   45     Se   34  --   9.71323731E+01  3.24571080E+01 -9.10480042E-01  4.02037673E+00
  46   46   46     Se   34  --   9.75723461E+01  3.09118795E+01 -5.04223357E-01  4.07335211E+00
  47   47   47     Se   34  --   1.08358195E+02  3.19343308E+01 -2.02149770E-01  4.08768628E+00
  48   48   48     Se   34  --   1.04175682E+02  3.05347354E+01 -4.13377655E-01  4.07636728E+00
  49   49   49     Sr   38  --   1.15670202E+02  3.47062672E+01 -1.39713239E-01  8.31000025E+00
  50   50   50     Sr   38  --   1.16429497E+02  3.56666364E+01 -8.08668517E-01  8.31592689E+00
  51   51   51     Sr   38  --   1.15601098E+02  3.46550133E+01 -1.18314536E+00  8.30786343E+00
  52   52   52     Sr   38  --   1.16412989E+02  3.48788400E+01 -6.50255298E-01  8.30648095E+00
  53   53   53     Ba   56  --   1.59482905E+02  5.43644026E+01 -7.09726338E+00  8.32194604E+00
  54   54   54     Ba   56  --   1.55071474E+02  5.31840456E+01 -3.15815674E+00  8.31972650E+00
  55   55   55     Ba   56  --   1.62321842E+02  5.32919963E+01 -1.99499933E+00  8.32047754E+00
  56   56   56     Ba   56  --   1.57878609E+02  5.00565196E+01  2.10830526E-01  8.33188007E+00
  57   57   57     Ba   56  --   1.57821796E+02  5.20963208E+01 -2.95646712E+00  8.33274042E+00
  58   58   58     Ba   56  --   1.57010412E+02  5.48678611E+01 -3.10480041E+00  8.33187576E+00
  59   59   59     Pb   82  --   1.51253977E+02  7.33080851E+01 -1.67167237E+00  1.44909663E+01
  60   60   60     Pb   82  --   1.45710339E+02  7.32877194E+01  6.93639144E-01  1.44931628E+01
------------------------------------------------------------------------------------------------
  Sum                            6.61660978E+03  1.30747641E+03 -8.21454016E-12  4.19999998E+02
```

The error bar is the root of the sum of the squares of the two changes in each element's mean. It covers the settings and the choice between these two functionals, and not the choice of how to divide space.

| Element | First run (e) | Lighter settings (e) | HSE06 (e) | ± |
| --- | --- | --- | --- | --- |
| Ba | +1.660 | +1.660 | +1.674 | 0.013 |
| Sr | +1.682 | +1.682 | +1.690 | 0.008 |
| Pb | +1.466 | +1.466 | +1.508 | 0.042 |
| Se | +1.917 | +1.914 | +1.947 | 0.034 |
| O | -1.184 | -1.183 | -1.200 | 0.017 |

Hirshfeld's rule divides space otherwise. It shares the density at each point among the atoms in proportion to their free, neutral densities, and usually gives smaller charges. Here it was applied to the smooth valence density of the first run.

```
* Integrated atomic properties
# Integrable properties 1 to 4
# Id   cp   ncp   Name  Z   mult     Volume            Pop             Lap          electrons
  1    1    1      O    8   --   6.28322128E+01  8.37706336E+00 -2.39712628E+00  6.27950185E+00
  2    2    2      O    8   --   6.24442059E+01  8.34990827E+00 -2.40493523E+00  6.27791661E+00
  3    3    3      O    8   --   6.22957092E+01  8.30929446E+00 -2.40616792E+00  6.28121099E+00
  4    4    4      O    8   --   6.21643552E+01  8.28716618E+00 -2.39567575E+00  6.27564585E+00
  5    5    5      O    8   --   6.25402780E+01  8.34897497E+00 -2.30660527E+00  6.28495632E+00
  6    6    6      O    8   --   6.69323018E+01  8.35186079E+00 -2.22425981E+00  6.30121621E+00
  7    7    7      O    8   --   6.32956722E+01  8.31470355E+00 -2.26163402E+00  6.28249231E+00
  8    8    8      O    8   --   6.37205407E+01  8.31094915E+00 -2.37116206E+00  6.27750228E+00
  9    9    9      O    8   --   6.38519765E+01  8.30576251E+00 -2.33951578E+00  6.28203137E+00
  10   10   10     O    8   --   6.21933167E+01  8.29684139E+00 -2.37403235E+00  6.28282736E+00
  11   11   11     O    8   --   6.55233868E+01  8.26855883E+00 -2.33102083E+00  6.26915670E+00
  12   12   12     O    8   --   6.18747952E+01  8.37491946E+00 -2.41254265E+00  6.27661033E+00
  13   13   13     O    8   --   6.31193055E+01  8.29879197E+00 -2.36719200E+00  6.27878741E+00
  14   14   14     O    8   --   6.21456545E+01  8.25386682E+00 -2.39021133E+00  6.28533486E+00
  15   15   15     O    8   --   6.20031939E+01  8.25885417E+00 -2.38418129E+00  6.27621774E+00
  16   16   16     O    8   --   6.17427708E+01  8.30333762E+00 -2.27207422E+00  6.27704047E+00
  17   17   17     O    8   --   6.16183061E+01  8.46047544E+00 -2.43717534E+00  6.28062432E+00
  18   18   18     O    8   --   6.43083363E+01  8.38221681E+00 -2.35714886E+00  6.28312770E+00
  19   19   19     O    8   --   6.20823177E+01  8.30845125E+00 -2.37210266E+00  6.27445806E+00
  20   20   20     O    8   --   6.43433521E+01  8.32454451E+00 -2.26009016E+00  6.29985927E+00
  21   21   21     O    8   --   6.47306003E+01  8.30990449E+00 -2.35538581E+00  6.28718996E+00
  22   22   22     O    8   --   6.32294790E+01  8.31612626E+00 -2.37752284E+00  6.27851375E+00
  23   23   23     O    8   --   6.49000368E+01  8.26190130E+00 -2.32868914E+00  6.28346005E+00
  24   24   24     O    8   --   6.16723183E+01  8.25709003E+00 -2.31251440E+00  6.26823294E+00
  25   25   25     O    8   --   6.10128662E+01  8.25239752E+00 -2.36657377E+00  6.27350593E+00
  26   26   26     O    8   --   5.97858167E+01  8.25853163E+00 -2.35728945E+00  6.27799402E+00
  27   27   27     O    8   --   6.37108535E+01  8.27803076E+00 -2.29103608E+00  6.28324302E+00
  28   28   28     O    8   --   6.43371008E+01  8.29711327E+00 -2.34328803E+00  6.27481582E+00
  29   29   29     O    8   --   6.43023547E+01  8.28106439E+00 -2.28254078E+00  6.29082787E+00
  30   30   30     O    8   --   6.79818235E+01  8.30257839E+00 -2.13276265E+00  6.31084242E+00
  31   31   31     O    8   --   6.25328516E+01  8.30675129E+00 -2.38730650E+00  6.28558148E+00
  32   32   32     O    8   --   6.23701088E+01  8.32108070E+00 -2.20506680E+00  6.27718325E+00
  33   33   33     O    8   --   6.49688429E+01  8.26364514E+00 -2.30930709E+00  6.28928802E+00
  34   34   34     O    8   --   5.86902820E+01  8.26320995E+00 -2.37548606E+00  6.26857959E+00
  35   35   35     O    8   --   6.56749595E+01  8.36914384E+00 -2.29718204E+00  6.28981226E+00
  36   36   36     O    8   --   6.38564592E+01  8.26640491E+00 -2.30080297E+00  6.28709698E+00
  37   37   37     Se   34  --   1.30454920E+02  3.37661704E+01  2.80131072E+00  5.52295527E+00
  38   38   38     Se   34  --   1.30892336E+02  3.23892765E+01  2.87888384E+00  5.55086912E+00
  39   39   39     Se   34  --   1.27036093E+02  3.25411345E+01  2.63523191E+00  5.52126751E+00
  40   40   40     Se   34  --   1.28124552E+02  3.19979283E+01  2.71370703E+00  5.53773944E+00
  41   41   41     Se   34  --   1.28233903E+02  3.21167799E+01  2.67987786E+00  5.53356906E+00
  42   42   42     Se   34  --   1.27501394E+02  3.21105168E+01  2.69160257E+00  5.52637038E+00
  43   43   43     Se   34  --   1.30551348E+02  4.18488476E+01  2.78637522E+00  5.53894288E+00
  44   44   44     Se   34  --   1.28110035E+02  3.26631002E+01  2.66476708E+00  5.52718568E+00
  45   45   45     Se   34  --   1.32546271E+02  3.23097131E+01  2.85994229E+00  5.53391090E+00
  46   46   46     Se   34  --   1.32245981E+02  3.21002149E+01  2.72080223E+00  5.56361588E+00
  47   47   47     Se   34  --   1.39444642E+02  3.25644619E+01  2.74436932E+00  5.57874942E+00
  48   48   48     Se   34  --   1.38959742E+02  3.19874588E+01  2.74034974E+00  5.57332088E+00
  49   49   49     Sr   38  --   2.06990589E+02  3.60681683E+01  4.36874138E+00  9.63732798E+00
  50   50   50     Sr   38  --   2.10153649E+02  3.62946685E+01  4.29394799E+00  9.62743236E+00
  51   51   51     Sr   38  --   2.07797634E+02  3.97277067E+01  4.38689554E+00  9.63183326E+00
  52   52   52     Sr   38  --   2.11167233E+02  3.60711552E+01  4.41621704E+00  9.63795070E+00
  53   53   53     Ba   56  --   2.56085113E+02  5.34741741E+01  4.71965642E+00  9.66295907E+00
  54   54   54     Ba   56  --   2.46993557E+02  5.37388632E+01  4.80325934E+00  9.66364060E+00
  55   55   55     Ba   56  --   2.59327654E+02  5.61981170E+01  4.58998603E+00  9.63594815E+00
  56   56   56     Ba   56  --   2.52113570E+02  5.36619790E+01  4.69054294E+00  9.67517511E+00
  57   57   57     Ba   56  --   2.50598711E+02  5.40768677E+01  4.65859444E+00  9.66755079E+00
  58   58   58     Ba   56  --   2.50154070E+02  5.30067109E+01  4.68172577E+00  9.67213905E+00
  59   59   59     Pb   82  --   2.10076529E+02  7.43777842E+01  2.78124207E+00  1.54079801E+01
  60   60   60     Pb   82  --   2.06261511E+02  7.61602190E+01  2.77957948E+00  1.54188831E+01
------------------------------------------------------------------------------------------------
  Sum                            6.61660978E+03  1.32034353E+03 -5.38187273E-11  4.20000002E+02
```

critic2 took 20.0 s, reading the grids included, with 16 threads (AMD EPYC).

| Element | Valence | Mean N | Hirshfeld charge (e) | Bader charge (e) |
| --- | --- | --- | --- | --- |
| Ba | 10 | 9.663 | +0.337 | +1.660 |
| Sr | 10 | 9.634 | +0.366 | +1.682 |
| Pb | 16 | 15.413 | +0.587 | +1.466 |
| Se | 6 | 5.542 | +0.458 | +1.917 |
| O | 6 | 6.282 | -0.282 | -1.184 |

The nominal charges are oxidation states that were assumed with the composition, and not calculated, so they need not be this structure's. Against them the mean Bader charges are Ba +1.66 for +2 (83%), Sr +1.68 for +2 (84%), Pb +1.47 for +2 (73%), Se +1.92 for +4 (48%) and O -1.18 for -2 (59%).

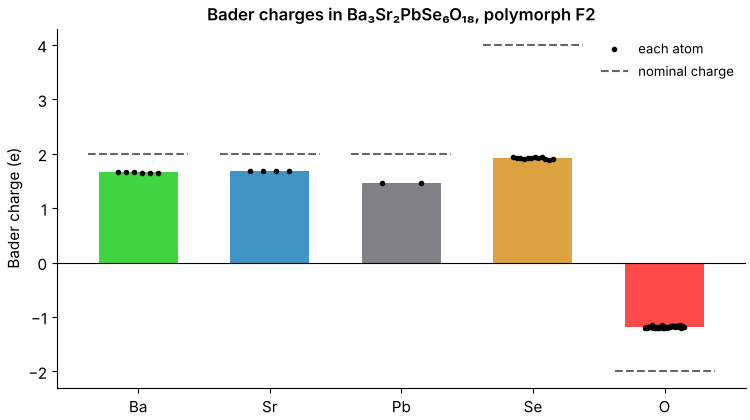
Ordering F2-1 (P1). The Bader charge of each atom (dots) and each element's mean (bars), with the assumed nominal charges (dashed).

Neighbours are pairs with no third atom in the sphere that they span, and within 1.2 times either atom's nearest distance, with each distance scaled by the two covalent radii. A contact with under a fifth of the density of the densest one between the same elements is left out, as is one whose line dips twice. Along each pair's straight line the density of all electrons was interpolated, and its least value found. That lies close to the bond critical point of an unbent bond. It is low where closed shells touch, and higher where electrons are shared. Its place divides the distance into two radii.

| Pair | Distance (Å) | In the cell | Least density (e/Å³) | First radius (Å) | Second radius (Å) |
| --- | --- | --- | --- | --- | --- |
| Se11–O32 | 1.677 | 1 | 1.508 | 0.80 | 0.87 |
| Se2–O6 | 1.695 | 1 | 1.459 | 0.81 | 0.88 |
| Se8–O11 | 1.697 | 1 | 1.458 | 0.81 | 0.88 |
| Se8–O15 | 1.698 | 1 | 1.447 | 0.82 | 0.88 |
| Se9–O9 | 1.698 | 1 | 1.447 | 0.82 | 0.88 |
| Se10–O30 | 1.698 | 1 | 1.453 | 0.82 | 0.88 |
| Se4–O13 | 1.699 | 1 | 1.443 | 0.82 | 0.88 |
| Se4–O35 | 1.699 | 1 | 1.445 | 0.82 | 0.88 |
| Se6–O19 | 1.699 | 1 | 1.444 | 0.82 | 0.88 |
| Se5–O33 | 1.701 | 1 | 1.439 | 0.82 | 0.88 |
| Se7–O20 | 1.701 | 1 | 1.439 | 0.82 | 0.88 |
| Se3–O4 | 1.702 | 1 | 1.434 | 0.82 | 0.89 |
| Se10–O29 | 1.702 | 1 | 1.434 | 0.82 | 0.89 |
| Se11–O28 | 1.702 | 1 | 1.435 | 0.82 | 0.89 |
| Se3–O12 | 1.703 | 1 | 1.432 | 0.82 | 0.89 |
| Se5–O22 | 1.703 | 1 | 1.433 | 0.82 | 0.89 |
| Se6–O18 | 1.704 | 1 | 1.431 | 0.82 | 0.89 |
| Se2–O5 | 1.705 | 1 | 1.430 | 0.82 | 0.89 |
| Se12–O23 | 1.705 | 1 | 1.429 | 0.82 | 0.89 |
| Se1–O10 | 1.706 | 1 | 1.427 | 0.82 | 0.89 |
| Se3–O8 | 1.706 | 1 | 1.429 | 0.82 | 0.89 |
| Se12–O27 | 1.706 | 1 | 1.423 | 0.82 | 0.89 |
| Se7–O24 | 1.707 | 1 | 1.424 | 0.82 | 0.89 |
| Se5–O2 | 1.708 | 1 | 1.419 | 0.82 | 0.89 |
| Se10–O31 | 1.708 | 1 | 1.418 | 0.82 | 0.89 |
| Se11–O36 | 1.708 | 1 | 1.417 | 0.82 | 0.89 |
| Se6–O17 | 1.709 | 1 | 1.413 | 0.82 | 0.89 |
| Se7–O16 | 1.709 | 1 | 1.417 | 0.82 | 0.89 |
| Se12–O1 | 1.709 | 1 | 1.416 | 0.82 | 0.89 |
| Se9–O14 | 1.710 | 1 | 1.413 | 0.82 | 0.89 |
| Se1–O21 | 1.711 | 1 | 1.410 | 0.82 | 0.89 |
| Se4–O3 | 1.712 | 1 | 1.404 | 0.82 | 0.89 |
| Se2–O7 | 1.719 | 1 | 1.385 | 0.83 | 0.89 |
| Se1–O26 | 1.720 | 1 | 1.378 | 0.83 | 0.89 |
| Se8–O25 | 1.720 | 1 | 1.381 | 0.83 | 0.89 |
| Se9–O34 | 1.724 | 1 | 1.371 | 0.83 | 0.90 |
| Pb1–O34 | 2.433 | 1 | 0.338 | 1.29 | 1.14 |
| Pb2–O7 | 2.440 | 1 | 0.339 | 1.29 | 1.15 |
| Pb2–O25 | 2.458 | 1 | 0.319 | 1.30 | 1.16 |
| Pb1–O26 | 2.485 | 1 | 0.302 | 1.32 | 1.17 |
| Pb1–O24 | 2.588 | 1 | 0.245 | 1.37 | 1.22 |
| Pb1–O16 | 2.640 | 1 | 0.220 | 1.40 | 1.24 |
| Pb2–O16 | 2.658 | 1 | 0.212 | 1.41 | 1.25 |
| Pb2–O27 | 2.682 | 1 | 0.198 | 1.42 | 1.26 |
| Pb2–O36 | 2.798 | 1 | 0.171 | 1.48 | 1.32 |
| Pb2–O5 | 2.805 | 1 | 0.159 | 1.49 | 1.32 |
| Pb1–O32 | 2.809 | 1 | 0.155 | 1.49 | 1.32 |
| Pb1–O29 | 2.821 | 1 | 0.155 | 1.50 | 1.33 |
| Pb2–O30 | 2.926 | 1 | 0.130 | 1.58 | 1.35 |
| Sr2–O17 | 2.549 | 1 | 0.217 | 1.33 | 1.22 |
| Sr3–O34 | 2.553 | 1 | 0.214 | 1.33 | 1.23 |
| Sr4–O19 | 2.567 | 1 | 0.204 | 1.33 | 1.23 |
| Sr2–O3 | 2.568 | 1 | 0.206 | 1.34 | 1.23 |
| Sr1–O10 | 2.578 | 1 | 0.197 | 1.34 | 1.24 |
| Sr3–O4 | 2.589 | 1 | 0.193 | 1.35 | 1.24 |
| Sr4–O35 | 2.602 | 1 | 0.193 | 1.35 | 1.25 |
| Sr1–O2 | 2.605 | 1 | 0.187 | 1.35 | 1.25 |
| Sr4–O5 | 2.609 | 1 | 0.183 | 1.36 | 1.25 |
| Sr4–O14 | 2.622 | 1 | 0.182 | 1.36 | 1.26 |
| Sr1–O36 | 2.625 | 1 | 0.185 | 1.36 | 1.26 |
| Sr2–O1 | 2.626 | 1 | 0.176 | 1.37 | 1.26 |
| Sr2–O6 | 2.626 | 1 | 0.182 | 1.37 | 1.26 |
| Sr3–O33 | 2.626 | 1 | 0.181 | 1.37 | 1.26 |
| Sr2–O12 | 2.627 | 1 | 0.180 | 1.37 | 1.26 |
| Sr4–O27 | 2.627 | 1 | 0.181 | 1.37 | 1.26 |
| Sr1–O8 | 2.650 | 1 | 0.172 | 1.38 | 1.27 |
| Sr3–O24 | 2.662 | 1 | 0.160 | 1.38 | 1.28 |
| Sr4–O22 | 2.662 | 1 | 0.165 | 1.38 | 1.28 |
| Sr3–O3 | 2.663 | 1 | 0.165 | 1.38 | 1.28 |
| Sr2–O28 | 2.679 | 1 | 0.166 | 1.39 | 1.29 |
| Sr3–O1 | 2.720 | 1 | 0.147 | 1.41 | 1.31 |
| Sr4–O1 | 2.722 | 1 | 0.147 | 1.42 | 1.31 |
| Sr3–O14 | 2.724 | 1 | 0.146 | 1.42 | 1.31 |
| Sr1–O5 | 2.740 | 1 | 0.141 | 1.42 | 1.32 |
| Sr1–O19 | 2.745 | 1 | 0.140 | 1.43 | 1.32 |
| Sr2–O19 | 2.807 | 1 | 0.121 | 1.43 | 1.38 |
| Sr1–O28 | 2.859 | 1 | 0.111 | 1.46 | 1.40 |
| Sr1–O18 | 2.901 | 1 | 0.099 | 1.48 | 1.42 |
| Sr3–O23 | 2.930 | 1 | 0.093 | 1.49 | 1.44 |
| Sr2–O8 | 2.949 | 1 | 0.089 | 1.50 | 1.45 |
| Sr1–O6 | 3.027 | 1 | 0.075 | 1.54 | 1.48 |
| Ba1–O26 | 2.707 | 1 | 0.209 | 1.46 | 1.25 |
| Ba6–O15 | 2.719 | 1 | 0.201 | 1.47 | 1.25 |
| Ba3–O12 | 2.732 | 1 | 0.196 | 1.48 | 1.26 |
| Ba1–O36 | 2.737 | 1 | 0.188 | 1.48 | 1.26 |
| Ba5–O14 | 2.737 | 1 | 0.197 | 1.48 | 1.26 |
| Ba1–O16 | 2.760 | 1 | 0.184 | 1.49 | 1.27 |
| Ba4–O29 | 2.760 | 1 | 0.186 | 1.49 | 1.27 |
| Ba6–O13 | 2.762 | 1 | 0.185 | 1.49 | 1.27 |
| Ba2–O31 | 2.765 | 1 | 0.182 | 1.49 | 1.27 |
| Ba1–O15 | 2.770 | 1 | 0.183 | 1.50 | 1.27 |
| Ba4–O23 | 2.775 | 1 | 0.181 | 1.50 | 1.28 |
| Ba5–O31 | 2.780 | 1 | 0.180 | 1.50 | 1.28 |
| Ba1–O9 | 2.788 | 1 | 0.179 | 1.51 | 1.28 |
| Ba5–O17 | 2.789 | 1 | 0.176 | 1.51 | 1.28 |
| Ba2–O32 | 2.790 | 1 | 0.160 | 1.53 | 1.26 |
| Ba5–O20 | 2.795 | 1 | 0.176 | 1.51 | 1.29 |
| Ba5–O22 | 2.799 | 1 | 0.172 | 1.51 | 1.29 |
| Ba3–O2 | 2.800 | 1 | 0.172 | 1.51 | 1.29 |
| Ba6–O4 | 2.800 | 1 | 0.172 | 1.51 | 1.29 |
| Ba2–O17 | 2.801 | 1 | 0.169 | 1.51 | 1.29 |
| Ba2–O26 | 2.804 | 1 | 0.171 | 1.51 | 1.29 |
| Ba6–O31 | 2.806 | 1 | 0.171 | 1.52 | 1.29 |
| Ba6–O29 | 2.808 | 1 | 0.170 | 1.52 | 1.29 |
| Ba2–O11 | 2.812 | 1 | 0.165 | 1.52 | 1.29 |
| Ba4–O15 | 2.812 | 1 | 0.167 | 1.52 | 1.29 |
| Ba3–O28 | 2.813 | 1 | 0.159 | 1.52 | 1.29 |
| Ba4–O10 | 2.815 | 1 | 0.167 | 1.52 | 1.29 |
| Ba3–O21 | 2.822 | 1 | 0.166 | 1.52 | 1.30 |
| Ba5–O12 | 2.826 | 1 | 0.163 | 1.53 | 1.30 |
| Ba4–O25 | 2.827 | 1 | 0.162 | 1.53 | 1.30 |
| Ba6–O18 | 2.829 | 1 | 0.163 | 1.53 | 1.30 |
| Ba5–O4 | 2.831 | 1 | 0.161 | 1.53 | 1.30 |
| Ba4–O7 | 2.836 | 1 | 0.158 | 1.53 | 1.30 |
| Ba3–O25 | 2.837 | 1 | 0.158 | 1.53 | 1.31 |
| Ba2–O34 | 2.846 | 1 | 0.157 | 1.54 | 1.31 |
| Ba2–O13 | 2.846 | 1 | 0.155 | 1.54 | 1.31 |
| Ba4–O2 | 2.849 | 1 | 0.155 | 1.54 | 1.31 |
| Ba1–O13 | 2.853 | 1 | 0.152 | 1.54 | 1.31 |
| Ba3–O11 | 2.875 | 1 | 0.146 | 1.55 | 1.32 |
| Ba3–O22 | 2.877 | 1 | 0.146 | 1.55 | 1.32 |
| Ba6–O24 | 2.888 | 1 | 0.143 | 1.56 | 1.33 |
| Ba1–O10 | 2.899 | 1 | 0.140 | 1.57 | 1.33 |
| Ba6–O20 | 2.912 | 1 | 0.136 | 1.57 | 1.34 |
| Ba2–O9 | 2.913 | 1 | 0.136 | 1.57 | 1.34 |
| Ba4–O33 | 2.929 | 1 | 0.132 | 1.58 | 1.35 |
| Ba2–O21 | 2.937 | 1 | 0.130 | 1.59 | 1.35 |
| Ba1–O11 | 2.949 | 1 | 0.126 | 1.59 | 1.36 |
| Ba2–O3 | 2.951 | 1 | 0.125 | 1.59 | 1.36 |
| Ba3–O27 | 2.964 | 1 | 0.120 | 1.60 | 1.36 |
| Ba6–O8 | 2.975 | 1 | 0.120 | 1.61 | 1.37 |
| Ba4–O21 | 2.981 | 1 | 0.118 | 1.61 | 1.37 |
| Ba5–O30 | 2.984 | 1 | 0.118 | 1.61 | 1.37 |
| Ba5–O18 | 3.050 | 1 | 0.103 | 1.65 | 1.40 |
| Ba3–O23 | 3.093 | 1 | 0.094 | 1.67 | 1.42 |
| Ba1–O35 | 3.200 | 1 | 0.076 | 1.73 | 1.47 |
| Ba4–Se3 | 3.563 | 1 | 0.075 | 1.75 | 1.82 |
| Ba6–Se5 | 3.612 | 1 | 0.069 | 1.77 | 1.84 |
| Ba5–Se8 | 3.629 | 1 | 0.065 | 1.78 | 1.85 |
| Ba1–Se6 | 3.661 | 1 | 0.062 | 1.79 | 1.87 |
| Ba3–Se10 | 3.693 | 1 | 0.060 | 1.77 | 1.92 |
| Sr3–Se2 | 3.505 | 1 | 0.059 | 1.61 | 1.89 |
| Sr1–Se4 | 3.526 | 1 | 0.057 | 1.62 | 1.90 |
| Sr4–Se7 | 3.689 | 1 | 0.040 | 1.70 | 1.99 |

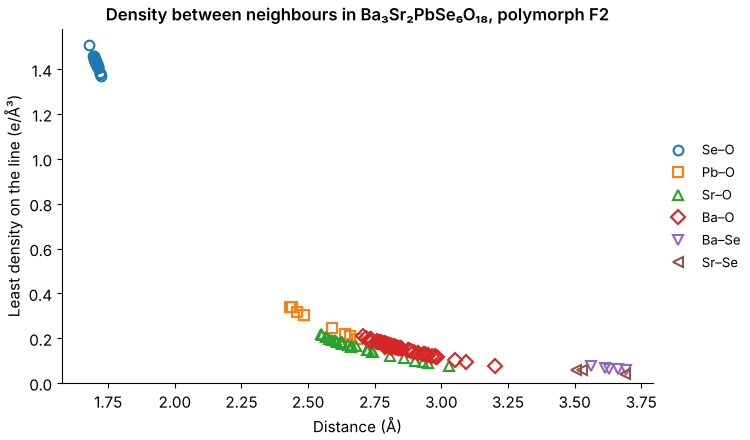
Ordering F2-1 (P1). The least electron density on the straight line between each pair of neighbours, against their distance.

This is the density in e/Å³ along the densest contact of each pair of elements, against the share of the way from the first atom to the second.

| Share | Se–O, 1.68 Å | Pb–O, 2.44 Å | Sr–O, 2.55 Å | Ba–O, 2.71 Å | Ba–Se, 3.56 Å | Sr–Se, 3.50 Å |
| --- | --- | --- | --- | --- | --- | --- |
| 0.15 | 78.8 | 34.2 | 15.3 | 25.6 | 7.6 | 4.36 |
| 0.20 | 34.6 | 15 | 4.72 | 7.13 | 2.4 | 2.21 |
| 0.25 | 13.4 | 6.97 | 2.78 | 2.8 | 1.26 | 1.04 |
| 0.30 | 5.41 | 3.16 | 1.69 | 1.62 | 0.645 | 0.437 |
| 0.35 | 2.68 | 1.51 | 0.951 | 1 | 0.309 | 0.18 |
| 0.40 | 1.79 | 0.79 | 0.523 | 0.596 | 0.149 | 0.0849 |
| 0.45 | 1.53 | 0.477 | 0.305 | 0.357 | 0.086 | 0.059 |
| 0.50 | 1.52 | 0.355 | 0.223 | 0.238 | 0.0756 | 0.0677 |
| 0.55 | 1.67 | 0.348 | 0.233 | 0.21 | 0.102 | 0.104 |
| 0.60 | 1.96 | 0.438 | 0.324 | 0.264 | 0.168 | 0.178 |
| 0.65 | 2.42 | 0.651 | 0.522 | 0.414 | 0.296 | 0.314 |
| 0.70 | 3.1 | 1.08 | 0.911 | 0.731 | 0.521 | 0.549 |
| 0.75 | 4.03 | 1.86 | 1.65 | 1.38 | 0.889 | 0.925 |
| 0.80 | 5.16 | 3.21 | 2.96 | 2.6 | 1.52 | 1.58 |
| 0.85 | 7.02 | 5.27 | 5.06 | 4.7 | 4.14 | 4.46 |

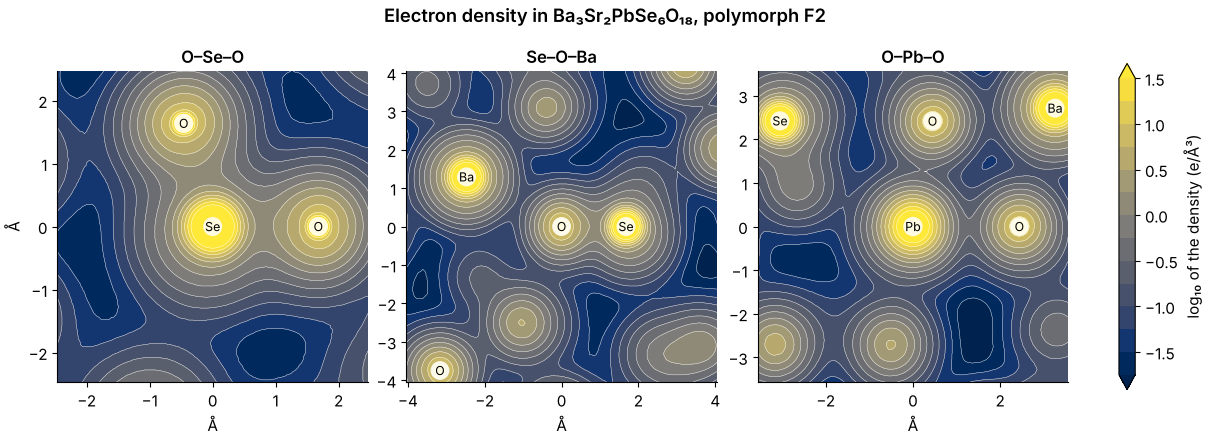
Ordering F2-1 (P1). The density of all electrons in planes through O–Se–O, Se–O–Ba and O–Pb–O, with contours a quarter of a decade apart. Atoms within 0.35 Å of a plane are labelled.

The electron localisation function, ELF, is near 1 where electrons pair, 0.5 in a uniform gas, and near 0 between closed shells. It was found from the smooth valence orbitals on a grid of 54×64×64 points, so it is only qualitative near a nucleus, and means nothing inside the cores. These are its values along the same lines.

| Share | Se–O | Pb–O | Sr–O | Ba–O | Ba–Se | Sr–Se |
| --- | --- | --- | --- | --- | --- | --- |
| 0.25 | 0.61 | 0.14 | 0.88 | 0.88 | 0.91 | 0.86 |
| 0.30 | 0.67 | 0.21 | 0.87 | 0.90 | 0.86 | 0.72 |
| 0.35 | 0.71 | 0.33 | 0.80 | 0.87 | 0.69 | 0.33 |
| 0.40 | 0.74 | 0.35 | 0.54 | 0.75 | 0.28 | 0.05 |
| 0.45 | 0.75 | 0.25 | 0.20 | 0.42 | 0.06 | 0.03 |
| 0.50 | 0.76 | 0.16 | 0.07 | 0.14 | 0.05 | 0.09 |
| 0.55 | 0.77 | 0.20 | 0.12 | 0.09 | 0.29 | 0.51 |
| 0.60 | 0.78 | 0.41 | 0.39 | 0.23 | 0.79 | 0.89 |
| 0.65 | 0.78 | 0.67 | 0.70 | 0.58 | 0.95 | 0.96 |
| 0.70 | 0.74 | 0.81 | 0.83 | 0.81 | 0.98 | 0.98 |
| 0.75 | 0.67 | 0.86 | 0.87 | 0.87 | 0.98 | 0.98 |

| Pair | Mean ELF where the density is least |
| --- | --- |
| Se–O | 0.76 |
| Pb–O | 0.11 |
| Sr–O | 0.05 |
| Ba–O | 0.06 |
| Ba–Se | 0.04 |
| Sr–Se | 0.02 |

Its maxima above 0.6 that lie over 0.45 Å from every nucleus mark bonding pairs, lone pairs, or the closed outer shell of an anion or a cation. One this close to a heavy atom can lie inside its core. In a void with almost no density the function is unreliable. Those over 0.5 Å beyond the nearest atom's covalent radius aren't listed. This is the highest beside each site.

| Nearest site | ELF | Fractional position | Distance (Å) | Next nearest | Its distance (Å) |
| --- | --- | --- | --- | --- | --- |
| Se1 | 0.98 | 0.537 0.812 0.500 | 0.89 | O21 | 2.21 |
| Se10 | 0.98 | 0.370 0.453 0.656 | 0.89 | O30 | 2.21 |
| Se9 | 0.98 | 0.222 0.125 0.828 | 0.91 | O9 | 2.21 |
| Se3 | 0.98 | 0.611 0.547 0.328 | 0.89 | O12 | 2.19 |
| Se8 | 0.98 | 0.111 0.531 0.812 | 0.84 | O25 | 2.19 |
| Se2 | 0.98 | 0.704 0.141 0.328 | 0.88 | O7 | 2.19 |
| Se5 | 0.98 | 0.870 0.453 0.156 | 0.86 | O33 | 2.14 |
| Se7 | 0.98 | 0.963 0.219 0.984 | 0.83 | O20 | 2.13 |
| Se6 | 0.98 | 0.056 0.797 0.984 | 0.92 | O17 | 2.21 |
| Se4 | 0.98 | 0.796 0.875 0.156 | 0.94 | O3 | 2.26 |
| Se12 | 0.98 | 0.444 0.203 0.484 | 0.84 | O23 | 2.17 |
| Se11 | 0.98 | 0.259 0.016 0.500 | 0.89 | O36 | 2.21 |
| Ba5 | 0.91 | 0.222 0.500 0.969 | 0.81 | O31 | 2.43 |
| Ba4 | 0.91 | 0.704 0.500 0.469 | 0.82 | O23 | 2.41 |
| Ba1 | 0.91 | 0.963 0.828 0.828 | 0.83 | O15 | 2.34 |
| Ba3 | 0.91 | 0.278 0.516 0.516 | 0.85 | O21 | 2.47 |
| Ba6 | 0.91 | 0.722 0.562 0.891 | 0.81 | O15 | 2.19 |
| Ba2 | 0.91 | 0.444 0.797 0.922 | 0.84 | O17 | 2.22 |
| Sr4 | 0.89 | 0.167 0.172 0.219 | 0.71 | O1 | 2.23 |
| Sr3 | 0.89 | 0.630 0.172 0.109 | 0.70 | O3 | 2.34 |
| Sr2 | 0.89 | 0.463 0.812 0.219 | 0.72 | O8 | 2.31 |
| Sr1 | 0.89 | 0.852 0.828 0.375 | 0.72 | O10 | 2.20 |
| O24 | 0.88 | 0.704 0.234 0.984 | 0.59 | Se7 | 1.96 |
| O16 | 0.88 | 0.889 0.062 0.781 | 0.62 | Se7 | 2.04 |
| O34 | 0.88 | 0.481 0.125 0.953 | 0.60 | Se9 | 1.92 |
| O7 | 0.88 | 0.759 0.266 0.531 | 0.61 | Se2 | 2.02 |
| O5 | 0.88 | 0.963 0.094 0.328 | 0.63 | Sr4 | 2.00 |
| O6 | 0.88 | 0.704 0.953 0.453 | 0.62 | Se2 | 1.96 |
| O26 | 0.88 | 0.704 0.891 0.719 | 0.57 | Se1 | 1.95 |
| O10 | 0.88 | 0.796 0.766 0.484 | 0.63 | Sr1 | 1.97 |
| O29 | 0.88 | 0.611 0.375 0.656 | 0.61 | Se10 | 2.00 |
| O18 | 0.88 | 0.963 0.625 0.062 | 0.60 | Se6 | 1.94 |
| O11 | 0.88 | 0.111 0.703 0.672 | 0.61 | Se8 | 1.96 |
| O15 | 0.88 | 0.870 0.594 0.812 | 0.58 | Se8 | 2.00 |
| O33 | 0.88 | 0.759 0.297 0.234 | 0.63 | Sr3 | 2.00 |
| O28 | 0.88 | 0.278 0.812 0.391 | 0.60 | Se11 | 1.89 |
| O4 | 0.88 | 0.556 0.391 0.125 | 0.59 | Sr3 | 2.00 |
| O19 | 0.88 | 0.111 0.953 0.188 | 0.66 | Sr4 | 1.93 |
| O17 | 0.88 | 0.296 0.750 0.000 | 0.57 | Se6 | 1.97 |
| O25 | 0.88 | 0.093 0.453 0.578 | 0.60 | Se8 | 1.95 |
| O21 | 0.88 | 0.556 0.641 0.641 | 0.59 | Se1 | 2.01 |
| O35 | 0.88 | 0.889 0.062 0.094 | 0.58 | Se4 | 1.98 |
| O2 | 0.88 | 0.907 0.609 0.359 | 0.62 | Se5 | 2.02 |
| O8 | 0.88 | 0.722 0.719 0.250 | 0.66 | Sr1 | 2.00 |
| O9 | 0.88 | 0.222 0.969 0.984 | 0.58 | Se9 | 1.98 |
| O20 | 0.88 | 0.037 0.391 0.906 | 0.58 | Se7 | 2.03 |
| O22 | 0.88 | 0.130 0.422 0.188 | 0.61 | Se5 | 1.98 |
| O3 | 0.88 | 0.556 0.922 0.141 | 0.60 | Se4 | 1.92 |
| O30 | 0.88 | 0.278 0.281 0.734 | 0.58 | Se10 | 2.00 |
| O23 | 0.88 | 0.519 0.391 0.422 | 0.60 | Se12 | 2.03 |
| O12 | 0.88 | 0.370 0.578 0.297 | 0.60 | Se3 | 1.92 |
| O27 | 0.88 | 0.185 0.250 0.375 | 0.61 | Se12 | 1.98 |
| O14 | 0.88 | 0.241 0.266 0.047 | 0.59 | Se9 | 2.02 |
| O1 | 0.88 | 0.407 0.062 0.297 | 0.57 | Se12 | 1.91 |
| O31 | 0.88 | 0.426 0.609 0.859 | 0.61 | Se10 | 2.05 |
| O32 | 0.88 | 0.389 0.984 0.672 | 0.62 | Se11 | 1.93 |
| O13 | 0.88 | 0.722 0.734 0.953 | 0.62 | Se4 | 1.97 |
| O36 | 0.87 | 0.056 0.906 0.609 | 0.61 | Se11 | 1.92 |

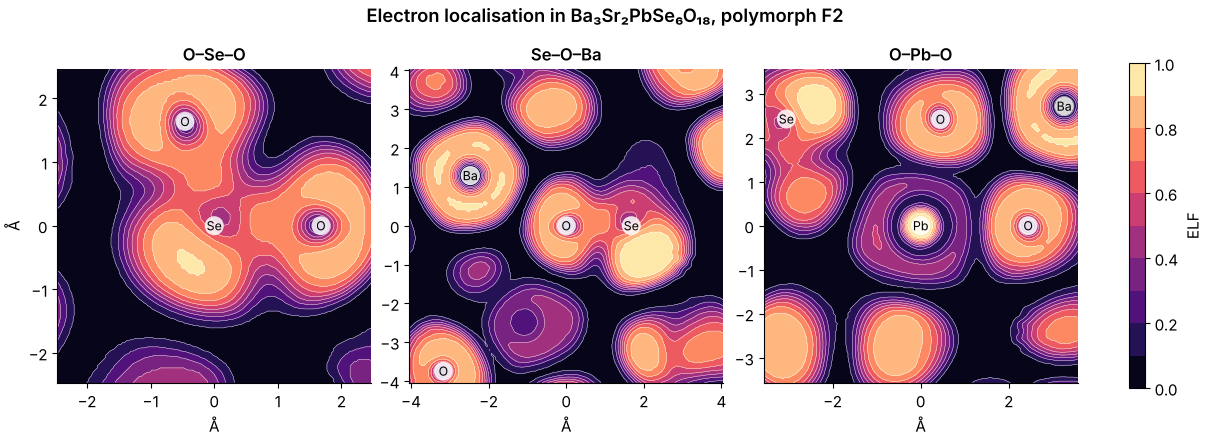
Ordering F2-1 (P1). The electron localisation function of the valence electrons in planes through O–Se–O, Se–O–Ba and O–Pb–O. Atoms within 0.35 Å of a plane are labelled, and values inside their cores mean nothing. Any specks or ragged edges where the density is low are numerical noise.

VASP averages an electron's electrostatic energy in the smooth density over a small sphere round each nucleus. Between atoms of one element, a lower energy tends to bind the core electrons more tightly. It isn't a core level, which also feels exchange and correlation, and the true shape of the atom's own shells inside its sphere. So calculated core levels can split by more or less. These are VASP's values in eV, with the atoms in order of atomic number.

```
 average (electrostatic) potential at core
       1-120.1224       2-120.0393       3-119.9734       4-120.1312       5-120.0491
       6-119.9545       7-120.2389       8-120.1028       9-119.9227      10-119.8920
      11-120.0723      12-120.1770      13-119.8939      14-119.9727      15-120.1593
      16-120.3412      17-120.0667      18-119.9525      19-119.9991      20-120.0842
      21-119.8868      22-120.0479      23-120.0930      24-120.2452      25-120.3518
      26-120.0514      27-120.1400      28-119.9436      29-119.9688      30-119.8988
      31-119.9325      32-119.9380      33-119.9736      34-120.1577      35-119.8655
      36-119.9892      37 -61.0550      38 -61.1430      39 -61.2820      40 -61.0311
      41 -61.1535      42 -61.1522      43 -61.2838      44 -61.3204      45 -61.1192
      46 -61.0646      47 -61.0637      48 -61.2556      49 -60.5523      50 -60.5484
      51 -60.4950      52 -60.4263      53 -87.2372      54 -87.0327      55 -87.4698
      56 -87.3226      57 -87.3048      58 -87.2254      59 -57.0574      60 -57.1027
```

| Site | Energy at the core (eV) | Below the element's mean (eV) | Madelung potential of the Bader charges (V) | Of the nominal charges (V) |
| --- | --- | --- | --- | --- |
| Ba1 | -87.237 | -0.03 | -15.61 | -21.60 |
| Ba2 | -87.033 | -0.23 | -16.62 | -23.60 |
| Ba3 | -87.470 | +0.20 | -14.95 | -20.26 |
| Ba4 | -87.323 | +0.06 | -14.56 | -19.41 |
| Ba5 | -87.305 | +0.04 | -14.41 | -19.11 |
| Ba6 | -87.225 | -0.04 | -14.76 | -19.82 |
| Sr1 | -60.552 | +0.05 | -15.43 | -20.24 |
| Sr2 | -60.548 | +0.04 | -15.11 | -19.69 |
| Sr3 | -60.495 | -0.01 | -15.96 | -21.37 |
| Sr4 | -60.426 | -0.08 | -15.62 | -20.46 |
| Pb1 | -57.057 | -0.02 | -14.40 | -20.69 |
| Pb2 | -57.103 | +0.02 | -13.36 | -18.47 |
| Se1 | -61.055 | -0.11 | -22.83 | -43.44 |
| Se2 | -61.143 | -0.02 | -21.10 | -39.85 |
| Se3 | -61.282 | +0.12 | -21.44 | -41.15 |
| Se4 | -61.031 | -0.13 | -21.75 | -41.57 |
| Se5 | -61.154 | -0.01 | -21.48 | -41.05 |
| Se6 | -61.152 | -0.01 | -21.58 | -41.32 |
| Se7 | -61.284 | +0.12 | -21.72 | -41.34 |
| Se8 | -61.320 | +0.16 | -21.69 | -41.72 |
| Se9 | -61.119 | -0.04 | -22.58 | -42.91 |
| Se10 | -61.065 | -0.10 | -20.89 | -39.90 |
| Se11 | -61.064 | -0.10 | -20.73 | -40.02 |
| Se12 | -61.256 | +0.10 | -19.41 | -36.66 |
| O1 | -120.122 | +0.08 | +14.18 | +24.97 |
| O2 | -120.039 | -0.01 | +12.55 | +21.49 |
| O3 | -119.973 | -0.07 | +12.76 | +21.79 |
| O4 | -120.131 | +0.09 | +12.91 | +22.17 |
| O5 | -120.049 | 0.00 | +13.38 | +24.14 |
| O6 | -119.954 | -0.09 | +14.48 | +27.23 |
| O7 | -120.239 | +0.19 | +12.49 | +23.10 |
| O8 | -120.103 | +0.06 | +14.15 | +25.36 |
| O9 | -119.923 | -0.12 | +13.06 | +23.21 |
| O10 | -119.892 | -0.15 | +12.24 | +20.75 |
| O11 | -120.072 | +0.03 | +12.34 | +21.63 |
| O12 | -120.177 | +0.13 | +12.93 | +22.04 |
| O13 | -119.894 | -0.15 | +11.93 | +20.65 |
| O14 | -119.973 | -0.07 | +12.89 | +21.67 |
| O15 | -120.159 | +0.11 | +12.46 | +21.25 |
| O16 | -120.341 | +0.30 | +12.02 | +21.65 |
| O17 | -120.067 | +0.02 | +12.81 | +21.59 |
| O18 | -119.953 | -0.09 | +14.04 | +25.41 |
| O19 | -119.999 | -0.05 | +13.40 | +23.42 |
| O20 | -120.084 | +0.04 | +14.10 | +25.97 |
| O21 | -119.887 | -0.16 | +12.93 | +22.76 |
| O22 | -120.048 | 0.00 | +12.87 | +22.35 |
| O23 | -120.093 | +0.05 | +14.37 | +26.44 |
| O24 | -120.245 | +0.20 | +12.02 | +21.26 |
| O25 | -120.352 | +0.31 | +12.69 | +22.41 |
| O26 | -120.051 | +0.01 | +10.93 | +18.71 |
| O27 | -120.140 | +0.09 | +13.69 | +25.07 |
| O28 | -119.944 | -0.10 | +12.45 | +21.89 |
| O29 | -119.969 | -0.08 | +12.70 | +23.00 |
| O30 | -119.899 | -0.15 | +14.24 | +27.67 |
| O31 | -119.933 | -0.11 | +12.52 | +21.71 |
| O32 | -119.938 | -0.11 | +12.55 | +24.36 |
| O33 | -119.974 | -0.07 | +14.15 | +25.87 |
| O34 | -120.158 | +0.11 | +11.15 | +18.89 |
| O35 | -119.865 | -0.18 | +13.59 | +25.07 |
| O36 | -119.989 | -0.06 | +12.34 | +21.83 |

The Madelung potentials are Ewald sums over point charges at the other nuclei. A higher one binds electrons more tightly, but it leaves out the atom's own charge and the shapes of its neighbours, so it need not follow small shifts. Their energy, E = ½ Σ qV, is -11.18 eV per atom with the Bader charges and -34.25 with the nominal ones.

### Ordering F2-99 (P1)

The cell has 60 atoms, and these vectors in Å, which fix the axes x, y and z and all fractional coordinates: a₁ = (8.9525, 0.0002, -0.0049); a₂ = (-0.9663, 10.6016, 0.0018); a₃ = (-0.6772, -2.6707, 10.3369). The density is that of r²SCAN+rVV10 in VASP at 600 eV, on a 2×2×2 mesh of k-points, and is tabulated on a grid of 128×160×160 points.

```
       N       E                     dE             d eps       ncg     rms          rms(c)
DAV:   1    -0.847669826651E+03   -0.84767E+03   -0.10972E+01  6272   0.160E+01    0.164E+01
DAV:   2    -0.847663314061E+03    0.65126E-02   -0.10098E+00  7208   0.429E+00    0.928E+00
DAV:   3    -0.847666442117E+03   -0.31281E-02   -0.47083E-01  7472   0.275E+00    0.144E+00
DAV:   4    -0.847643340412E+03    0.23102E-01   -0.93660E-02  7352   0.138E+00    0.714E-01
DAV:   5    -0.847642633518E+03    0.70689E-03   -0.45704E-02  7848   0.789E-01    0.208E-01
DAV:   6    -0.847642341431E+03    0.29209E-03   -0.29775E-03  7560   0.319E-01    0.146E-01
DAV:   7    -0.847642455205E+03   -0.11377E-03   -0.15717E-03  7712   0.146E-01    0.601E-02
DAV:   8    -0.847642409236E+03    0.45969E-04   -0.17723E-04  5520   0.968E-02    0.206E-02
DAV:   9    -0.847642420449E+03   -0.11213E-04   -0.11924E-04  5112   0.356E-02
   1 F= -.84764242E+03 E0= -.84764242E+03  d E =-.106717E-21
```

This is critic2's table, with the atoms in order of atomic number. Volumes are in bohr³, each of 0.14818 Å³. The last column has the valence electrons in each basin, and the columns cp, ncp and mult, which label the sites, aren't used. Nor are Pop and Lap, the sums of the whole density and its Laplacian, which the cusps spoil.

```
* Integrated atomic properties
# Integrable properties 1 to 4
# Id   cp   ncp   Name  Z   mult     Volume            Pop             Lap          electrons
  1    1    1      O    8   --   9.97409432E+01  9.20650606E+00 -2.01629485E-01  7.16102325E+00
  2    2    2      O    8   --   1.01184078E+02  9.25521444E+00 -1.83845936E+00  7.18422379E+00
  3    3    3      O    8   --   9.81053253E+01  9.16255328E+00  1.27603874E+01  7.15930634E+00
  4    4    4      O    8   --   1.00069658E+02  9.19001861E+00  2.36983561E+01  7.17275603E+00
  5    5    5      O    8   --   1.01909472E+02  9.20470684E+00  1.35502479E+00  7.19338360E+00
  6    6    6      O    8   --   1.09025643E+02  9.19065652E+00  1.87359551E-01  7.17619476E+00
  7    7    7      O    8   --   1.03889755E+02  9.16683535E+00 -1.87999974E+00  7.20626875E+00
  8    8    8      O    8   --   1.05717111E+02  9.21455632E+00 -5.54208433E-02  7.18229611E+00
  9    9    9      O    8   --   1.07362137E+02  9.16676512E+00 -5.22217628E-02  7.18934357E+00
  10   10   10     O    8   --   1.01869964E+02  9.21343342E+00 -2.02071559E+00  7.20502990E+00
  11   11   11     O    8   --   1.09939633E+02  9.18358800E+00  3.66396705E-03  7.18301530E+00
  12   12   12     O    8   --   1.02092599E+02  9.16391454E+00  1.19934092E+00  7.17193069E+00
  13   13   13     O    8   --   1.03763896E+02  9.19532440E+00  1.26867907E-01  7.17609398E+00
  14   14   14     O    8   --   1.01500029E+02  9.15281357E+00  2.50276016E+00  7.18602649E+00
  15   15   15     O    8   --   1.01482919E+02  9.15448233E+00 -1.52574135E-01  7.19438625E+00
  16   16   16     O    8   --   1.00953624E+02  9.27517935E+00  1.32715771E+00  7.19777052E+00
  17   17   17     O    8   --   9.96713587E+01  9.16503086E+00  6.95005170E-02  7.17315340E+00
  18   18   18     O    8   --   1.07642374E+02  9.18226991E+00 -3.33940421E-02  7.19019060E+00
  19   19   19     O    8   --   9.94230188E+01  9.24282965E+00  1.86266858E-01  7.17778235E+00
  20   20   20     O    8   --   1.05629845E+02  9.16389132E+00 -4.40281615E-02  7.19631765E+00
  21   21   21     O    8   --   1.08870125E+02  9.17479336E+00 -1.35636559E-01  7.20103670E+00
  22   22   22     O    8   --   1.03765536E+02  9.18341572E+00 -9.01459300E-03  7.19754956E+00
  23   23   23     O    8   --   1.08142032E+02  9.22692014E+00 -2.05067391E+00  7.17205961E+00
  24   24   24     O    8   --   9.82721437E+01  9.14679487E+00 -1.14577037E+00  7.17531514E+00
  25   25   25     O    8   --   1.01192685E+02  9.25322667E+00 -2.54016508E+00  7.19948601E+00
  26   26   26     O    8   --   9.76682291E+01  9.20937291E+00  4.06485491E-01  7.19290053E+00
  27   27   27     O    8   --   1.04755206E+02  9.16276921E+00 -8.26931371E+00  7.19286604E+00
  28   28   28     O    8   --   1.06981302E+02  9.19602026E+00  1.75950471E+01  7.16903007E+00
  29   29   29     O    8   --   1.06032837E+02  9.25456957E+00  5.35828445E-01  7.19715198E+00
  30   30   30     O    8   --   1.13255861E+02  9.24615438E+00  3.86598932E-01  7.19024585E+00
  31   31   31     O    8   --   1.04896653E+02  9.16981531E+00 -3.90355974E+00  7.18868219E+00
  32   32   32     O    8   --   1.03118704E+02  9.22999118E+00  1.74629176E-01  7.16098245E+00
  33   33   33     O    8   --   1.07856299E+02  9.19522172E+00 -6.84892079E-01  7.17463282E+00
  34   34   34     O    8   --   9.64543281E+01  9.20135586E+00  7.57537274E-01  7.17112005E+00
  35   35   35     O    8   --   1.10013788E+02  9.21831681E+00  3.00540207E-01  7.17486369E+00
  36   36   36     O    8   --   1.06429581E+02  9.15898290E+00  3.85490671E-01  7.19800322E+00
  37   37   37     Se   34  --   9.49130364E+01  3.10689383E+01 -1.08379932E-01  4.04985751E+00
  38   38   38     Se   34  --   9.50203121E+01  3.40198245E+01 -1.74978235E+00  4.07595465E+00
  39   39   39     Se   34  --   9.51706014E+01  3.25056556E+01 -1.41718958E+00  4.08267157E+00
  40   40   40     Se   34  --   9.47025934E+01  3.11375699E+01 -1.91115089E-01  4.08850811E+00
  41   41   41     Se   34  --   9.53120029E+01  3.10699080E+01 -4.46766821E-02  4.09188620E+00
  42   42   42     Se   34  --   9.45871982E+01  3.17394903E+01 -6.14979862E-01  4.07711321E+00
  43   43   43     Se   34  --   9.62671171E+01  3.47418873E+01 -1.02148783E+00  4.06981429E+00
  44   44   44     Se   34  --   9.47711897E+01  3.05636278E+01  1.20474313E+00  4.07875545E+00
  45   45   45     Se   34  --   9.80970139E+01  3.09702123E+01 -6.79637508E-01  4.05455026E+00
  46   46   46     Se   34  --   9.64380684E+01  3.19555143E+01 -5.47182991E-02  4.09689558E+00
  47   47   47     Se   34  --   1.05708674E+02  3.13485932E+01 -2.51093529E+00  4.12065792E+00
  48   48   48     Se   34  --   1.04866698E+02  3.06904338E+01  1.29563615E+00  4.11817358E+00
  49   49   49     Sr   38  --   1.16102895E+02  3.47827523E+01 -1.15674190E+00  8.31895919E+00
  50   50   50     Sr   38  --   1.17065191E+02  3.47286916E+01 -1.64835776E-01  8.31176256E+00
  51   51   51     Sr   38  --   1.20680334E+02  3.48499618E+01 -2.40299207E+00  8.31473399E+00
  52   52   52     Sr   38  --   1.15397838E+02  3.84166436E+01  2.71875172E+00  8.32476776E+00
  53   53   53     Ba   56  --   1.60164836E+02  5.15464436E+01 -4.80669118E-01  8.33831755E+00
  54   54   54     Ba   56  --   1.57971927E+02  5.38985019E+01  3.41726387E+00  8.33192478E+00
  55   55   55     Ba   56  --   1.61062007E+02  1.11823967E+02 -4.88744664E+00  8.33488809E+00
  56   56   56     Ba   56  --   1.59201262E+02  5.23941850E+01  6.09885333E+00  8.34615512E+00
  57   57   57     Ba   56  --   1.58493465E+02  5.28134235E+01  1.41401968E-01  8.34492352E+00
  58   58   58     Ba   56  --   1.58236116E+02  5.32042931E+01  2.59193502E+00  8.34405049E+00
  59   59   59     Pb   82  --   1.46690709E+02  7.81157745E+01  9.74538777E-02  1.45386072E+01
  60   60   60     Pb   82  --   1.45079940E+02  1.05187487E+02 -3.90218250E+01  1.45136505E+01
------------------------------------------------------------------------------------------------
  Sum                            6.62067972E+03  1.41465207E+03 -1.22355459E-11  4.19999998E+02
```

critic2 took 19.7 s, reading the grids included, with 16 threads (AMD EPYC).

The basins hold 420.000 of the cell's 420 valence electrons, and fill 981.08 of its 981.08 Å³. An atom's charge is the valence count that the calculation gives it, less the electrons N in its basin. Its radius is that of a sphere of the basin's volume.

| Site | Atoms | Fractional position | Valence | N | Charge (e) | Volume (Å³) | Radius (Å) |
| --- | --- | --- | --- | --- | --- | --- | --- |
| Ba1 | 1 | 0.932 0.866 0.772 | 10 | 8.338 | +1.662 | 23.73 | 1.78 |
| Ba2 | 1 | 0.428 0.812 0.845 | 10 | 8.332 | +1.668 | 23.41 | 1.77 |
| Ba3 | 1 | 0.243 0.543 0.456 | 10 | 8.335 | +1.665 | 23.87 | 1.79 |
| Ba4 | 1 | 0.746 0.470 0.526 | 10 | 8.346 | +1.654 | 23.59 | 1.78 |
| Ba5 | 1 | 0.250 0.473 0.028 | 10 | 8.345 | +1.655 | 23.49 | 1.78 |
| Ba6 | 1 | 0.740 0.532 0.951 | 10 | 8.344 | +1.656 | 23.45 | 1.78 |
| Sr1 | 1 | 0.919 0.802 0.352 | 10 | 8.319 | +1.681 | 17.20 | 1.60 |
| Sr2 | 1 | 0.090 0.139 0.202 | 10 | 8.312 | +1.688 | 17.35 | 1.61 |
| Sr3 | 1 | 0.600 0.129 0.709 | 10 | 8.315 | +1.685 | 17.88 | 1.62 |
| Sr4 | 1 | 0.047 0.211 0.619 | 10 | 8.325 | +1.675 | 17.10 | 1.60 |
| Pb1 | 1 | 0.423 0.865 0.256 | 16 | 14.539 | +1.461 | 21.74 | 1.73 |
| Pb2 | 1 | 0.570 0.205 0.118 | 16 | 14.514 | +1.486 | 21.50 | 1.72 |
| Se1 | 1 | 0.600 0.784 0.556 | 6 | 4.050 | +1.950 | 14.06 | 1.50 |
| Se2 | 1 | 0.749 0.107 0.389 | 6 | 4.076 | +1.924 | 14.08 | 1.50 |
| Se3 | 1 | 0.577 0.561 0.255 | 6 | 4.083 | +1.917 | 14.10 | 1.50 |
| Se4 | 1 | 0.753 0.899 0.087 | 6 | 4.088 | +1.912 | 14.03 | 1.50 |
| Se5 | 1 | 0.922 0.440 0.227 | 6 | 4.092 | +1.908 | 14.12 | 1.50 |
| Se6 | 1 | 0.093 0.781 0.059 | 6 | 4.077 | +1.923 | 14.02 | 1.50 |
| Se7 | 1 | 0.907 0.231 0.926 | 6 | 4.070 | +1.930 | 14.27 | 1.50 |
| Se8 | 1 | 0.073 0.561 0.753 | 6 | 4.079 | +1.921 | 14.04 | 1.50 |
| Se9 | 1 | 0.266 0.111 0.896 | 6 | 4.055 | +1.945 | 14.54 | 1.51 |
| Se10 | 1 | 0.414 0.433 0.721 | 6 | 4.097 | +1.903 | 14.29 | 1.51 |
| Se11 | 1 | 0.237 0.944 0.521 | 6 | 4.121 | +1.879 | 15.66 | 1.55 |
| Se12 | 1 | 0.395 0.218 0.422 | 6 | 4.118 | +1.882 | 15.54 | 1.55 |
| O1 | 1 | 0.375 0.108 0.274 | 6 | 7.161 | -1.161 | 14.78 | 1.52 |
| O2 | 1 | 0.945 0.564 0.363 | 6 | 7.184 | -1.184 | 14.99 | 1.53 |
| O3 | 1 | 0.572 0.942 0.101 | 6 | 7.159 | -1.159 | 14.54 | 1.51 |
| O4 | 1 | 0.547 0.441 0.113 | 6 | 7.173 | -1.173 | 14.83 | 1.52 |
| O5 | 1 | 0.929 0.070 0.372 | 6 | 7.193 | -1.193 | 15.10 | 1.53 |
| O6 | 1 | 0.666 0.967 0.419 | 6 | 7.176 | -1.176 | 16.16 | 1.57 |
| O7 | 1 | 0.769 0.210 0.541 | 6 | 7.206 | -1.206 | 15.39 | 1.54 |
| O8 | 1 | 0.672 0.683 0.205 | 6 | 7.182 | -1.182 | 15.67 | 1.55 |
| O9 | 1 | 0.192 0.973 0.932 | 6 | 7.189 | -1.189 | 15.91 | 1.56 |
| O10 | 1 | 0.774 0.735 0.526 | 6 | 7.205 | -1.205 | 15.10 | 1.53 |
| O11 | 1 | 0.160 0.687 0.705 | 6 | 7.183 | -1.183 | 16.29 | 1.57 |
| O12 | 1 | 0.403 0.611 0.267 | 6 | 7.172 | -1.172 | 15.13 | 1.53 |
| O13 | 1 | 0.729 0.787 0.943 | 6 | 7.176 | -1.176 | 15.38 | 1.54 |
| O14 | 1 | 0.268 0.222 0.042 | 6 | 7.186 | -1.186 | 15.04 | 1.53 |
| O15 | 1 | 0.895 0.604 0.766 | 6 | 7.194 | -1.194 | 15.04 | 1.53 |
| O16 | 1 | 0.890 0.120 0.780 | 6 | 7.198 | -1.198 | 14.96 | 1.53 |
| O17 | 1 | 0.276 0.744 0.047 | 6 | 7.173 | -1.173 | 14.77 | 1.52 |
| O18 | 1 | 0.010 0.651 0.104 | 6 | 7.190 | -1.190 | 15.95 | 1.56 |
| O19 | 1 | 0.109 0.898 0.200 | 6 | 7.178 | -1.178 | 14.73 | 1.52 |
| O20 | 1 | 0.980 0.366 0.882 | 6 | 7.196 | -1.196 | 15.65 | 1.55 |
| O21 | 1 | 0.518 0.654 0.604 | 6 | 7.201 | -1.201 | 16.13 | 1.57 |
| O22 | 1 | 0.098 0.392 0.217 | 6 | 7.197 | -1.197 | 15.38 | 1.54 |
| O23 | 1 | 0.476 0.355 0.388 | 6 | 7.172 | -1.172 | 16.02 | 1.56 |
| O24 | 1 | 0.724 0.261 0.940 | 6 | 7.175 | -1.175 | 14.56 | 1.51 |
| O25 | 1 | 0.046 0.444 0.611 | 6 | 7.199 | -1.199 | 15.00 | 1.53 |
| O26 | 1 | 0.647 0.896 0.700 | 6 | 7.193 | -1.193 | 14.47 | 1.51 |
| O27 | 1 | 0.214 0.252 0.439 | 6 | 7.193 | -1.193 | 15.52 | 1.55 |
| O28 | 1 | 0.203 0.787 0.435 | 6 | 7.169 | -1.169 | 15.85 | 1.56 |
| O29 | 1 | 0.586 0.377 0.713 | 6 | 7.197 | -1.197 | 15.71 | 1.55 |
| O30 | 1 | 0.306 0.312 0.761 | 6 | 7.190 | -1.190 | 16.78 | 1.59 |
| O31 | 1 | 0.441 0.552 0.862 | 6 | 7.189 | -1.189 | 15.54 | 1.55 |
| O32 | 1 | 0.359 0.949 0.648 | 6 | 7.161 | -1.161 | 15.28 | 1.54 |
| O33 | 1 | 0.829 0.319 0.279 | 6 | 7.175 | -1.175 | 15.98 | 1.56 |
| O34 | 1 | 0.455 0.092 0.899 | 6 | 7.171 | -1.171 | 14.29 | 1.51 |
| O35 | 1 | 0.845 0.030 0.051 | 6 | 7.175 | -1.175 | 16.30 | 1.57 |
| O36 | 1 | 0.068 0.966 0.584 | 6 | 7.198 | -1.198 | 15.77 | 1.56 |

For an error bar the charges were found again in r²SCAN with lighter settings: 500 eV, a 1×1×1 mesh, a grid of 108×128×128 points and no rVV10.

```
* Integrated atomic properties
# Integrable properties 1 to 4
# Id   cp   ncp   Name  Z   mult     Volume            Pop             Lap          electrons
  1    1    1      O    8   --   9.96016973E+01  9.14606868E+00 -1.79118491E+00  7.15855912E+00
  2    2    2      O    8   --   1.01125612E+02  9.17045162E+00  5.22422974E-01  7.18162448E+00
  3    3    3      O    8   --   9.82793125E+01  9.13956704E+00  1.08405046E+00  7.15938664E+00
  4    4    4      O    8   --   9.99455051E+01  9.11984170E+00  3.04922913E-01  7.17031488E+00
  5    5    5      O    8   --   1.02128241E+02  9.14964661E+00  2.27387166E-02  7.19461032E+00
  6    6    6      O    8   --   1.08880628E+02  9.19673825E+00 -1.64510195E-01  7.17357878E+00
  7    7    7      O    8   --   1.03830204E+02  9.30799400E+00  1.16963494E+00  7.20407614E+00
  8    8    8      O    8   --   1.05653408E+02  9.09905379E+00 -2.16077312E-01  7.18178021E+00
  9    9    9      O    8   --   1.07282747E+02  9.11584843E+00  3.53141003E-02  7.18749445E+00
  10   10   10     O    8   --   1.01879663E+02  9.16634938E+00  1.36972460E+00  7.20584282E+00
  11   11   11     O    8   --   1.09946744E+02  9.19322810E+00  6.04967027E-01  7.18202192E+00
  12   12   12     O    8   --   1.02217804E+02  9.13018391E+00  2.15015862E+00  7.17263019E+00
  13   13   13     O    8   --   1.03610208E+02  9.17921301E+00  5.59566562E+00  7.17274432E+00
  14   14   14     O    8   --   1.01441456E+02  9.17305888E+00  1.43328580E+00  7.18450144E+00
  15   15   15     O    8   --   1.01597413E+02  9.16544612E+00  3.31592273E+00  7.19575981E+00
  16   16   16     O    8   --   1.00788240E+02  9.25291331E+00  2.77493960E+00  7.19434961E+00
  17   17   17     O    8   --   9.97530599E+01  9.25739819E+00  2.09816427E+00  7.17430830E+00
  18   18   18     O    8   --   1.07638126E+02  9.21072019E+00 -8.98409238E-02  7.18953713E+00
  19   19   19     O    8   --   9.93552907E+01  9.16133280E+00  3.56062990E+00  7.17605981E+00
  20   20   20     O    8   --   1.05546023E+02  9.38847198E+00 -1.31812964E-01  7.19415719E+00
  21   21   21     O    8   --   1.08852388E+02  9.17304271E+00  1.79665850E-02  7.20054103E+00
  22   22   22     O    8   --   1.03933221E+02  9.16891548E+00  1.94460318E+00  7.19875202E+00
  23   23   23     O    8   --   1.08136179E+02  9.08873346E+00  7.88176983E-02  7.17154280E+00
  24   24   24     O    8   --   9.84063823E+01  9.15061707E+00  2.44833368E+00  7.17609867E+00
  25   25   25     O    8   --   1.01130741E+02  9.30875610E+00  8.56446525E-01  7.19755398E+00
  26   26   26     O    8   --   9.76400600E+01  9.20229725E+00  6.64503967E-01  7.19132941E+00
  27   27   27     O    8   --   1.04885215E+02  9.25595656E+00  9.38133998E-01  7.19372484E+00
  28   28   28     O    8   --   1.06943287E+02  9.18927755E+00  7.38202090E-01  7.16610236E+00
  29   29   29     O    8   --   1.06119575E+02  9.20568228E+00  7.36804924E-01  7.19835147E+00
  30   30   30     O    8   --   1.13237421E+02  9.20169136E+00  4.77994141E-01  7.18915630E+00
  31   31   31     O    8   --   1.04786941E+02  9.10637057E+00 -3.12385632E+00  7.18604302E+00
  32   32   32     O    8   --   1.03129479E+02  9.13486046E+00  3.43760699E-04  7.15975490E+00
  33   33   33     O    8   --   1.07741370E+02  9.12279730E+00  6.54898567E-02  7.17303399E+00
  34   34   34     O    8   --   9.65622183E+01  9.29995688E+00 -1.57116980E+00  7.17304417E+00
  35   35   35     O    8   --   1.09918858E+02  9.15015870E+00 -2.03652048E-01  7.17296564E+00
  36   36   36     O    8   --   1.06439003E+02  9.14206373E+00  2.02599036E+00  7.19859595E+00
  37   37   37     Se   34  --   9.48160861E+01  3.11668424E+01  1.58129322E-02  4.05286408E+00
  38   38   38     Se   34  --   9.49898597E+01  3.19202798E+01 -1.15640902E+00  4.07918057E+00
  39   39   39     Se   34  --   9.50674506E+01  3.04852237E+01 -2.52174556E-01  4.08519943E+00
  40   40   40     Se   34  --   9.46293475E+01  3.18262073E+01 -9.50017838E-01  4.09176323E+00
  41   41   41     Se   34  --   9.52076998E+01  3.04554432E+01 -2.79539342E-02  4.09409566E+00
  42   42   42     Se   34  --   9.45166699E+01  3.07357372E+01 -2.61827304E-01  4.07986726E+00
  43   43   43     Se   34  --   9.62060518E+01  3.05131715E+01 -9.66682174E-01  4.07296367E+00
  44   44   44     Se   34  --   9.47061155E+01  3.05975883E+01 -5.72351567E-01  4.08168819E+00
  45   45   45     Se   34  --   9.80412475E+01  3.06531401E+01 -5.49830929E-02  4.05760865E+00
  46   46   46     Se   34  --   9.63357527E+01  3.04619706E+01 -2.70205243E-02  4.09893100E+00
  47   47   47     Se   34  --   1.05578726E+02  3.06054645E+01 -3.64820529E-01  4.12372766E+00
  48   48   48     Se   34  --   1.04849303E+02  3.19924662E+01 -7.63122122E-01  4.12168763E+00
  49   49   49     Sr   38  --   1.16217308E+02  3.50120291E+01  4.40823870E-01  8.31831395E+00
  50   50   50     Sr   38  --   1.17148928E+02  3.85413781E+01 -4.95581589E+00  8.31130703E+00
  51   51   51     Sr   38  --   1.20831304E+02  3.48154824E+01 -4.97338629E-01  8.31480447E+00
  52   52   52     Sr   38  --   1.15496221E+02  3.77953524E+01 -3.26419120E+00  8.32432801E+00
  53   53   53     Ba   56  --   1.60243056E+02  5.43053135E+01 -7.01712441E+00  8.33765253E+00
  54   54   54     Ba   56  --   1.58006755E+02  5.85261450E+01  3.49167838E+00  8.33185684E+00
  55   55   55     Ba   56  --   1.61203038E+02  5.07010726E+01 -1.01691838E+00  8.33527476E+00
  56   56   56     Ba   56  --   1.59316485E+02  5.13730458E+01 -1.41095428E+00  8.34615548E+00
  57   57   57     Ba   56  --   1.58620827E+02  5.18168666E+01 -2.00331109E+00  8.34471926E+00
  58   58   58     Ba   56  --   1.58385108E+02  5.65314992E+01 -6.86751586E+00  8.34403539E+00
  59   59   59     Pb   82  --   1.46829175E+02  7.70493984E+01  9.04119552E-02  1.45393099E+01
  60   60   60     Pb   82  --   1.45073486E+02  7.42623151E+01 -1.35226329E+00  1.45127398E+01
------------------------------------------------------------------------------------------------
  Sum                            6.62067972E+03  1.32276814E+03  6.90358881E-12  4.20000003E+02
```

critic2 took 9.5 s, reading the grids included, with 16 threads (AMD EPYC).

Then they were found with those settings in the hybrid HSE06.

```
       N       E                     dE             d eps       ncg     rms          rms(c)
DAV:   1    -0.471864823824E+03   -0.47186E+03   -0.13113E+01   752   0.168E+01    0.566E+00
DAV:   2    -0.471917579384E+03   -0.52756E-01   -0.74362E-01   848   0.391E+00    0.727E+00
DAV:   3    -0.471875032667E+03    0.42547E-01   -0.12270E-01   880   0.188E+00    0.725E+00
DAV:   4    -0.471856393618E+03    0.18639E-01   -0.33277E-02   784   0.104E+00    0.589E+00
DAV:   5    -0.471849168614E+03    0.72250E-02   -0.10494E-02   576   0.584E-01    0.457E+00
DAV:   6    -0.471846404520E+03    0.27641E-02   -0.43084E-03   496   0.354E-01    0.350E+00
DAV:   7    -0.471845316593E+03    0.10879E-02   -0.18585E-03   384   0.248E-01    0.265E+00
DAV:   8    -0.471844891514E+03    0.42508E-03   -0.11655E-03   368   0.198E-01    0.201E+00
DAV:   9    -0.471844752218E+03    0.13930E-03   -0.79007E-04   352   0.172E-01    0.153E+00
DAV:  10    -0.471844718953E+03    0.33266E-04   -0.56495E-04   352   0.148E-01    0.116E+00
DAV:  11    -0.471844735707E+03   -0.16755E-04   -0.43339E-04   304   0.123E-01    0.890E-01
DAV:  12    -0.471844766170E+03   -0.30462E-04   -0.29704E-04   304   0.108E-01    0.682E-01
DAV:  13    -0.471844795283E+03   -0.29113E-04   -0.21454E-04   304   0.964E-02    0.524E-01
DAV:  14    -0.471844821832E+03   -0.26549E-04   -0.15687E-04   304   0.766E-02
   1 F= -.47184482E+03 E0= -.47184482E+03  d E =-.814438E-48
```

```
* Integrated atomic properties
# Integrable properties 1 to 4
# Id   cp   ncp   Name  Z   mult     Volume            Pop             Lap          electrons
  1    1    1      O    8   --   1.00375124E+02  9.16742200E+00 -1.30555787E+00  7.18002521E+00
  2    2    2      O    8   --   1.01478339E+02  9.18569830E+00  5.73498879E-01  7.19619037E+00
  3    3    3      O    8   --   9.91500319E+01  9.16176228E+00  4.98133602E-01  7.18172700E+00
  4    4    4      O    8   --   1.00630041E+02  9.13842924E+00  9.44775421E-01  7.18889500E+00
  5    5    5      O    8   --   1.02369512E+02  9.16397202E+00  1.42578514E-02  7.20825540E+00
  6    6    6      O    8   --   1.09599851E+02  9.21755426E+00 -1.63265302E-01  7.19460862E+00
  7    7    7      O    8   --   1.04121649E+02  9.32246176E+00  1.32402027E+00  7.21792777E+00
  8    8    8      O    8   --   1.06256473E+02  9.11741146E+00 -1.84670145E-01  7.20008269E+00
  9    9    9      O    8   --   1.07793463E+02  9.13374290E+00  6.78054211E-02  7.20506779E+00
  10   10   10     O    8   --   1.02236082E+02  9.18138963E+00  1.50522387E+00  7.22010685E+00
  11   11   11     O    8   --   1.10445214E+02  9.20836926E+00  5.98307544E-01  7.19661676E+00
  12   12   12     O    8   --   1.02866918E+02  9.14880705E+00  1.30134704E+00  7.19117186E+00
  13   13   13     O    8   --   1.04047844E+02  9.19538833E+00  5.41361983E+00  7.18834090E+00
  14   14   14     O    8   --   1.02025243E+02  9.19104356E+00  1.46150822E+00  7.20233478E+00
  15   15   15     O    8   --   1.02019152E+02  9.18061477E+00  3.41914759E+00  7.21022046E+00
  16   16   16     O    8   --   1.01102108E+02  9.26781918E+00  2.63428223E+00  7.20830344E+00
  17   17   17     O    8   --   1.00428508E+02  9.27584993E+00  2.05191601E+00  7.19286856E+00
  18   18   18     O    8   --   1.08124481E+02  9.22745126E+00 -6.66109583E-02  7.20620596E+00
  19   19   19     O    8   --   9.98058285E+01  9.17867478E+00  3.48471895E+00  7.19295380E+00
  20   20   20     O    8   --   1.06016734E+02  9.40543238E+00 -1.18000108E-01  7.21100355E+00
  21   21   21     O    8   --   1.09378758E+02  9.19009084E+00 -2.66169640E-02  7.21720827E+00
  22   22   22     O    8   --   1.04295182E+02  9.18378116E+00  2.00230563E+00  7.21319168E+00
  23   23   23     O    8   --   1.08801532E+02  9.10773777E+00  5.59164220E-02  7.19058364E+00
  24   24   24     O    8   --   9.89542874E+01  9.16824849E+00  2.80769359E+00  7.19358888E+00
  25   25   25     O    8   --   1.01492684E+02  9.32335452E+00  7.43045075E-01  7.21132527E+00
  26   26   26     O    8   --   9.79547848E+01  9.21704119E+00  6.29368677E-01  7.20512317E+00
  27   27   27     O    8   --   1.05210372E+02  9.27104902E+00  9.24956624E-01  7.20804987E+00
  28   28   28     O    8   --   1.07483758E+02  9.20743042E+00  6.92666070E-01  7.18385896E+00
  29   29   29     O    8   --   1.06492940E+02  9.22066023E+00  7.49478847E-01  7.21266302E+00
  30   30   30     O    8   --   1.13743052E+02  9.21873789E+00  4.59041757E-01  7.20594289E+00
  31   31   31     O    8   --   1.05244896E+02  9.12196264E+00 -2.91859459E+00  7.20129677E+00
  32   32   32     O    8   --   1.03633460E+02  9.15343882E+00  7.30536425E-02  7.17810881E+00
  33   33   33     O    8   --   1.08450711E+02  9.14327324E+00  1.76634488E-02  7.19364300E+00
  34   34   34     O    8   --   9.71075208E+01  9.31755223E+00 -1.53529655E+00  7.19030208E+00
  35   35   35     O    8   --   1.10517109E+02  9.16897344E+00 -1.95113007E-01  7.19159853E+00
  36   36   36     O    8   --   1.06795608E+02  9.15700212E+00  1.97321168E+00  7.21257140E+00
  37   37   37     Se   34  --   9.41724466E+01  3.11327681E+01  2.30003295E-01  4.01934647E+00
  38   38   38     Se   34  --   9.43924722E+01  3.18868683E+01 -1.12023496E+00  4.04657817E+00
  39   39   39     Se   34  --   9.43720054E+01  3.04502487E+01 -2.68436844E-01  4.05107114E+00
  40   40   40     Se   34  --   9.39082210E+01  3.17910024E+01 -9.40726066E-01  4.05725770E+00
  41   41   41     Se   34  --   9.45599598E+01  3.04213798E+01 -4.48011894E-02  4.06093936E+00
  42   42   42     Se   34  --   9.38718832E+01  3.07010387E+01 -2.61345304E-01  4.04588307E+00
  43   43   43     Se   34  --   9.54920706E+01  3.04780671E+01 -9.19552813E-01  4.03849638E+00
  44   44   44     Se   34  --   9.40649066E+01  3.05639883E+01 -5.74843683E-01  4.04848995E+00
  45   45   45     Se   34  --   9.72688623E+01  3.06171599E+01 -3.21436763E-03  4.02222706E+00
  46   46   46     Se   34  --   9.56503699E+01  3.04275063E+01 -1.68553018E-02  4.06511865E+00
  47   47   47     Se   34  --   1.04845642E+02  3.05710567E+01 -3.29506946E-01  4.09010382E+00
  48   48   48     Se   34  --   1.04214091E+02  3.19583418E+01 -8.42950799E-01  4.08860586E+00
  49   49   49     Sr   38  --   1.15993915E+02  3.50034463E+01  4.41282099E-01  8.31011542E+00
  50   50   50     Sr   38  --   1.16928145E+02  3.85331237E+01 -5.12330736E+00  8.30363868E+00
  51   51   51     Sr   38  --   1.20626707E+02  3.48069093E+01 -5.42131943E-01  8.30646427E+00
  52   52   52     Sr   38  --   1.15278979E+02  3.77870367E+01 -3.09420971E+00  8.31626768E+00
  53   53   53     Ba   56  --   1.59513961E+02  5.42918591E+01 -6.81457779E+00  8.32423525E+00
  54   54   54     Ba   56  --   1.57282837E+02  5.85123694E+01  3.10585272E+00  8.31809325E+00
  55   55   55     Ba   56  --   1.60453693E+02  5.06876459E+01 -9.83048301E-01  8.32201692E+00
  56   56   56     Ba   56  --   1.58584041E+02  5.13594856E+01 -1.63394157E+00  8.33268029E+00
  57   57   57     Ba   56  --   1.57885515E+02  5.18032992E+01 -1.90074893E+00  8.33159916E+00
  58   58   58     Ba   56  --   1.57639266E+02  5.65179297E+01 -7.12663154E+00  8.33072657E+00
  59   59   59     Pb   82  --   1.44481146E+02  7.70060841E+01  3.36710089E-01  1.44967439E+01
  60   60   60     Pb   82  --   1.42749332E+02  7.42205878E+01 -1.48002150E+00  1.44713406E+01
------------------------------------------------------------------------------------------------
  Sum                            6.62067972E+03  1.32276883E+03  1.30289113E-11  4.20000003E+02
```

The error bar is the root of the sum of the squares of the two changes in each element's mean. It covers the settings and the choice between these two functionals, and not the choice of how to divide space.

| Element | First run (e) | Lighter settings (e) | HSE06 (e) | ± |
| --- | --- | --- | --- | --- |
| Ba | +1.660 | +1.660 | +1.673 | 0.013 |
| Sr | +1.682 | +1.683 | +1.691 | 0.008 |
| Pb | +1.474 | +1.474 | +1.516 | 0.042 |
| Se | +1.916 | +1.913 | +1.947 | 0.034 |
| O | -1.184 | -1.183 | -1.200 | 0.017 |

Hirshfeld's rule divides space otherwise. It shares the density at each point among the atoms in proportion to their free, neutral densities, and usually gives smaller charges. Here it was applied to the smooth valence density of the first run.

```
* Integrated atomic properties
# Integrable properties 1 to 4
# Id   cp   ncp   Name  Z   mult     Volume            Pop             Lap          electrons
  1    1    1      O    8   --   6.29167134E+01  8.34795830E+00 -2.26169180E+00  6.28719907E+00
  2    2    2      O    8   --   6.21147611E+01  8.35947367E+00 -2.38605119E+00  6.27347433E+00
  3    3    3      O    8   --   6.12971083E+01  8.29663040E+00 -2.31028849E+00  6.27816689E+00
  4    4    4      O    8   --   6.17400983E+01  8.31030995E+00 -2.35340960E+00  6.27801306E+00
  5    5    5      O    8   --   6.27038734E+01  8.30529675E+00 -2.34878317E+00  6.27875731E+00
  6    6    6      O    8   --   6.52839113E+01  8.32291756E+00 -2.23744658E+00  6.29293766E+00
  7    7    7      O    8   --   6.24018150E+01  8.26239714E+00 -2.39442104E+00  6.28744944E+00
  8    8    8      O    8   --   6.43435784E+01  8.33759912E+00 -2.28763202E+00  6.29036328E+00
  9    9    9      O    8   --   6.47495762E+01  8.28316988E+00 -2.30484830E+00  6.29036142E+00
  10   10   10     O    8   --   6.18089634E+01  8.31135589E+00 -2.40061329E+00  6.28829137E+00
  11   11   11     O    8   --   6.54747373E+01  8.28747895E+00 -2.34742723E+00  6.27207205E+00
  12   12   12     O    8   --   6.30386307E+01  8.28644636E+00 -2.30794018E+00  6.27883385E+00
  13   13   13     O    8   --   6.35147560E+01  8.30986833E+00 -2.34550740E+00  6.27526155E+00
  14   14   14     O    8   --   6.28677604E+01  8.27279831E+00 -2.31192799E+00  6.29105821E+00
  15   15   15     O    8   --   6.17505798E+01  8.25417968E+00 -2.40241191E+00  6.27889711E+00
  16   16   16     O    8   --   6.13819855E+01  8.36711553E+00 -2.41443260E+00  6.27475835E+00
  17   17   17     O    8   --   6.17016903E+01  8.28265582E+00 -2.35758383E+00  6.27557928E+00
  18   18   18     O    8   --   6.48522199E+01  8.29152321E+00 -2.32022222E+00  6.28455003E+00
  19   19   19     O    8   --   6.27150717E+01  8.36334337E+00 -2.29918676E+00  6.28283717E+00
  20   20   20     O    8   --   6.33899920E+01  8.26707898E+00 -2.34789723E+00  6.28461557E+00
  21   21   21     O    8   --   6.46431429E+01  8.27899382E+00 -2.35945730E+00  6.29098572E+00
  22   22   22     O    8   --   6.28815091E+01  8.28424123E+00 -2.37963079E+00  6.28349662E+00
  23   23   23     O    8   --   6.59680248E+01  8.36482966E+00 -2.24550624E+00  6.29459034E+00
  24   24   24     O    8   --   6.09453108E+01  8.26022515E+00 -2.34168308E+00  6.27332553E+00
  25   25   25     O    8   --   6.14739410E+01  8.34712231E+00 -2.42703722E+00  6.27851376E+00
  26   26   26     O    8   --   6.04038673E+01  8.31769009E+00 -2.40690904E+00  6.28635946E+00
  27   27   27     O    8   --   6.35382061E+01  8.26415132E+00 -2.34904464E+00  6.27907657E+00
  28   28   28     O    8   --   6.51667228E+01  8.32577916E+00 -2.27509909E+00  6.28325489E+00
  29   29   29     O    8   --   6.35316184E+01  8.35391238E+00 -2.38552475E+00  6.28169088E+00
  30   30   30     O    8   --   6.65652638E+01  8.36298537E+00 -2.28635705E+00  6.29209125E+00
  31   31   31     O    8   --   6.35124602E+01  8.27929916E+00 -2.37145707E+00  6.28336623E+00
  32   32   32     O    8   --   6.32908082E+01  8.35914459E+00 -2.26041449E+00  6.27394857E+00
  33   33   33     O    8   --   6.52150831E+01  8.32553452E+00 -2.25100914E+00  6.28960579E+00
  34   34   34     O    8   --   5.98469170E+01  8.31722306E+00 -2.37424144E+00  6.27161443E+00
  35   35   35     O    8   --   6.63868793E+01  8.35124601E+00 -2.23196034E+00  6.29214955E+00
  36   36   36     O    8   --   6.35445365E+01  8.25730343E+00 -2.37395775E+00  6.28172132E+00
  37   37   37     Se   34  --   1.30147213E+02  3.24877167E+01  2.82925369E+00  5.53076985E+00
  38   38   38     Se   34  --   1.31889193E+02  3.54479256E+01  2.84965416E+00  5.56254591E+00
  39   39   39     Se   34  --   1.29464168E+02  3.38993289E+01  2.73753649E+00  5.53770173E+00
  40   40   40     Se   34  --   1.29775678E+02  3.25390735E+01  2.81639944E+00  5.54967406E+00
  41   41   41     Se   34  --   1.28944653E+02  3.24637258E+01  2.71027559E+00  5.54844601E+00
  42   42   42     Se   34  --   1.28487022E+02  3.31363160E+01  2.75939204E+00  5.53547655E+00
  43   43   43     Se   34  --   1.29817771E+02  3.61373045E+01  2.72511609E+00  5.52746264E+00
  44   44   44     Se   34  --   1.26888264E+02  3.19396332E+01  2.61601084E+00  5.52081196E+00
  45   45   45     Se   34  --   1.32151273E+02  3.23781801E+01  2.82572683E+00  5.52335602E+00
  46   46   46     Se   34  --   1.30238773E+02  3.33301845E+01  2.65432391E+00  5.53449706E+00
  47   47   47     Se   34  --   1.36682606E+02  3.27369575E+01  2.70944621E+00  5.56984459E+00
  48   48   48     Se   34  --   1.35932000E+02  3.20880639E+01  2.74430187E+00  5.57383294E+00
  49   49   49     Sr   38  --   2.07642510E+02  3.61235196E+01  4.38251410E+00  9.64101610E+00
  50   50   50     Sr   38  --   2.13356118E+02  3.60835754E+01  4.47317211E+00  9.64922331E+00
  51   51   51     Sr   38  --   2.18173398E+02  3.61565169E+01  4.28638666E+00  9.60545736E+00
  52   52   52     Sr   38  --   2.09413020E+02  3.97360671E+01  4.29378426E+00  9.62753012E+00
  53   53   53     Ba   56  --   2.54480413E+02  5.28713091E+01  4.63376146E+00  9.64345686E+00
  54   54   54     Ba   56  --   2.52090159E+02  5.52485419E+01  4.79082109E+00  9.66233727E+00
  55   55   55     Ba   56  --   2.57636166E+02  1.13155514E+02  4.60886668E+00  9.64652429E+00
  56   56   56     Ba   56  --   2.50877906E+02  5.37296937E+01  4.62222588E+00  9.65986300E+00
  57   57   57     Ba   56  --   2.52685004E+02  5.41716366E+01  4.71727218E+00  9.68032588E+00
  58   58   58     Ba   56  --   2.51248774E+02  5.45499253E+01  4.66882150E+00  9.66821874E+00
  59   59   59     Pb   82  --   2.03040309E+02  7.89949529E+01  2.75558887E+00  1.54178891E+01
  60   60   60     Pb   82  --   2.02655213E+02  1.06077130E+02  2.84836029E+00  1.54044690E+01
------------------------------------------------------------------------------------------------
  Sum                            6.62067972E+03  1.41465207E+03  1.14932286E-09  4.19999998E+02
```

critic2 took 37.3 s, reading the grids included, with 16 threads (AMD EPYC).

| Element | Valence | Mean N | Hirshfeld charge (e) | Bader charge (e) |
| --- | --- | --- | --- | --- |
| Ba | 10 | 9.660 | +0.340 | +1.660 |
| Sr | 10 | 9.631 | +0.369 | +1.682 |
| Pb | 16 | 15.411 | +0.589 | +1.474 |
| Se | 6 | 5.543 | +0.457 | +1.916 |
| O | 6 | 6.283 | -0.283 | -1.184 |

The nominal charges are oxidation states that were assumed with the composition, and not calculated, so they need not be this structure's. Against them the mean Bader charges are Ba +1.66 for +2 (83%), Sr +1.68 for +2 (84%), Pb +1.47 for +2 (74%), Se +1.92 for +4 (48%) and O -1.18 for -2 (59%).

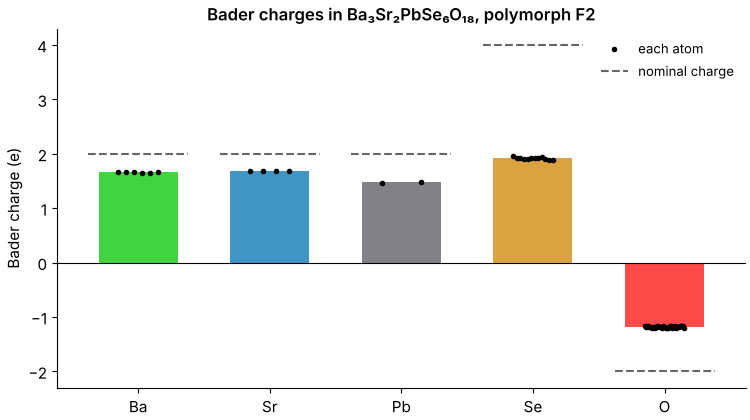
Ordering F2-99 (P1). The Bader charge of each atom (dots) and each element's mean (bars), with the assumed nominal charges (dashed).

Neighbours are pairs with no third atom in the sphere that they span, and within 1.2 times either atom's nearest distance, with each distance scaled by the two covalent radii. A contact with under a fifth of the density of the densest one between the same elements is left out, as is one whose line dips twice. Along each pair's straight line the density of all electrons was interpolated, and its least value found. That lies close to the bond critical point of an unbent bond. It is low where closed shells touch, and higher where electrons are shared. Its place divides the distance into two radii.

| Pair | Distance (Å) | In the cell | Least density (e/Å³) | First radius (Å) | Second radius (Å) |
| --- | --- | --- | --- | --- | --- |
| Se11–O32 | 1.681 | 1 | 1.496 | 0.81 | 0.87 |
| Se4–O13 | 1.694 | 1 | 1.460 | 0.81 | 0.88 |
| Se4–O35 | 1.694 | 1 | 1.462 | 0.81 | 0.88 |
| Se11–O28 | 1.696 | 1 | 1.452 | 0.81 | 0.88 |
| Se6–O19 | 1.697 | 1 | 1.450 | 0.81 | 0.88 |
| Se9–O9 | 1.697 | 1 | 1.450 | 0.81 | 0.88 |
| Se12–O23 | 1.698 | 1 | 1.450 | 0.82 | 0.88 |
| Se3–O12 | 1.699 | 1 | 1.445 | 0.82 | 0.88 |
| Se8–O11 | 1.699 | 1 | 1.448 | 0.82 | 0.88 |
| Se5–O33 | 1.700 | 1 | 1.447 | 0.82 | 0.88 |
| Se5–O2 | 1.701 | 1 | 1.439 | 0.82 | 0.88 |
| Se2–O5 | 1.702 | 1 | 1.437 | 0.82 | 0.89 |
| Se6–O18 | 1.702 | 1 | 1.440 | 0.82 | 0.89 |
| Se7–O16 | 1.703 | 1 | 1.431 | 0.82 | 0.89 |
| Se8–O15 | 1.703 | 1 | 1.433 | 0.82 | 0.89 |
| Se10–O30 | 1.703 | 1 | 1.436 | 0.82 | 0.89 |
| Se12–O27 | 1.703 | 1 | 1.434 | 0.82 | 0.89 |
| Se3–O8 | 1.704 | 1 | 1.435 | 0.82 | 0.89 |
| Se7–O20 | 1.704 | 1 | 1.431 | 0.82 | 0.89 |
| Se2–O6 | 1.705 | 1 | 1.430 | 0.82 | 0.89 |
| Se8–O25 | 1.706 | 1 | 1.423 | 0.82 | 0.89 |
| Se10–O31 | 1.706 | 1 | 1.423 | 0.82 | 0.89 |
| Se5–O22 | 1.707 | 1 | 1.421 | 0.82 | 0.89 |
| Se10–O29 | 1.707 | 1 | 1.419 | 0.82 | 0.89 |
| Se1–O26 | 1.708 | 1 | 1.415 | 0.82 | 0.89 |
| Se9–O14 | 1.708 | 1 | 1.420 | 0.82 | 0.89 |
| Se7–O24 | 1.711 | 1 | 1.411 | 0.82 | 0.89 |
| Se11–O36 | 1.711 | 1 | 1.405 | 0.82 | 0.89 |
| Se1–O10 | 1.713 | 1 | 1.406 | 0.82 | 0.89 |
| Se12–O1 | 1.714 | 1 | 1.401 | 0.82 | 0.89 |
| Se1–O21 | 1.715 | 1 | 1.398 | 0.82 | 0.89 |
| Se3–O4 | 1.715 | 1 | 1.396 | 0.82 | 0.89 |
| Se2–O7 | 1.717 | 1 | 1.391 | 0.82 | 0.89 |
| Se6–O17 | 1.718 | 1 | 1.388 | 0.82 | 0.89 |
| Se9–O34 | 1.720 | 1 | 1.384 | 0.83 | 0.89 |
| Se4–O3 | 1.731 | 1 | 1.349 | 0.83 | 0.90 |
| Pb1–O3 | 2.429 | 1 | 0.341 | 1.29 | 1.14 |
| Pb2–O34 | 2.466 | 1 | 0.320 | 1.31 | 1.16 |
| Pb1–O17 | 2.510 | 1 | 0.292 | 1.33 | 1.18 |
| Pb2–O4 | 2.547 | 1 | 0.263 | 1.35 | 1.20 |
| Pb2–O24 | 2.572 | 1 | 0.246 | 1.36 | 1.21 |
| Pb1–O1 | 2.619 | 1 | 0.227 | 1.39 | 1.23 |
| Pb1–O6 | 2.673 | 1 | 0.212 | 1.42 | 1.26 |
| Pb1–O12 | 2.728 | 1 | 0.185 | 1.45 | 1.28 |
| Pb2–O3 | 2.770 | 1 | 0.169 | 1.47 | 1.30 |
| Pb2–O33 | 2.787 | 1 | 0.169 | 1.48 | 1.31 |
| Pb2–O1 | 2.792 | 1 | 0.164 | 1.48 | 1.31 |
| Pb2–O14 | 2.803 | 1 | 0.159 | 1.49 | 1.32 |
| Pb1–O19 | 2.905 | 1 | 0.131 | 1.54 | 1.37 |
| Sr4–O25 | 2.502 | 1 | 0.238 | 1.30 | 1.20 |
| Sr3–O26 | 2.534 | 1 | 0.223 | 1.32 | 1.22 |
| Sr1–O10 | 2.541 | 1 | 0.217 | 1.32 | 1.22 |
| Sr3–O34 | 2.570 | 1 | 0.203 | 1.34 | 1.23 |
| Sr4–O36 | 2.573 | 1 | 0.210 | 1.34 | 1.24 |
| Sr4–O7 | 2.575 | 1 | 0.205 | 1.34 | 1.24 |
| Sr2–O19 | 2.581 | 1 | 0.196 | 1.34 | 1.24 |
| Sr2–O5 | 2.591 | 1 | 0.192 | 1.35 | 1.24 |
| Sr1–O2 | 2.595 | 1 | 0.189 | 1.35 | 1.25 |
| Sr4–O16 | 2.602 | 1 | 0.190 | 1.35 | 1.25 |
| Sr4–O27 | 2.612 | 1 | 0.180 | 1.36 | 1.25 |
| Sr2–O35 | 2.639 | 1 | 0.176 | 1.37 | 1.27 |
| Sr3–O24 | 2.641 | 1 | 0.175 | 1.37 | 1.27 |
| Sr3–O29 | 2.644 | 1 | 0.172 | 1.37 | 1.27 |
| Sr2–O27 | 2.648 | 1 | 0.173 | 1.38 | 1.27 |
| Sr1–O8 | 2.652 | 1 | 0.170 | 1.38 | 1.27 |
| Sr2–O22 | 2.654 | 1 | 0.169 | 1.38 | 1.27 |
| Sr2–O14 | 2.660 | 1 | 0.166 | 1.38 | 1.28 |
| Sr3–O7 | 2.668 | 1 | 0.163 | 1.39 | 1.28 |
| Sr1–O28 | 2.669 | 1 | 0.169 | 1.39 | 1.28 |
| Sr3–O16 | 2.671 | 1 | 0.164 | 1.39 | 1.28 |
| Sr4–O30 | 2.671 | 1 | 0.163 | 1.39 | 1.28 |
| Sr2–O1 | 2.685 | 1 | 0.159 | 1.40 | 1.29 |
| Sr3–O32 | 2.692 | 1 | 0.153 | 1.40 | 1.29 |
| Sr1–O19 | 2.724 | 1 | 0.146 | 1.42 | 1.31 |
| Sr4–O5 | 2.793 | 1 | 0.124 | 1.42 | 1.37 |
| Sr1–O5 | 2.796 | 1 | 0.124 | 1.43 | 1.37 |
| Sr1–O36 | 2.832 | 1 | 0.119 | 1.44 | 1.39 |
| Sr1–O18 | 2.954 | 1 | 0.088 | 1.51 | 1.45 |
| Sr1–O6 | 3.005 | 1 | 0.078 | 1.53 | 1.47 |
| Ba1–O26 | 2.689 | 1 | 0.218 | 1.45 | 1.24 |
| Ba6–O15 | 2.706 | 1 | 0.207 | 1.46 | 1.24 |
| Ba3–O28 | 2.710 | 1 | 0.194 | 1.49 | 1.22 |
| Ba5–O14 | 2.735 | 1 | 0.197 | 1.48 | 1.26 |
| Ba1–O16 | 2.742 | 1 | 0.191 | 1.48 | 1.26 |
| Ba3–O12 | 2.749 | 1 | 0.189 | 1.48 | 1.26 |
| Ba6–O13 | 2.756 | 1 | 0.187 | 1.49 | 1.27 |
| Ba1–O15 | 2.765 | 1 | 0.185 | 1.49 | 1.27 |
| Ba5–O31 | 2.765 | 1 | 0.185 | 1.49 | 1.27 |
| Ba4–O23 | 2.768 | 1 | 0.183 | 1.49 | 1.27 |
| Ba5–O22 | 2.768 | 1 | 0.184 | 1.49 | 1.27 |
| Ba1–O9 | 2.772 | 1 | 0.185 | 1.50 | 1.28 |
| Ba2–O11 | 2.780 | 1 | 0.177 | 1.50 | 1.28 |
| Ba1–O36 | 2.781 | 1 | 0.171 | 1.50 | 1.28 |
| Ba5–O20 | 2.784 | 1 | 0.180 | 1.50 | 1.28 |
| Ba2–O26 | 2.790 | 1 | 0.177 | 1.51 | 1.28 |
| Ba6–O4 | 2.792 | 1 | 0.175 | 1.51 | 1.28 |
| Ba3–O25 | 2.800 | 1 | 0.172 | 1.51 | 1.29 |
| Ba4–O15 | 2.800 | 1 | 0.172 | 1.51 | 1.29 |
| Ba4–O10 | 2.809 | 1 | 0.169 | 1.52 | 1.29 |
| Ba5–O12 | 2.816 | 1 | 0.166 | 1.52 | 1.30 |
| Ba6–O31 | 2.824 | 1 | 0.163 | 1.52 | 1.30 |
| Ba5–O17 | 2.827 | 1 | 0.163 | 1.53 | 1.30 |
| Ba3–O22 | 2.828 | 1 | 0.162 | 1.53 | 1.30 |
| Ba3–O2 | 2.830 | 1 | 0.161 | 1.53 | 1.30 |
| Ba5–O4 | 2.832 | 1 | 0.160 | 1.53 | 1.30 |
| Ba2–O17 | 2.833 | 1 | 0.157 | 1.53 | 1.30 |
| Ba4–O7 | 2.834 | 1 | 0.161 | 1.53 | 1.30 |
| Ba2–O31 | 2.835 | 1 | 0.157 | 1.53 | 1.30 |
| Ba4–O25 | 2.835 | 1 | 0.160 | 1.53 | 1.30 |
| Ba3–O21 | 2.837 | 1 | 0.161 | 1.53 | 1.31 |
| Ba4–O29 | 2.842 | 1 | 0.157 | 1.53 | 1.31 |
| Ba6–O18 | 2.843 | 1 | 0.158 | 1.54 | 1.31 |
| Ba6–O24 | 2.844 | 1 | 0.157 | 1.54 | 1.31 |
| Ba4–O2 | 2.853 | 1 | 0.153 | 1.54 | 1.31 |
| Ba6–O29 | 2.866 | 1 | 0.150 | 1.55 | 1.32 |
| Ba1–O10 | 2.870 | 1 | 0.149 | 1.55 | 1.32 |
| Ba1–O13 | 2.871 | 1 | 0.145 | 1.55 | 1.32 |
| Ba2–O34 | 2.880 | 1 | 0.146 | 1.56 | 1.32 |
| Ba2–O13 | 2.889 | 1 | 0.141 | 1.56 | 1.33 |
| Ba2–O32 | 2.898 | 1 | 0.129 | 1.56 | 1.33 |
| Ba2–O9 | 2.898 | 1 | 0.141 | 1.56 | 1.33 |
| Ba2–O3 | 2.909 | 1 | 0.136 | 1.57 | 1.34 |
| Ba3–O11 | 2.910 | 1 | 0.136 | 1.57 | 1.34 |
| Ba1–O11 | 2.919 | 1 | 0.134 | 1.58 | 1.34 |
| Ba2–O21 | 2.921 | 1 | 0.135 | 1.58 | 1.34 |
| Ba4–O33 | 2.922 | 1 | 0.134 | 1.58 | 1.34 |
| Ba6–O20 | 2.928 | 1 | 0.132 | 1.58 | 1.35 |
| Ba6–O8 | 2.936 | 1 | 0.130 | 1.59 | 1.35 |
| Ba4–O21 | 2.975 | 1 | 0.120 | 1.61 | 1.37 |
| Ba5–O18 | 3.012 | 1 | 0.111 | 1.63 | 1.39 |
| Ba3–O23 | 3.028 | 1 | 0.106 | 1.64 | 1.39 |
| Ba3–O27 | 3.043 | 1 | 0.102 | 1.64 | 1.40 |
| Ba5–O30 | 3.055 | 1 | 0.102 | 1.65 | 1.41 |
| Pb1–Se11 | 3.349 | 1 | 0.101 | 1.67 | 1.67 |
| Pb2–Se2 | 3.647 | 1 | 0.066 | 1.79 | 1.86 |
| Ba4–Se3 | 3.566 | 1 | 0.074 | 1.75 | 1.82 |
| Ba3–Se10 | 3.618 | 1 | 0.068 | 1.77 | 1.85 |
| Ba5–Se8 | 3.619 | 1 | 0.067 | 1.77 | 1.85 |
| Ba1–Se6 | 3.652 | 1 | 0.062 | 1.79 | 1.86 |
| Ba6–Se5 | 3.652 | 1 | 0.064 | 1.79 | 1.86 |
| Sr1–Se4 | 3.526 | 1 | 0.056 | 1.62 | 1.90 |
| Sr2–Se7 | 3.664 | 1 | 0.042 | 1.69 | 1.98 |

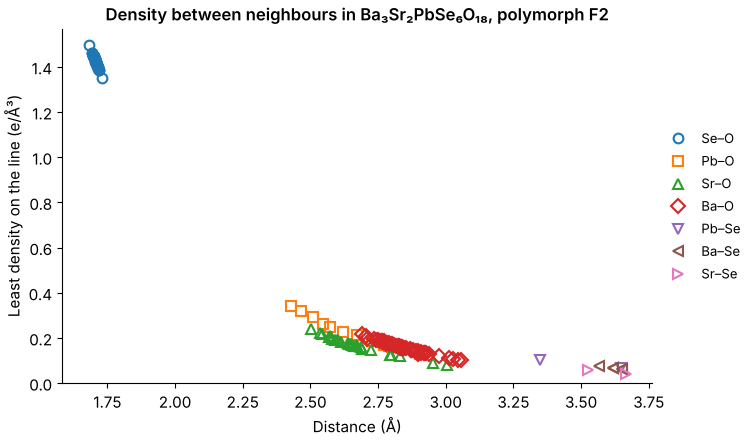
Ordering F2-99 (P1). The least electron density on the straight line between each pair of neighbours, against their distance.

This is the density in e/Å³ along the densest contact of each pair of elements, against the share of the way from the first atom to the second.

| Share | Se–O, 1.68 Å | Pb–O, 2.43 Å | Sr–O, 2.50 Å | Ba–O, 2.69 Å | Pb–Se, 3.35 Å | Ba–Se, 3.57 Å | Sr–Se, 3.53 Å |
| --- | --- | --- | --- | --- | --- | --- | --- |
| 0.15 | 78.5 | 34.6 | 16.8 | 26.2 | 13.7 | 7.57 | 4.28 |
| 0.20 | 34.4 | 15.2 | 5 | 7.35 | 4.72 | 2.4 | 2.17 |
| 0.25 | 13.2 | 7.09 | 2.92 | 2.86 | 1.71 | 1.26 | 1.01 |
| 0.30 | 5.34 | 3.23 | 1.8 | 1.65 | 0.727 | 0.643 | 0.422 |
| 0.35 | 2.65 | 1.54 | 1.03 | 1.02 | 0.354 | 0.307 | 0.173 |
| 0.40 | 1.78 | 0.808 | 0.578 | 0.613 | 0.192 | 0.148 | 0.0812 |
| 0.45 | 1.52 | 0.485 | 0.34 | 0.369 | 0.122 | 0.0854 | 0.0568 |
| 0.50 | 1.51 | 0.359 | 0.246 | 0.248 | 0.101 | 0.075 | 0.0658 |
| 0.55 | 1.65 | 0.35 | 0.253 | 0.219 | 0.115 | 0.101 | 0.102 |
| 0.60 | 1.94 | 0.439 | 0.348 | 0.274 | 0.169 | 0.167 | 0.174 |
| 0.65 | 2.4 | 0.655 | 0.558 | 0.427 | 0.279 | 0.294 | 0.308 |
| 0.70 | 3.08 | 1.08 | 0.972 | 0.751 | 0.475 | 0.519 | 0.54 |
| 0.75 | 4.02 | 1.87 | 1.74 | 1.41 | 0.811 | 0.886 | 0.913 |
| 0.80 | 5.15 | 3.23 | 3.1 | 2.63 | 1.56 | 1.52 | 1.56 |
| 0.85 | 7 | 5.29 | 5.23 | 4.73 | 5.47 | 4.12 | 4.34 |

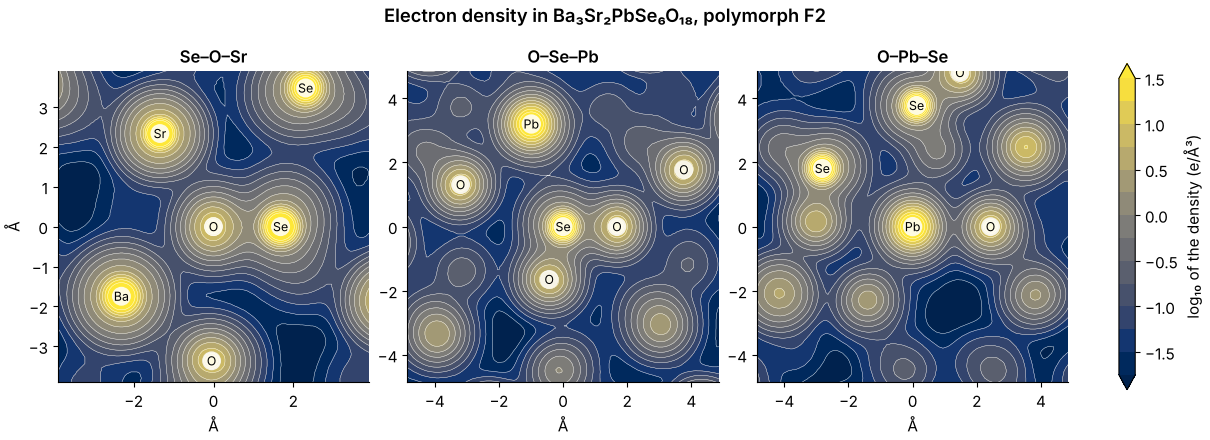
Ordering F2-99 (P1). The density of all electrons in planes through Se–O–Sr, O–Se–Pb and O–Pb–Se, with contours a quarter of a decade apart. Atoms within 0.35 Å of a plane are labelled.

The electron localisation function, ELF, is near 1 where electrons pair, 0.5 in a uniform gas, and near 0 between closed shells. It was found from the smooth valence orbitals on a grid of 54×64×64 points, so it is only qualitative near a nucleus, and means nothing inside the cores. These are its values along the same lines.

| Share | Se–O | Pb–O | Sr–O | Ba–O | Pb–Se | Ba–Se | Sr–Se |
| --- | --- | --- | --- | --- | --- | --- | --- |
| 0.25 | 0.61 | 0.15 | 0.88 | 0.88 | 0.38 | 0.91 | 0.86 |
| 0.30 | 0.67 | 0.21 | 0.88 | 0.90 | 0.48 | 0.86 | 0.71 |
| 0.35 | 0.71 | 0.32 | 0.83 | 0.87 | 0.44 | 0.69 | 0.31 |
| 0.40 | 0.74 | 0.35 | 0.56 | 0.76 | 0.30 | 0.28 | 0.05 |
| 0.45 | 0.75 | 0.25 | 0.22 | 0.43 | 0.14 | 0.06 | 0.02 |
| 0.50 | 0.76 | 0.15 | 0.08 | 0.14 | 0.07 | 0.05 | 0.09 |
| 0.55 | 0.77 | 0.19 | 0.12 | 0.10 | 0.12 | 0.29 | 0.53 |
| 0.60 | 0.78 | 0.40 | 0.38 | 0.24 | 0.31 | 0.79 | 0.89 |
| 0.65 | 0.78 | 0.67 | 0.70 | 0.57 | 0.58 | 0.95 | 0.96 |
| 0.70 | 0.74 | 0.82 | 0.84 | 0.81 | 0.76 | 0.98 | 0.98 |
| 0.75 | 0.67 | 0.86 | 0.88 | 0.87 | 0.84 | 0.98 | 0.98 |

| Pair | Mean ELF where the density is least |
| --- | --- |
| Se–O | 0.75 |
| Pb–O | 0.11 |
| Sr–O | 0.05 |
| Ba–O | 0.06 |
| Pb–Se | 0.06 |
| Ba–Se | 0.04 |
| Sr–Se | 0.02 |

Its maxima above 0.6 that lie over 0.45 Å from every nucleus mark bonding pairs, lone pairs, or the closed outer shell of an anion or a cation. One this close to a heavy atom can lie inside its core. In a void with almost no density the function is unreliable. Those over 0.5 Å beyond the nearest atom's covalent radius aren't listed. This is the highest beside each site.

| Nearest site | ELF | Fractional position | Distance (Å) | Next nearest | Its distance (Å) |
| --- | --- | --- | --- | --- | --- |
| Se9 | 0.98 | 0.222 0.125 0.828 | 0.86 | O9 | 2.18 |
| Se1 | 0.98 | 0.556 0.812 0.500 | 0.83 | O26 | 2.19 |
| Se6 | 0.98 | 0.056 0.797 0.984 | 0.90 | O17 | 2.21 |
| Se4 | 0.98 | 0.796 0.875 0.156 | 0.91 | O35 | 2.24 |
| Se5 | 0.98 | 0.870 0.453 0.156 | 0.90 | O33 | 2.18 |
| Se8 | 0.98 | 0.111 0.547 0.828 | 0.91 | O15 | 2.19 |
| Se2 | 0.98 | 0.704 0.125 0.328 | 0.82 | O6 | 2.14 |
| Se12 | 0.98 | 0.444 0.188 0.484 | 0.91 | O1 | 2.23 |
| Se3 | 0.98 | 0.611 0.547 0.328 | 0.87 | O12 | 2.16 |
| Se10 | 0.98 | 0.370 0.453 0.656 | 0.85 | O30 | 2.15 |
| Se7 | 0.98 | 0.963 0.219 0.984 | 0.81 | O20 | 2.11 |
| Se11 | 0.98 | 0.259 0.000 0.469 | 0.92 | O28 | 2.22 |
| Ba4 | 0.91 | 0.704 0.500 0.469 | 0.84 | O23 | 2.42 |
| Ba1 | 0.91 | 0.963 0.828 0.828 | 0.85 | O15 | 2.33 |
| Ba5 | 0.91 | 0.204 0.500 0.969 | 0.86 | O20 | 2.35 |
| Ba3 | 0.91 | 0.204 0.562 0.391 | 0.84 | O2 | 2.32 |
| Ba6 | 0.91 | 0.778 0.516 0.016 | 0.81 | O18 | 2.42 |
| Ba2 | 0.91 | 0.389 0.828 0.781 | 0.81 | O32 | 2.15 |
| Sr3 | 0.90 | 0.630 0.094 0.750 | 0.70 | O26 | 2.06 |
| Sr4 | 0.89 | 0.037 0.234 0.562 | 0.72 | O27 | 2.15 |
| Sr2 | 0.89 | 0.148 0.188 0.234 | 0.70 | O27 | 2.16 |
| Sr1 | 0.89 | 0.944 0.781 0.406 | 0.70 | O10 | 2.15 |
| O19 | 0.88 | 0.111 0.953 0.188 | 0.63 | Sr2 | 1.98 |
| O3 | 0.88 | 0.537 0.922 0.047 | 0.62 | Se4 | 2.00 |
| O34 | 0.88 | 0.481 0.109 0.859 | 0.56 | Se9 | 1.99 |
| O17 | 0.88 | 0.296 0.766 0.000 | 0.64 | Se6 | 1.97 |
| O35 | 0.88 | 0.815 0.031 0.000 | 0.60 | Se4 | 1.93 |
| O32 | 0.88 | 0.333 0.922 0.688 | 0.61 | Se11 | 2.01 |
| O8 | 0.88 | 0.722 0.703 0.250 | 0.62 | Se3 | 1.92 |
| O18 | 0.88 | 0.963 0.625 0.062 | 0.59 | Se6 | 1.95 |
| O5 | 0.88 | 0.944 0.094 0.328 | 0.60 | Se2 | 1.91 |
| O1 | 0.88 | 0.315 0.109 0.250 | 0.58 | Se12 | 1.97 |
| O2 | 0.88 | 0.926 0.609 0.344 | 0.60 | Se5 | 1.92 |
| O27 | 0.88 | 0.185 0.219 0.469 | 0.59 | Se12 | 1.97 |
| O16 | 0.88 | 0.889 0.062 0.781 | 0.61 | Se7 | 2.05 |
| O11 | 0.88 | 0.222 0.703 0.734 | 0.61 | Se8 | 1.99 |
| O14 | 0.88 | 0.241 0.266 0.031 | 0.58 | Se9 | 1.95 |
| O28 | 0.88 | 0.241 0.781 0.391 | 0.59 | Se11 | 1.95 |
| O30 | 0.88 | 0.259 0.281 0.719 | 0.60 | Se10 | 2.03 |
| O23 | 0.88 | 0.537 0.375 0.422 | 0.62 | Se12 | 2.01 |
| O9 | 0.88 | 0.222 0.969 0.984 | 0.62 | Se9 | 1.99 |
| O15 | 0.88 | 0.870 0.594 0.812 | 0.58 | Se8 | 1.99 |
| O26 | 0.88 | 0.611 0.938 0.703 | 0.56 | Se1 | 1.97 |
| O20 | 0.88 | 0.037 0.391 0.922 | 0.63 | Se7 | 1.98 |
| O22 | 0.88 | 0.130 0.406 0.172 | 0.62 | Se5 | 2.02 |
| O25 | 0.88 | 0.093 0.406 0.609 | 0.60 | Se8 | 1.99 |
| O7 | 0.88 | 0.722 0.250 0.547 | 0.62 | Se2 | 2.03 |
| O36 | 0.88 | 0.056 0.016 0.578 | 0.57 | Se11 | 1.93 |
| O13 | 0.88 | 0.722 0.734 0.953 | 0.60 | Se4 | 1.96 |
| O12 | 0.88 | 0.370 0.578 0.297 | 0.60 | Se3 | 1.95 |
| O4 | 0.88 | 0.593 0.453 0.078 | 0.60 | Se3 | 1.98 |
| O10 | 0.88 | 0.778 0.734 0.469 | 0.62 | Se1 | 1.94 |
| O29 | 0.88 | 0.593 0.359 0.656 | 0.59 | Se10 | 1.94 |
| O24 | 0.88 | 0.685 0.234 0.891 | 0.60 | Se7 | 2.01 |
| O33 | 0.88 | 0.870 0.297 0.312 | 0.60 | Se5 | 2.00 |
| O31 | 0.88 | 0.407 0.594 0.859 | 0.57 | Se10 | 1.98 |
| O21 | 0.88 | 0.556 0.656 0.656 | 0.62 | Se1 | 1.95 |
| O6 | 0.87 | 0.704 0.938 0.453 | 0.64 | Se2 | 2.09 |

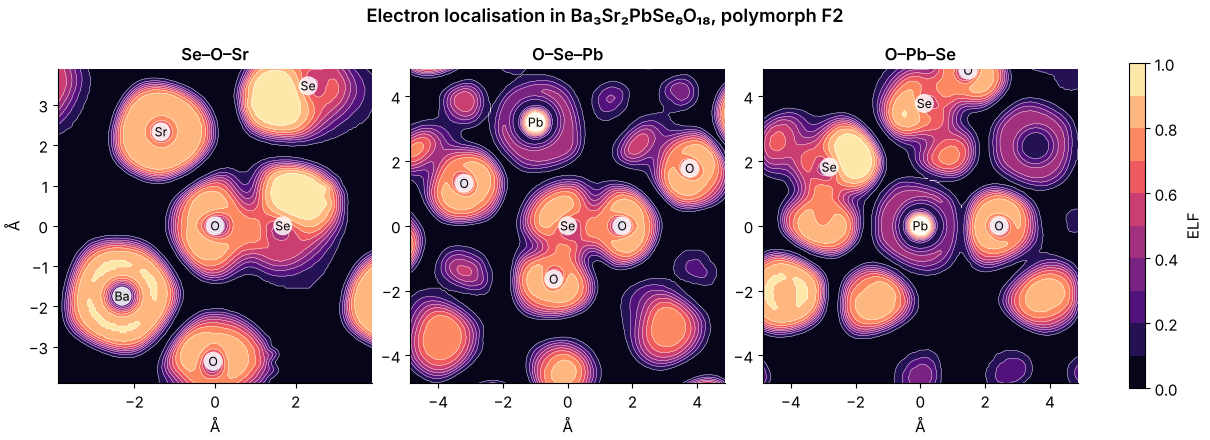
Ordering F2-99 (P1). The electron localisation function of the valence electrons in planes through Se–O–Sr, O–Se–Pb and O–Pb–Se. Atoms within 0.35 Å of a plane are labelled, and values inside their cores mean nothing. Any specks or ragged edges where the density is low are numerical noise.

VASP averages an electron's electrostatic energy in the smooth density over a small sphere round each nucleus. Between atoms of one element, a lower energy tends to bind the core electrons more tightly. It isn't a core level, which also feels exchange and correlation, and the true shape of the atom's own shells inside its sphere. So calculated core levels can split by more or less. These are VASP's values in eV, with the atoms in order of atomic number.

```
 average (electrostatic) potential at core
       1-120.1984       2-119.9795       3-120.3388       4-120.2739       5-119.9429
       6-119.9779       7-120.0470       8-120.1545       9-119.8929      10-119.8525
      11-120.0179      12-120.2336      13-120.0041      14-119.9851      15-120.1142
      16-120.1756      17-120.2554      18-119.9844      19-120.0900      20-120.0541
      21-119.8276      22-120.0378      23-120.0651      24-120.2261      25-120.1421
      26-119.8351      27-120.0727      28-119.8693      29-120.0520      30-119.9719
      31-120.0150      32-119.9310      33-119.9573      34-120.1286      35-120.0011
      36-119.9430      37 -60.9637      38 -61.0733      39 -61.3284      40 -61.1830
      41 -61.1224      42 -61.2099      43 -61.2708      44 -61.2527      45 -61.0775
      46 -61.1442      47 -61.0214      48 -61.2571      49 -60.5652      50 -60.4758
      51 -60.6408      52 -60.4203      53 -87.1993      54 -87.1677      55 -87.3447
      56 -87.3528      57 -87.3077      58 -87.2748      59 -57.1459      60 -56.9917
```

| Site | Energy at the core (eV) | Below the element's mean (eV) | Madelung potential of the Bader charges (V) | Of the nominal charges (V) |
| --- | --- | --- | --- | --- |
| Ba1 | -87.199 | -0.08 | -15.64 | -21.75 |
| Ba2 | -87.168 | -0.11 | -16.46 | -23.32 |
| Ba3 | -87.345 | +0.07 | -15.00 | -20.25 |
| Ba4 | -87.353 | +0.08 | -14.39 | -19.08 |
| Ba5 | -87.308 | +0.03 | -14.55 | -19.32 |
| Ba6 | -87.275 | 0.00 | -14.78 | -19.94 |
| Sr1 | -60.565 | +0.04 | -15.31 | -19.95 |
| Sr2 | -60.476 | -0.05 | -15.52 | -20.15 |
| Sr3 | -60.641 | +0.12 | -15.98 | -21.56 |
| Sr4 | -60.420 | -0.11 | -15.36 | -20.19 |
| Pb1 | -57.146 | +0.08 | -13.10 | -17.96 |
| Pb2 | -56.992 | -0.08 | -14.55 | -20.71 |
| Se1 | -60.964 | -0.20 | -22.85 | -43.23 |
| Se2 | -61.073 | -0.09 | -20.96 | -39.37 |
| Se3 | -61.328 | +0.17 | -21.23 | -40.61 |
| Se4 | -61.183 | +0.02 | -21.53 | -41.18 |
| Se5 | -61.122 | -0.04 | -21.29 | -40.72 |
| Se6 | -61.210 | +0.05 | -21.55 | -41.11 |
| Se7 | -61.271 | +0.11 | -21.74 | -41.52 |
| Se8 | -61.253 | +0.09 | -21.81 | -42.01 |
| Se9 | -61.078 | -0.08 | -22.89 | -43.60 |
| Se10 | -61.144 | -0.01 | -21.25 | -40.59 |
| Se11 | -61.021 | -0.14 | -20.85 | -40.29 |
| Se12 | -61.257 | +0.10 | -19.34 | -36.73 |
| O1 | -120.198 | +0.15 | +13.52 | +25.28 |
| O2 | -119.980 | -0.07 | +12.40 | +21.53 |
| O3 | -120.339 | +0.29 | +12.20 | +22.17 |
| O4 | -120.274 | +0.23 | +12.61 | +22.31 |
| O5 | -119.943 | -0.10 | +13.53 | +23.94 |
| O6 | -119.978 | -0.07 | +14.51 | +27.64 |
| O7 | -120.047 | 0.00 | +13.53 | +23.21 |
| O8 | -120.154 | +0.11 | +14.04 | +25.84 |
| O9 | -119.893 | -0.15 | +12.84 | +22.97 |
| O10 | -119.853 | -0.19 | +12.50 | +21.04 |
| O11 | -120.018 | -0.03 | +12.37 | +21.63 |
| O12 | -120.234 | +0.19 | +12.74 | +22.74 |
| O13 | -120.004 | -0.04 | +11.94 | +20.82 |
| O14 | -119.985 | -0.06 | +12.39 | +21.61 |
| O15 | -120.114 | +0.07 | +12.55 | +21.25 |
| O16 | -120.176 | +0.13 | +12.69 | +21.25 |
| O17 | -120.255 | +0.21 | +12.34 | +21.70 |
| O18 | -119.984 | -0.06 | +13.97 | +25.47 |
| O19 | -120.090 | +0.04 | +13.45 | +24.24 |
| O20 | -120.054 | +0.01 | +14.13 | +25.40 |
| O21 | -119.828 | -0.22 | +13.08 | +23.00 |
| O22 | -120.038 | -0.01 | +12.98 | +22.47 |
| O23 | -120.065 | +0.02 | +14.22 | +26.92 |
| O24 | -120.226 | +0.18 | +12.23 | +21.29 |
| O25 | -120.142 | +0.10 | +13.09 | +22.22 |
| O26 | -119.835 | -0.21 | +11.45 | +18.70 |
| O27 | -120.073 | +0.03 | +13.95 | +25.01 |
| O28 | -119.869 | -0.18 | +12.06 | +21.64 |
| O29 | -120.052 | +0.01 | +13.00 | +22.67 |
| O30 | -119.972 | -0.07 | +14.33 | +26.67 |
| O31 | -120.015 | -0.03 | +12.41 | +21.52 |
| O32 | -119.931 | -0.11 | +12.89 | +24.37 |
| O33 | -119.957 | -0.09 | +13.97 | +26.34 |
| O34 | -120.129 | +0.08 | +11.10 | +18.74 |
| O35 | -120.001 | -0.04 | +13.55 | +25.36 |
| O36 | -119.943 | -0.10 | +12.68 | +21.87 |

The Madelung potentials are Ewald sums over point charges at the other nuclei. A higher one binds electrons more tightly, but it leaves out the atom's own charge and the shapes of its neighbours, so it need not follow small shifts. Their energy, E = ½ Σ qV, is -11.19 eV per atom with the Bader charges and -34.28 with the nominal ones.

### Means over the orderings

The weights are scaled to add to one: 0.653 and 0.347. The spread is the weighted standard deviation.

| Element | Bader charge (e) | Spread between orderings (e) | Volume (Å³) |
| --- | --- | --- | --- |
| Ba | +1.660 | 0.000 | 23.56 |
| Sr | +1.682 | 0.000 | 17.27 |
| Pb | +1.468 | 0.004 | 22.10 |
| Se | +1.917 | 0.000 | 14.43 |
| O | -1.184 | 0.000 | 15.36 |

| Pair | Distance (Å) | Least density (e/Å³) | Orderings that have it |
| --- | --- | --- | --- |
| Se–O | 1.705 | 1.427 | F2-1 (P1) and F2-99 (P1) |
| Pb–O | 2.659 | 0.225 | F2-1 (P1) and F2-99 (P1) |
| Sr–O | 2.681 | 0.165 | F2-1 (P1) and F2-99 (P1) |
| Ba–O | 2.846 | 0.158 | F2-1 (P1) and F2-99 (P1) |
| Ba–Se | 3.628 | 0.066 | F2-1 (P1) and F2-99 (P1) |
| Sr–Se | 3.581 | 0.051 | F2-1 (P1) and F2-99 (P1) |
| Pb–Se | 3.498 | 0.083 | F2-99 (P1) |

## Thermal expansion and heat capacity of polymorph F2

The phonons here are calculated in the learned interatomic potential that was used for the structure search.

A harmonic crystal doesn't expand. A real one does because its frequencies change with strain, so that straining it can lower the phonons' free energy at the cost of some elastic energy. Two routes are taken. The first expands to first order about the static structure, which gives every direction. The second finds the least of the free energy over several volumes, which also gives the bulk modulus against temperature, but it keeps the static shape of the cell at each volume. Neither includes the change of frequency that the phonons' own amplitudes bring.

Polymorph F2 is an ensemble of orderings. The values are for ordering F2-1 (P1, 60 atoms) and ordering F2-99 (P1, 60 atoms), which stand for 63% and 33% of its weight at 300 K, each for itself and for any uncalculated orderings that are assigned to it. Its values are their averages with those weights, scaled to add up to one, at every temperature, and a spread is their weighted standard deviation. Each is a periodic ordering, so disorder within a crystal isn't included.

### Ordering F2-1

The ordering (P1, 60 atoms) was taken from DFT and relaxed again in the learned potential, since phonons need a structure at rest in the forces that are used. Its volume went from 16.341 to 16.247 Å³ per atom, a change of −0.6%, and the furthest that an atom moved within the cell was 0.037 Å. The conventional cell is then a = 8.895, b = 10.605 and c = 10.747 Å, with α = 104.3°, β = 93.5° and γ = 95.2°.

The force constants come from moving each of the 60 atoms of the primitive cell by ±0.02 Å along three axes, in a supercell of 420 atoms whose shortest repeat is 19.2 Å. On a mesh of 8×6×6 wave vectors, which avoids Γ, the frequencies reach 25.81 THz and average 9.57 THz. The lowest is 0.08 THz, so none is imaginary.

The mesh's modes are spread as follows, per atom of the crystal. Each mode is divided among the elements by their shares of its kinetic energy.

| Frequency (THz) | All | O | Se | Sr | Ba | Pb |
| --- | --- | --- | --- | --- | --- | --- |
| 0.00 to 0.86 | 0.0171 | 0.0030 | 0.0042 | 0.0017 | 0.0035 | 0.0047 |
| 0.86 to 1.72 | 0.1324 | 0.0243 | 0.0253 | 0.0131 | 0.0239 | 0.0459 |
| 1.72 to 2.58 | 0.2718 | 0.0537 | 0.0665 | 0.0345 | 0.0875 | 0.0295 |
| 2.58 to 3.44 | 0.3253 | 0.0789 | 0.1081 | 0.0438 | 0.0853 | 0.0092 |
| 3.44 to 4.30 | 0.3278 | 0.0999 | 0.1174 | 0.0430 | 0.0628 | 0.0047 |
| 4.30 to 5.16 | 0.2442 | 0.1072 | 0.0706 | 0.0397 | 0.0240 | 0.0027 |
| 5.16 to 6.02 | 0.2171 | 0.1733 | 0.0212 | 0.0139 | 0.0076 | 0.0010 |
| 6.02 to 6.88 | 0.1749 | 0.1544 | 0.0098 | 0.0062 | 0.0034 | 0.0011 |
| 6.88 to 7.74 | 0.0727 | 0.0647 | 0.0042 | 0.0022 | 0.0010 | 0.0005 |
| 7.74 to 8.61 | 0.0167 | 0.0140 | 0.0019 | 0.0005 | 0.0001 | 0.0001 |
| 10.33 to 11.19 | 0.0693 | 0.0624 | 0.0067 | 0.0001 | 0.0001 | 0.0001 |
| 11.19 to 12.05 | 0.2215 | 0.2010 | 0.0198 | 0.0004 | 0.0003 | 0.0001 |
| 12.05 to 12.91 | 0.1089 | 0.1000 | 0.0085 | 0.0002 | 0.0002 | 0.0001 |
| 12.91 to 13.77 | 0.0786 | 0.0616 | 0.0168 | 0.0001 | 0.0001 | 0.0000 |
| 13.77 to 14.63 | 0.1050 | 0.0848 | 0.0197 | 0.0002 | 0.0002 | 0.0001 |
| 14.63 to 15.49 | 0.0167 | 0.0141 | 0.0025 | 0.0000 | 0.0000 | 0.0001 |
| 20.65 to 21.51 | 0.0330 | 0.0267 | 0.0062 | 0.0000 | 0.0000 | 0.0000 |
| 21.51 to 22.37 | 0.0808 | 0.0655 | 0.0152 | 0.0000 | 0.0000 | 0.0000 |
| 22.37 to 23.23 | 0.1691 | 0.1376 | 0.0314 | 0.0000 | 0.0000 | 0.0000 |
| 23.23 to 24.09 | 0.1043 | 0.0864 | 0.0178 | 0.0000 | 0.0000 | 0.0000 |
| 24.09 to 24.95 | 0.1862 | 0.1633 | 0.0228 | 0.0000 | 0.0000 | 0.0000 |
| 24.95 to 25.82 | 0.0266 | 0.0230 | 0.0036 | 0.0000 | 0.0000 | 0.0000 |

#### Heat capacity and entropy

With x = hν/kT, a mode adds k·x²eˣ/(eˣ − 1)² to the heat capacity, k[x/(eˣ − 1) − ln(1 − e⁻ˣ)] to the entropy, and hν/2 + kT ln(1 − e⁻ˣ) to the free energy. These are averaged over the mesh, and given per atom. The mean square frequency is 152.75 THz², which corresponds to a Debye temperature of (h/k)·√(5⟨ν²⟩/3) = 766 K.

| T (K) | Free energy (meV) | Energy (meV) | Entropy (k) | Cv (k) | Cv (J/(g K)) |
| --- | --- | --- | --- | --- | --- |
| 0 | 59.37 | 59.37 | 0.0000 | 0.0000 | 0.0000 |
| 30 | 59.27 | 59.62 | 0.1362 | 0.3155 | 0.0506 |
| 40 | 59.10 | 59.98 | 0.2548 | 0.5190 | 0.0832 |
| 50 | 58.83 | 60.51 | 0.3917 | 0.7128 | 0.1142 |
| 75 | 57.59 | 62.49 | 0.7589 | 1.1017 | 0.1766 |
| 100 | 55.56 | 65.18 | 1.1158 | 1.3779 | 0.2209 |
| 125 | 52.80 | 68.38 | 1.4467 | 1.5875 | 0.2544 |
| 150 | 49.35 | 71.99 | 1.7515 | 1.7566 | 0.2815 |
| 200 | 40.60 | 80.16 | 2.2950 | 2.0212 | 0.3240 |
| 250 | 29.67 | 89.32 | 2.7685 | 2.2212 | 0.3560 |
| 300 | 16.82 | 99.23 | 3.1877 | 2.3745 | 0.3806 |
| 350 | 2.27 | 109.73 | 3.5629 | 2.4920 | 0.3994 |
| 400 | −13.83 | 120.67 | 3.9018 | 2.5824 | 0.4139 |
| 450 | −31.31 | 131.95 | 4.2102 | 2.6524 | 0.4251 |
| 500 | −50.07 | 143.50 | 4.4926 | 2.7073 | 0.4339 |
| 600 | −91.00 | 167.19 | 4.9937 | 2.7856 | 0.4465 |
| 700 | −135.94 | 191.44 | 5.4272 | 2.8371 | 0.4547 |
| 800 | −184.39 | 216.05 | 5.8085 | 2.8725 | 0.4604 |
| 900 | −235.93 | 240.91 | 6.1484 | 2.8977 | 0.4644 |
| 1000 | −290.25 | 265.97 | 6.4547 | 2.9161 | 0.4674 |

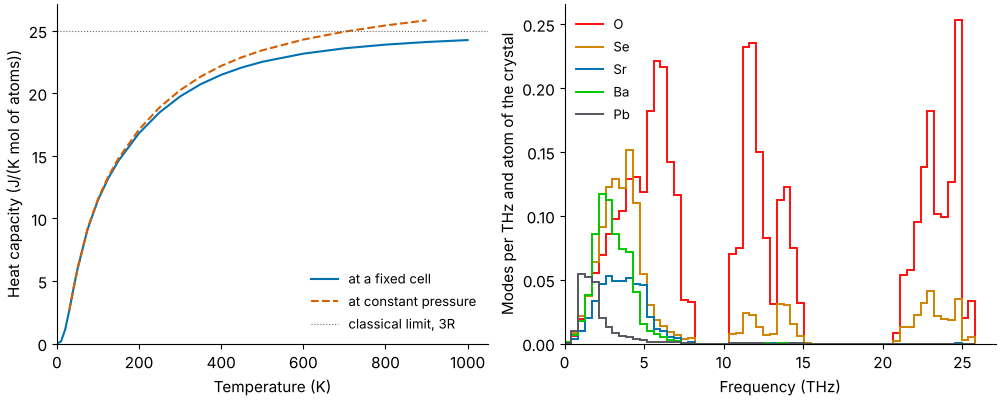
The lattice's heat capacity in ordering F2-1 (left), and the density of the phonons from which it comes, divided among the elements by their shares of each mode's kinetic energy (right). The curve at constant pressure ends before the strain from warming passes 1.7% in the mean or 3% in one direction.

#### Stiffness

The cell was strained by ±0.6% in each of the six Voigt directions, with shears as engineering strains, and its atoms were relaxed each time. x, y and z are the Cartesian axes in which the conventional cell's unit vectors are a = (1.000, 0.000, 0.000), b = (−0.090, 0.996, 0.000), c = (−0.061, −0.253, 0.966). Stresses are in GPa, and positive in tension.

| Strain | xx | yy | zz | yz | xz | xy | Energy (meV/atom) | Largest shift (Å) |
| --- | --- | --- | --- | --- | --- | --- | --- | --- |
| +xx | 0.520 | 0.211 | 0.242 | 0.017 | −0.021 | 0.063 | 0.159 | 0.022 |
| −xx | −0.543 | −0.218 | −0.258 | −0.016 | 0.018 | −0.072 | 0.164 | 0.020 |
| +yy | 0.208 | 0.662 | 0.224 | 0.042 | −0.035 | 0.016 | 0.205 | 0.019 |
| −yy | −0.220 | −0.705 | −0.234 | −0.043 | 0.039 | −0.011 | 0.213 | 0.017 |
| +zz | 0.241 | 0.224 | 0.394 | 0.017 | −0.037 | 0.003 | 0.122 | 0.027 |
| −zz | −0.259 | −0.234 | −0.428 | −0.017 | 0.038 | −0.008 | 0.130 | 0.027 |
| +yz | 0.015 | 0.043 | 0.014 | 0.163 | 0.029 | −0.015 | 0.050 | 0.014 |
| −yz | −0.018 | −0.044 | −0.018 | −0.162 | −0.029 | 0.013 | 0.050 | 0.016 |
| +xz | −0.022 | −0.039 | −0.041 | 0.030 | 0.224 | 0.029 | 0.068 | 0.018 |
| −xz | 0.016 | 0.034 | 0.035 | −0.030 | −0.223 | −0.030 | 0.068 | 0.017 |
| +xy | 0.065 | 0.010 | 0.005 | −0.014 | 0.029 | 0.155 | 0.047 | 0.027 |
| −xy | −0.071 | −0.015 | −0.010 | 0.013 | −0.031 | −0.152 | 0.047 | 0.030 |

Each column of the stiffness is the difference between two such stresses over 0.012. So C₁₁ = (0.520 − (−0.543))/0.012 = 88.5 GPa. Making the matrix symmetric and giving it the relaxed structure's symmetry changes no entry by more than 0.2 GPa.

| C (GPa) | xx | yy | zz | yz | xz | xy |
| --- | --- | --- | --- | --- | --- | --- |
| xx | 88.5 | 35.8 | 41.7 | 2.8 | −3.2 | 11.3 |
| yy | 35.8 | 114.0 | 38.2 | 7.1 | −6.1 | 2.1 |
| zz | 41.7 | 38.2 | 68.5 | 2.8 | −6.3 | 1.1 |
| yz | 2.8 | 7.1 | 2.8 | 27.1 | 4.9 | −2.3 |
| xz | −3.2 | −6.1 | −6.3 | 4.9 | 37.3 | 4.9 |
| xy | 11.3 | 2.1 | 1.1 | −2.3 | 4.9 | 25.6 |

Its least eigenvalue is 18.9 GPa, so it resists every strain. Its inverse is the compliance S, and one over the sum of S's upper left nine entries is the static bulk modulus under even pressure, 51.3 GPa.

#### Grüneisen parameters

The force constants were calculated again in each of the twelve strained cells. A mode with eigenvector e and angular frequency ω then has γᵢ = −⟨e|∂D/∂εᵢ|e⟩/(2ω²) = −∂ln ω/∂εᵢ, where D is the dynamical matrix, and its volume parameter is the mean of γ along x, y and z. The optical modes at Γ are these. Modes within 0.005 THz share their mean. No separate long-range electric term is added to the phonons, so the splitting of longitudinal from transverse optical modes is missing at Γ and rough near it.

| Mode | THz | Mostly | γ xx | γ yy | γ zz | γ volume |
| --- | --- | --- | --- | --- | --- | --- |
| 4 | 1.06 | Pb 73% | 2.23 | 10.20 | 7.02 | 6.48 |
| 5 | 1.20 | Pb 71% | 6.11 | 6.79 | 3.87 | 5.59 |
| 6 | 1.53 | O 30% | 4.58 | 2.57 | 0.50 | 2.55 |
| 7 | 1.57 | Pb 47% | 2.70 | 2.32 | 5.29 | 3.44 |
| 8 | 1.68 | Pb 47% | 1.48 | 0.61 | 2.59 | 1.56 |
| 9 | 1.80 | O 27% | 1.00 | 1.13 | 5.97 | 2.70 |
| 10 | 1.81 | Ba 30% | 0.63 | 1.21 | 3.02 | 1.62 |
| 11 | 1.85 | Pb 34% | 0.71 | 1.94 | 2.35 | 1.67 |
| 12 | 1.91 | Ba 34% | 0.40 | 1.76 | 1.12 | 1.09 |
| 13 | 1.94 | Ba 30% | 1.95 | 1.12 | 2.34 | 1.80 |
| 14 | 2.05 | Ba 37% | 0.46 | 1.50 | 0.95 | 0.97 |
| 15 | 2.11 | Ba 32% | 1.48 | 0.66 | 1.73 | 1.29 |
| 16 | 2.16 | Ba 44% | 1.38 | 1.02 | 1.59 | 1.33 |
| 17 | 2.19 | Ba 45% | 2.01 | 1.16 | 1.18 | 1.45 |
| 18 | 2.23 | Ba 29% | 2.33 | 1.75 | 2.46 | 2.18 |
| 19 | 2.28 | Ba 50% | 1.02 | 1.27 | 1.62 | 1.30 |
| 20 | 2.30 | Ba 37% | 1.24 | 1.05 | 1.56 | 1.28 |
| 21 | 2.34 | Se 28% | 1.16 | 0.89 | 2.04 | 1.36 |
| 22 | 2.43 | Se 32% | 1.39 | 1.15 | 1.11 | 1.22 |
| 23 | 2.47 | Ba 36% | 2.24 | 1.09 | 1.40 | 1.57 |
| 24 | 2.55 | Se 37% | 2.04 | 1.46 | 3.69 | 2.40 |
| 25 | 2.59 | Ba 34% | 0.91 | 2.35 | 1.25 | 1.50 |
| 26 | 2.63 | Se 33% | 1.42 | 1.38 | 1.16 | 1.32 |
| 27 | 2.67 | Ba 37% | 1.72 | 1.47 | 1.98 | 1.72 |
| 28 | 2.69 | Ba 32% | 1.25 | 1.48 | 1.32 | 1.35 |
| 29 | 2.72 | Ba 30% | 2.02 | 1.18 | 2.55 | 1.92 |
| 30 | 2.74 | Ba 39% | 1.22 | 1.66 | 1.96 | 1.62 |
| 31 | 2.77 | Ba 43% | 1.80 | 1.56 | 1.70 | 1.69 |
| 32 | 2.83 | Ba 46% | 1.57 | 1.65 | 1.44 | 1.55 |
| 33 | 2.90 | Ba 28% | 1.25 | 1.55 | 1.93 | 1.58 |
| 34 | 2.90 | Se 30% | 1.17 | 1.39 | 2.35 | 1.64 |
| 35 | 2.95 | Se 47% | 2.21 | 1.03 | 2.48 | 1.91 |
| 36 | 3.04 | Se 34% | 1.27 | 1.73 | 1.81 | 1.60 |
| 37 | 3.05 | Se 37% | 1.36 | 1.62 | 2.16 | 1.71 |
| 38 | 3.11 | Se 35% | 1.91 | 2.56 | 1.07 | 1.85 |
| 39 | 3.16 | Se 31% | 1.62 | 1.80 | 2.31 | 1.91 |
| 40 | 3.21 | Se 43% | 1.42 | 2.23 | 1.87 | 1.84 |
| 41 | 3.26 | Se 40% | 1.65 | 2.46 | 2.33 | 2.15 |
| 42 | 3.31 | Se 36% | 1.68 | 1.74 | 2.68 | 2.03 |
| 43 | 3.35 | Se 30% | 1.26 | 1.94 | 1.25 | 1.48 |
| 44 | 3.40 | O 35% | 3.21 | 1.32 | 2.60 | 2.38 |
| 45 | 3.44 | Se 29% | 2.14 | 1.76 | 1.88 | 1.93 |
| 46 | 3.48 | Se 38% | 1.61 | 1.74 | 2.60 | 1.99 |
| 47 | 3.53 | O 30% | 2.62 | 1.86 | 2.12 | 2.20 |
| 48 | 3.56 | Se 39% | 1.93 | 2.22 | 1.97 | 2.04 |
| 49 | 3.63 | Se 37% | 1.62 | 2.80 | 1.91 | 2.11 |
| 50 | 3.69 | O 28% | 2.16 | 2.42 | 1.93 | 2.17 |
| 51 | 3.72 | Ba 34% | 1.90 | 2.19 | 1.89 | 2.00 |
| 52 | 3.75 | Se 44% | 1.78 | 2.19 | 1.41 | 1.80 |
| 53 | 3.78 | O 44% | 2.74 | 2.34 | 1.58 | 2.22 |
| 54 | 3.81 | Se 36% | 1.83 | 2.10 | 2.39 | 2.11 |
| 55 | 3.88 | Ba 31% | 2.18 | 1.81 | 1.77 | 1.92 |
| 56 | 3.93 | Se 41% | 2.30 | 2.10 | 2.04 | 2.15 |
| 57 | 3.96 | Se 40% | 1.95 | 2.25 | 2.02 | 2.07 |
| 58 | 4.04 | Se 35% | 1.55 | 1.90 | 2.14 | 1.86 |
| 59 | 4.08 | Se 36% | 1.60 | 2.19 | 1.83 | 1.87 |
| 60 | 4.11 | Se 46% | 1.53 | 2.19 | 2.11 | 1.95 |
| 61 | 4.12 | Se 41% | 1.59 | 1.77 | 1.51 | 1.62 |
| 62 | 4.13 | Se 45% | 2.02 | 2.11 | 1.63 | 1.92 |
| 63 | 4.18 | Se 40% | 1.92 | 1.69 | 1.92 | 1.85 |
| 64 | 4.23 | Se 39% | 1.79 | 2.27 | 1.75 | 1.94 |
| 65 | 4.24 | Se 35% | 1.79 | 2.27 | 1.75 | 1.94 |
| 66 | 4.30 | O 40% | 1.92 | 1.83 | 1.76 | 1.84 |
| 67 | 4.33 | Se 42% | 1.82 | 1.58 | 1.71 | 1.70 |
| 68 | 4.43 | O 39% | 2.18 | 1.76 | 1.56 | 1.84 |
| 69 | 4.49 | O 38% | 2.87 | 1.49 | 1.80 | 2.05 |
| 70 | 4.51 | O 46% | 1.39 | 2.35 | 1.12 | 1.62 |
| 71 | 4.60 | O 40% | 1.81 | 1.47 | 1.97 | 1.75 |
| 72 | 4.62 | O 45% | 1.20 | 2.05 | 1.38 | 1.54 |
| 73 | 4.68 | O 44% | 1.73 | 2.10 | 1.28 | 1.70 |
| 74 | 4.78 | O 36% | 1.29 | 1.93 | 1.98 | 1.73 |
| 75 | 4.84 | O 35% | 1.80 | 2.32 | 1.32 | 1.81 |
| 76 | 4.86 | O 54% | 1.40 | 2.24 | 1.41 | 1.68 |
| 77 | 4.93 | O 52% | 1.88 | 2.27 | 1.66 | 1.94 |
| 78 | 4.96 | O 72% | 1.60 | 1.93 | 1.38 | 1.64 |
| 79 | 5.08 | O 43% | 1.24 | 2.63 | 1.52 | 1.80 |
| 80 | 5.18 | O 64% | 1.61 | 2.07 | 1.55 | 1.74 |
| 81 | 5.21 | O 80% | 1.70 | 2.39 | 1.60 | 1.90 |
| 82 | 5.24 | O 68% | 1.75 | 2.24 | 2.47 | 2.15 |
| 83 | 5.35 | O 82% | 1.20 | 1.97 | 1.49 | 1.55 |
| 84 | 5.44 | O 70% | 1.57 | 2.20 | 1.97 | 1.92 |
| 85 | 5.50 | O 76% | 1.51 | 2.73 | 2.05 | 2.10 |
| 86 | 5.53 | O 85% | 2.05 | 2.50 | 1.97 | 2.17 |
| 87 | 5.63 | O 84% | 1.95 | 1.93 | 1.78 | 1.89 |
| 88 | 5.66 | O 86% | 2.14 | 2.06 | 2.10 | 2.10 |
| 89 | 5.79 | O 89% | 2.12 | 1.63 | 1.91 | 1.88 |
| 90 | 5.86 | O 88% | 2.43 | 1.69 | 1.47 | 1.86 |
| 91 | 5.93 | O 89% | 1.68 | 1.76 | 1.82 | 1.75 |
| 92 | 5.99 | O 90% | 1.88 | 1.70 | 1.50 | 1.70 |
| 93 | 6.06 | O 85% | 1.76 | 1.36 | 1.64 | 1.58 |
| 94 | 6.12 | O 86% | 1.93 | 2.44 | 1.29 | 1.89 |
| 95 | 6.16 | O 90% | 1.74 | 1.57 | 1.65 | 1.65 |
| 96 | 6.24 | O 86% | 1.64 | 1.68 | 1.69 | 1.67 |
| 97 | 6.32 | O 87% | 1.46 | 1.49 | 1.59 | 1.51 |
| 98 | 6.35 | O 93% | 1.60 | 2.02 | 1.82 | 1.81 |
| 99 | 6.41 | O 91% | 1.95 | 2.42 | 1.13 | 1.83 |
| 100 | 6.52 | O 92% | 1.24 | 1.64 | 1.50 | 1.46 |
| 101 | 6.64 | O 89% | 1.51 | 1.59 | 1.66 | 1.59 |
| 102 | 6.79 | O 84% | 1.38 | 0.77 | 1.34 | 1.16 |
| 103 | 6.90 | O 89% | 1.60 | 1.50 | 1.46 | 1.52 |
| 104 | 6.93 | O 89% | 1.14 | 1.12 | 1.37 | 1.21 |
| 105 | 7.05 | O 89% | 1.42 | 1.47 | 1.38 | 1.42 |
| 106 | 7.11 | O 93% | 1.06 | 1.78 | 1.66 | 1.50 |
| 107 | 7.60 | O 89% | 1.68 | 0.62 | 1.62 | 1.31 |
| 108 | 7.95 | O 84% | 1.05 | 0.78 | 1.13 | 0.99 |
| 109 | 10.49 | O 91% | 0.45 | 0.07 | 0.51 | 0.34 |
| 110 | 10.59 | O 89% | 0.64 | 0.65 | 0.58 | 0.62 |
| 111 | 10.95 | O 89% | 0.45 | 0.69 | 0.26 | 0.47 |
| 112 | 11.11 | O 90% | 0.44 | 0.85 | 0.42 | 0.57 |
| 113 | 11.15 | O 89% | 0.48 | 0.61 | 0.47 | 0.52 |
| 114 | 11.32 | O 91% | 0.57 | 0.69 | 0.43 | 0.57 |
| 115 | 11.38 | O 90% | 0.56 | 0.58 | 0.54 | 0.56 |
| 116 | 11.42 | O 91% | 0.61 | 0.60 | 0.50 | 0.57 |
| 117 | 11.47 | O 90% | 0.49 | 0.54 | 0.38 | 0.47 |
| 118 | 11.55 | O 91% | 0.49 | 0.50 | 0.36 | 0.45 |
| 119 | 11.61 | O 90% | 0.50 | 0.61 | 0.44 | 0.52 |
| 120 | 11.69 | O 92% | 0.53 | 0.57 | 0.50 | 0.53 |
| 121 | 11.70 | O 91% | 0.49 | 0.51 | 0.27 | 0.42 |
| 122 | 11.73 | O 91% | 0.60 | 0.69 | 0.57 | 0.62 |
| 123 | 11.80 | O 91% | 0.51 | 0.61 | 0.59 | 0.57 |
| 124 | 11.93 | O 92% | 0.52 | 0.66 | 0.62 | 0.60 |
| 125 | 11.94 | O 91% | 0.51 | 0.62 | 0.46 | 0.53 |
| 126 | 12.04 | O 91% | 0.63 | 0.58 | 0.50 | 0.57 |
| 127 | 12.10 | O 92% | 0.57 | 0.69 | 0.51 | 0.59 |
| 128 | 12.17 | O 91% | 0.40 | 0.59 | 0.18 | 0.39 |
| 129 | 12.28 | O 91% | 0.58 | 0.61 | 0.53 | 0.57 |
| 130 | 12.39 | O 91% | 0.52 | 0.59 | 0.48 | 0.53 |
| 131 | 12.55 | O 93% | 0.60 | 0.67 | 0.46 | 0.58 |
| 132 | 12.84 | O 91% | 0.39 | 0.72 | 0.57 | 0.56 |
| 133 | 13.23 | O 80% | 0.36 | 0.46 | 0.29 | 0.37 |
| 134 | 13.36 | O 76% | 0.34 | 0.38 | 0.34 | 0.35 |
| 135 | 13.59 | O 78% | 0.46 | 0.36 | 0.22 | 0.35 |
| 136 | 13.73 | O 78% | 0.47 | 0.45 | 0.18 | 0.36 |
| 137 | 13.75 | O 78% | 0.42 | 0.38 | 0.26 | 0.35 |
| 138 | 13.80 | O 79% | 0.36 | 0.43 | 0.23 | 0.34 |
| 139 | 13.92 | O 80% | 0.37 | 0.39 | 0.35 | 0.37 |
| 140 | 13.99 | O 81% | 0.39 | 0.46 | 0.28 | 0.38 |
| 141 | 14.10 | O 81% | 0.40 | 0.47 | 0.31 | 0.39 |
| 142 | 14.25 | O 82% | 0.46 | 0.40 | 0.51 | 0.46 |
| 143 | 14.45 | O 82% | 0.54 | 0.44 | 0.46 | 0.48 |
| 144 | 14.76 | O 84% | 0.37 | 0.42 | 0.37 | 0.39 |
| 145 | 21.01 | O 81% | 0.59 | 0.37 | 0.46 | 0.47 |
| 146 | 21.45 | O 81% | 0.32 | 0.46 | 0.45 | 0.41 |
| 147 | 21.66 | O 82% | 0.51 | 0.35 | 0.41 | 0.42 |
| 148 | 21.91 | O 81% | 0.28 | 0.38 | 0.40 | 0.35 |
| 149 | 22.14 | O 81% | 0.39 | 0.25 | 0.47 | 0.37 |
| 150 | 22.22 | O 81% | 0.38 | 0.29 | 0.33 | 0.33 |
| 151 | 22.32 | O 81% | 0.38 | 0.30 | 0.47 | 0.38 |
| 152 | 22.46 | O 81% | 0.33 | 0.30 | 0.14 | 0.25 |
| 153 | 22.55 | O 81% | 0.34 | 0.28 | 0.28 | 0.30 |
| 154 | 22.59 | O 82% | 0.20 | 0.33 | 0.15 | 0.23 |
| 155 | 22.71 | O 81% | 0.44 | 0.21 | 0.32 | 0.32 |
| 156 | 22.81 | O 81% | 0.24 | 0.29 | 0.23 | 0.25 |
| 157 | 22.83 | O 81% | 0.26 | 0.25 | 0.24 | 0.25 |
| 158 | 22.85 | O 82% | 0.34 | 0.29 | 0.26 | 0.30 |
| 159 | 22.99 | O 81% | 0.15 | 0.27 | 0.05 | 0.15 |
| 160 | 23.06 | O 81% | 0.37 | 0.21 | 0.32 | 0.30 |
| 161 | 23.20 | O 82% | 0.35 | 0.28 | 0.36 | 0.33 |
| 162 | 23.29 | O 82% | 0.37 | 0.24 | 0.27 | 0.29 |
| 163 | 23.34 | O 82% | 0.27 | 0.26 | 0.26 | 0.26 |
| 164 | 23.50 | O 82% | 0.25 | 0.33 | 0.26 | 0.28 |
| 165 | 23.67 | O 82% | 0.27 | 0.27 | 0.26 | 0.27 |
| 166 | 23.75 | O 83% | 0.32 | 0.24 | 0.28 | 0.28 |
| 167 | 23.79 | O 83% | 0.18 | 0.29 | 0.20 | 0.22 |
| 168 | 24.01 | O 84% | 0.26 | 0.42 | 0.34 | 0.34 |
| 169 | 24.25 | O 89% | 0.27 | 0.29 | 0.24 | 0.27 |
| 170 | 24.39 | O 87% | 0.32 | 0.25 | 0.29 | 0.29 |
| 171 | 24.48 | O 88% | 0.19 | 0.30 | 0.20 | 0.23 |
| 172 | 24.54 | O 89% | 0.21 | 0.33 | 0.23 | 0.26 |
| 173 | 24.57 | O 88% | 0.22 | 0.32 | 0.20 | 0.24 |
| 174 | 24.62 | O 88% | 0.19 | 0.36 | 0.26 | 0.27 |
| 175 | 24.69 | O 88% | 0.25 | 0.35 | 0.23 | 0.27 |
| 176 | 24.73 | O 88% | 0.23 | 0.35 | 0.25 | 0.28 |
| 177 | 24.81 | O 88% | 0.13 | 0.35 | 0.04 | 0.17 |
| 178 | 24.87 | O 88% | 0.12 | 0.36 | 0.08 | 0.19 |
| 179 | 24.88 | O 89% | 0.16 | 0.37 | 0.10 | 0.21 |
| 180 | 25.73 | O 86% | 0.45 | 0.08 | 0.34 | 0.29 |

Over the whole mesh, with the branches numbered by frequency at each wave vector:

| Branch | Range (THz) | Mean γ | Its standard deviation | Heat capacity at 300 K (k) | Mostly |
| --- | --- | --- | --- | --- | --- |
| 1 | 0.08 to 1.05 | 3.80 | 2.40 | 0.992 | Pb 35% |
| 2 | 0.26 to 1.18 | 3.63 | 1.30 | 0.998 | Pb 36% |
| 3 | 0.44 to 1.28 | 3.80 | 1.36 | 0.998 | Pb 44% |
| 4 | 1.04 to 1.41 | 3.38 | 0.97 | 0.997 | Pb 44% |
| 5 | 1.15 to 1.53 | 2.81 | 0.84 | 0.996 | Pb 34% |
| 6 | 1.29 to 1.57 | 2.86 | 0.59 | 0.996 | Pb 28% |
| 7 | 1.41 to 1.62 | 2.57 | 0.47 | 0.995 | Pb 27% |
| 8 | 1.47 to 1.72 | 2.49 | 0.48 | 0.994 | Pb 29% |
| 9 | 1.56 to 1.77 | 2.27 | 0.44 | 0.994 | Pb 28% |
| 10 | 1.66 to 1.84 | 2.12 | 0.40 | 0.993 | Pb 26% |
| 11 | 1.71 to 1.90 | 1.98 | 0.30 | 0.993 | Ba 26% |
| 12 | 1.79 to 1.98 | 1.90 | 0.31 | 0.992 | Ba 30% |
| 13 | 1.88 to 2.03 | 1.85 | 0.26 | 0.992 | Ba 29% |
| 14 | 1.95 to 2.10 | 1.69 | 0.29 | 0.991 | Ba 32% |
| 15 | 1.98 to 2.16 | 1.63 | 0.24 | 0.991 | Ba 35% |
| 16 | 2.01 to 2.24 | 1.64 | 0.27 | 0.991 | Ba 33% |
| 17 | 2.07 to 2.28 | 1.59 | 0.25 | 0.990 | Ba 35% |
| 18 | 2.12 to 2.32 | 1.61 | 0.24 | 0.990 | Ba 36% |
| 19 | 2.15 to 2.37 | 1.57 | 0.24 | 0.989 | Ba 37% |
| 20 | 2.19 to 2.39 | 1.62 | 0.26 | 0.989 | Ba 37% |
| 21 | 2.27 to 2.44 | 1.59 | 0.20 | 0.988 | Ba 35% |
| 22 | 2.30 to 2.48 | 1.58 | 0.18 | 0.988 | Ba 33% |
| 23 | 2.38 to 2.51 | 1.58 | 0.18 | 0.987 | Ba 33% |
| 24 | 2.45 to 2.56 | 1.63 | 0.22 | 0.987 | Ba 31% |
| 25 | 2.49 to 2.60 | 1.63 | 0.23 | 0.986 | Ba 30% |
| 26 | 2.53 to 2.65 | 1.62 | 0.18 | 0.986 | Se 29% |
| 27 | 2.59 to 2.68 | 1.59 | 0.17 | 0.985 | Ba 30% |
| 28 | 2.62 to 2.73 | 1.67 | 0.23 | 0.985 | Ba 30% |
| 29 | 2.67 to 2.76 | 1.65 | 0.21 | 0.984 | Se 31% |
| 30 | 2.71 to 2.81 | 1.65 | 0.16 | 0.984 | Se 31% |
| 31 | 2.73 to 2.88 | 1.61 | 0.17 | 0.983 | Se 32% |
| 32 | 2.78 to 2.92 | 1.60 | 0.16 | 0.983 | Se 33% |
| 33 | 2.83 to 2.94 | 1.61 | 0.15 | 0.982 | Se 34% |
| 34 | 2.86 to 3.00 | 1.64 | 0.16 | 0.982 | Se 33% |
| 35 | 2.90 to 3.03 | 1.67 | 0.16 | 0.981 | Se 34% |
| 36 | 2.97 to 3.08 | 1.67 | 0.15 | 0.981 | Se 34% |
| 37 | 3.00 to 3.11 | 1.69 | 0.17 | 0.980 | Se 34% |
| 38 | 3.06 to 3.17 | 1.71 | 0.16 | 0.980 | Se 34% |
| 39 | 3.11 to 3.22 | 1.76 | 0.17 | 0.979 | Se 35% |
| 40 | 3.16 to 3.25 | 1.74 | 0.21 | 0.978 | Se 36% |
| 41 | 3.20 to 3.29 | 1.80 | 0.20 | 0.978 | Se 36% |
| 42 | 3.24 to 3.33 | 1.84 | 0.18 | 0.977 | Se 35% |
| 43 | 3.28 to 3.38 | 1.79 | 0.18 | 0.977 | Se 35% |
| 44 | 3.32 to 3.45 | 1.85 | 0.16 | 0.976 | Se 35% |
| 45 | 3.37 to 3.48 | 1.89 | 0.18 | 0.975 | Se 34% |
| 46 | 3.41 to 3.54 | 1.86 | 0.16 | 0.975 | Se 34% |
| 47 | 3.46 to 3.57 | 1.88 | 0.19 | 0.974 | Se 35% |
| 48 | 3.50 to 3.62 | 1.96 | 0.16 | 0.973 | Se 34% |
| 49 | 3.52 to 3.67 | 2.03 | 0.15 | 0.973 | Se 33% |
| 50 | 3.60 to 3.70 | 1.99 | 0.14 | 0.972 | Se 34% |
| 51 | 3.66 to 3.75 | 1.98 | 0.13 | 0.971 | Se 34% |
| 52 | 3.70 to 3.79 | 2.02 | 0.14 | 0.971 | Se 35% |
| 53 | 3.76 to 3.84 | 1.98 | 0.12 | 0.970 | Se 35% |
| 54 | 3.81 to 3.89 | 2.02 | 0.17 | 0.969 | Se 36% |
| 55 | 3.85 to 3.94 | 2.00 | 0.14 | 0.968 | Se 37% |
| 56 | 3.90 to 3.98 | 1.99 | 0.13 | 0.968 | Se 37% |
| 57 | 3.95 to 4.02 | 1.96 | 0.12 | 0.967 | Se 37% |
| 58 | 3.98 to 4.05 | 1.87 | 0.10 | 0.966 | Se 38% |
| 59 | 4.01 to 4.10 | 1.89 | 0.12 | 0.966 | Se 39% |
| 60 | 4.06 to 4.13 | 1.86 | 0.10 | 0.965 | Se 39% |
| 61 | 4.10 to 4.17 | 1.87 | 0.10 | 0.964 | Se 38% |
| 62 | 4.13 to 4.21 | 1.91 | 0.11 | 0.964 | Se 37% |
| 63 | 4.17 to 4.25 | 1.91 | 0.09 | 0.963 | Se 35% |
| 64 | 4.21 to 4.30 | 1.86 | 0.11 | 0.962 | Se 35% |
| 65 | 4.26 to 4.35 | 1.84 | 0.10 | 0.961 | Se 35% |
| 66 | 4.29 to 4.40 | 1.84 | 0.09 | 0.961 | O 36% |
| 67 | 4.34 to 4.45 | 1.81 | 0.10 | 0.960 | Se 36% |
| 68 | 4.41 to 4.49 | 1.80 | 0.10 | 0.959 | O 37% |
| 69 | 4.44 to 4.55 | 1.77 | 0.09 | 0.958 | O 38% |
| 70 | 4.50 to 4.60 | 1.76 | 0.09 | 0.957 | O 40% |
| 71 | 4.54 to 4.66 | 1.80 | 0.09 | 0.956 | O 42% |
| 72 | 4.58 to 4.73 | 1.79 | 0.15 | 0.955 | O 44% |
| 73 | 4.66 to 4.76 | 1.72 | 0.15 | 0.954 | O 47% |
| 74 | 4.70 to 4.83 | 1.77 | 0.10 | 0.953 | O 47% |
| 75 | 4.79 to 4.90 | 1.87 | 0.12 | 0.951 | O 47% |
| 76 | 4.86 to 4.97 | 1.62 | 0.15 | 0.950 | O 46% |
| 77 | 4.89 to 5.05 | 1.71 | 0.15 | 0.949 | O 51% |
| 78 | 4.98 to 5.12 | 1.73 | 0.15 | 0.947 | O 54% |
| 79 | 5.05 to 5.17 | 1.65 | 0.14 | 0.946 | O 54% |
| 80 | 5.14 to 5.24 | 1.86 | 0.12 | 0.944 | O 68% |
| 81 | 5.17 to 5.30 | 1.89 | 0.12 | 0.943 | O 72% |
| 82 | 5.23 to 5.36 | 1.91 | 0.13 | 0.942 | O 74% |
| 83 | 5.32 to 5.44 | 1.96 | 0.10 | 0.940 | O 76% |
| 84 | 5.40 to 5.54 | 2.02 | 0.09 | 0.939 | O 74% |
| 85 | 5.44 to 5.58 | 1.94 | 0.10 | 0.937 | O 78% |
| 86 | 5.52 to 5.66 | 1.97 | 0.10 | 0.936 | O 82% |
| 87 | 5.59 to 5.72 | 2.01 | 0.08 | 0.934 | O 83% |
| 88 | 5.66 to 5.78 | 2.00 | 0.09 | 0.933 | O 83% |
| 89 | 5.71 to 5.85 | 1.95 | 0.13 | 0.932 | O 84% |
| 90 | 5.79 to 5.91 | 1.91 | 0.08 | 0.930 | O 86% |
| 91 | 5.86 to 5.96 | 1.77 | 0.09 | 0.929 | O 88% |
| 92 | 5.94 to 6.04 | 1.72 | 0.07 | 0.927 | O 88% |
| 93 | 6.00 to 6.11 | 1.68 | 0.10 | 0.926 | O 87% |
| 94 | 6.05 to 6.16 | 1.65 | 0.11 | 0.924 | O 88% |
| 95 | 6.14 to 6.22 | 1.60 | 0.09 | 0.922 | O 87% |
| 96 | 6.18 to 6.31 | 1.68 | 0.08 | 0.921 | O 88% |
| 97 | 6.26 to 6.37 | 1.68 | 0.08 | 0.919 | O 89% |
| 98 | 6.32 to 6.44 | 1.68 | 0.08 | 0.918 | O 89% |
| 99 | 6.40 to 6.52 | 1.61 | 0.07 | 0.916 | O 89% |
| 100 | 6.48 to 6.60 | 1.53 | 0.04 | 0.913 | O 90% |
| 101 | 6.60 to 6.78 | 1.44 | 0.14 | 0.910 | O 89% |
| 102 | 6.70 to 6.87 | 1.32 | 0.16 | 0.908 | O 87% |
| 103 | 6.80 to 6.92 | 1.36 | 0.10 | 0.905 | O 86% |
| 104 | 6.92 to 7.02 | 1.35 | 0.09 | 0.903 | O 89% |
| 105 | 7.05 to 7.19 | 1.40 | 0.04 | 0.899 | O 90% |
| 106 | 7.10 to 7.28 | 1.46 | 0.06 | 0.897 | O 91% |
| 107 | 7.55 to 7.64 | 1.33 | 0.01 | 0.886 | O 88% |
| 108 | 7.95 to 8.04 | 1.00 | 0.01 | 0.874 | O 84% |
| 109 | 10.48 to 10.50 | 0.36 | 0.02 | 0.795 | O 91% |
| 110 | 10.59 to 10.61 | 0.61 | 0.02 | 0.791 | O 90% |
| 111 | 10.94 to 11.00 | 0.46 | 0.01 | 0.779 | O 89% |
| 112 | 11.07 to 11.17 | 0.55 | 0.01 | 0.773 | O 90% |
| 113 | 11.15 to 11.25 | 0.57 | 0.02 | 0.770 | O 90% |
| 114 | 11.26 to 11.32 | 0.53 | 0.02 | 0.767 | O 90% |
| 115 | 11.35 to 11.41 | 0.58 | 0.01 | 0.764 | O 91% |
| 116 | 11.42 to 11.47 | 0.53 | 0.03 | 0.762 | O 90% |
| 117 | 11.44 to 11.51 | 0.51 | 0.03 | 0.761 | O 91% |
| 118 | 11.52 to 11.58 | 0.46 | 0.03 | 0.758 | O 90% |
| 119 | 11.57 to 11.65 | 0.49 | 0.03 | 0.756 | O 91% |
| 120 | 11.61 to 11.71 | 0.51 | 0.04 | 0.754 | O 91% |
| 121 | 11.68 to 11.77 | 0.55 | 0.04 | 0.752 | O 91% |
| 122 | 11.74 to 11.82 | 0.56 | 0.05 | 0.750 | O 91% |
| 123 | 11.78 to 11.85 | 0.58 | 0.04 | 0.749 | O 91% |
| 124 | 11.90 to 11.98 | 0.53 | 0.04 | 0.745 | O 91% |
| 125 | 11.92 to 12.04 | 0.55 | 0.02 | 0.743 | O 91% |
| 126 | 11.98 to 12.09 | 0.55 | 0.02 | 0.740 | O 91% |
| 127 | 12.05 to 12.18 | 0.56 | 0.02 | 0.738 | O 92% |
| 128 | 12.17 to 12.32 | 0.53 | 0.06 | 0.734 | O 92% |
| 129 | 12.27 to 12.43 | 0.52 | 0.04 | 0.730 | O 92% |
| 130 | 12.32 to 12.59 | 0.55 | 0.02 | 0.726 | O 92% |
| 131 | 12.51 to 12.73 | 0.59 | 0.02 | 0.721 | O 92% |
| 132 | 12.82 to 12.91 | 0.58 | 0.01 | 0.711 | O 92% |
| 133 | 13.20 to 13.35 | 0.38 | 0.02 | 0.697 | O 79% |
| 134 | 13.38 to 13.58 | 0.39 | 0.01 | 0.688 | O 78% |
| 135 | 13.57 to 13.70 | 0.32 | 0.03 | 0.683 | O 78% |
| 136 | 13.65 to 13.78 | 0.35 | 0.04 | 0.680 | O 78% |
| 137 | 13.70 to 13.83 | 0.37 | 0.03 | 0.678 | O 79% |
| 138 | 13.77 to 13.88 | 0.37 | 0.02 | 0.676 | O 79% |
| 139 | 13.81 to 13.96 | 0.39 | 0.02 | 0.673 | O 80% |
| 140 | 13.91 to 14.07 | 0.39 | 0.02 | 0.669 | O 80% |
| 141 | 14.10 to 14.28 | 0.42 | 0.02 | 0.662 | O 81% |
| 142 | 14.22 to 14.43 | 0.44 | 0.01 | 0.657 | O 82% |
| 143 | 14.44 to 14.63 | 0.45 | 0.03 | 0.650 | O 83% |
| 144 | 14.76 to 15.09 | 0.40 | 0.01 | 0.637 | O 84% |
| 145 | 21.02 to 21.21 | 0.47 | 0.01 | 0.417 | O 81% |
| 146 | 21.42 to 21.52 | 0.41 | 0.01 | 0.406 | O 81% |
| 147 | 21.64 to 21.82 | 0.41 | 0.01 | 0.398 | O 81% |
| 148 | 21.89 to 21.97 | 0.37 | 0.01 | 0.392 | O 81% |
| 149 | 22.11 to 22.20 | 0.34 | 0.05 | 0.385 | O 81% |
| 150 | 22.19 to 22.31 | 0.36 | 0.04 | 0.382 | O 81% |
| 151 | 22.26 to 22.42 | 0.33 | 0.04 | 0.379 | O 81% |
| 152 | 22.40 to 22.56 | 0.28 | 0.03 | 0.375 | O 81% |
| 153 | 22.51 to 22.65 | 0.28 | 0.03 | 0.372 | O 81% |
| 154 | 22.58 to 22.73 | 0.24 | 0.03 | 0.369 | O 81% |
| 155 | 22.71 to 22.82 | 0.26 | 0.04 | 0.367 | O 81% |
| 156 | 22.76 to 22.89 | 0.27 | 0.02 | 0.365 | O 81% |
| 157 | 22.81 to 22.93 | 0.28 | 0.03 | 0.363 | O 81% |
| 158 | 22.83 to 23.00 | 0.27 | 0.03 | 0.361 | O 81% |
| 159 | 22.96 to 23.09 | 0.26 | 0.04 | 0.359 | O 81% |
| 160 | 23.04 to 23.18 | 0.27 | 0.03 | 0.357 | O 81% |
| 161 | 23.10 to 23.27 | 0.28 | 0.02 | 0.354 | O 82% |
| 162 | 23.17 to 23.42 | 0.29 | 0.03 | 0.351 | O 82% |
| 163 | 23.36 to 23.60 | 0.29 | 0.03 | 0.347 | O 82% |
| 164 | 23.42 to 23.80 | 0.29 | 0.04 | 0.343 | O 82% |
| 165 | 23.54 to 23.88 | 0.28 | 0.04 | 0.339 | O 83% |
| 166 | 23.66 to 24.04 | 0.28 | 0.03 | 0.336 | O 83% |
| 167 | 23.75 to 24.18 | 0.26 | 0.03 | 0.332 | O 84% |
| 168 | 23.99 to 24.27 | 0.27 | 0.04 | 0.328 | O 85% |
| 169 | 24.25 to 24.39 | 0.27 | 0.02 | 0.322 | O 88% |
| 170 | 24.35 to 24.45 | 0.26 | 0.02 | 0.320 | O 87% |
| 171 | 24.43 to 24.57 | 0.24 | 0.02 | 0.318 | O 88% |
| 172 | 24.50 to 24.63 | 0.25 | 0.02 | 0.316 | O 88% |
| 173 | 24.54 to 24.67 | 0.25 | 0.02 | 0.315 | O 88% |
| 174 | 24.61 to 24.72 | 0.27 | 0.02 | 0.313 | O 88% |
| 175 | 24.67 to 24.75 | 0.26 | 0.02 | 0.312 | O 88% |
| 176 | 24.72 to 24.82 | 0.24 | 0.03 | 0.310 | O 88% |
| 177 | 24.79 to 24.88 | 0.22 | 0.02 | 0.309 | O 88% |
| 178 | 24.82 to 25.07 | 0.22 | 0.02 | 0.307 | O 88% |
| 179 | 24.86 to 25.18 | 0.21 | 0.03 | 0.305 | O 87% |
| 180 | 25.73 to 25.81 | 0.29 | 0.00 | 0.285 | O 86% |

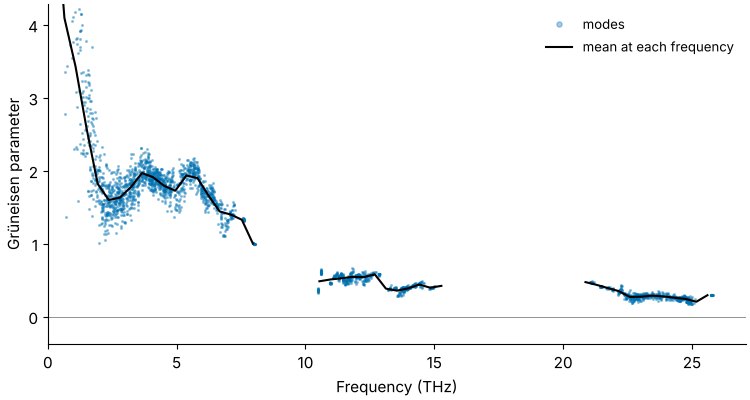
The volume Grüneisen parameters of 2,500 modes of ordering F2-1 picked at random from the mesh, of which 16 lie outside the plot. A positive one softens as the crystal swells. Modes with a negative one hold 0.0% of the heat capacity at 300 K.

#### Expansion to first order

Warming at a fixed cell builds up a thermal pressure, positive in compression, whose slope with temperature is Σ c·γᵢ/V over the modes, where c is a mode's heat capacity. Letting the cell yield turns that into α = S·Σ c·γ/V. At 300 K, Cv = 2.3745 k per atom and V = 16.247 Å³ per atom, so Cv/V = 2.0178 MPa/K.

| Direction | γ, weighted by heat capacity | Thermal pressure's slope (MPa/K) | α (10⁻⁶/K) |
| --- | --- | --- | --- |
| xx | 1.368 | 2.760 | 11.21 |
| yy | 1.529 | 3.085 | 13.51 |
| zz | 1.529 | 3.086 | 31.69 |
| yz | 0.135 | 0.272 | 0.10 |
| xz | 0.042 | 0.085 | 10.79 |
| xy | 0.119 | 0.240 | −0.12 |

The first three add up to a volume coefficient of 56.4×10⁻⁶/K, and the shears are engineering strains. The tensor's principal values are 9.9, 13.5, 33.0×10⁻⁶/K. Zero-point motion alone swells the static cell by 0.77% in volume. The heat capacity at constant pressure adds T·V·α·C·α, which is 0.0605 k per atom at 300 K.

| T (K) | γ = αBV/Cv | α along a (10⁻⁶/K) | along b | along c | α volume | Volume over the static one (%) | Cp (J/(K mol of atoms)) |
| --- | --- | --- | --- | --- | --- | --- | --- |
| 30 | 2.134 | 0.14 | 2.02 | 6.97 | 11.16 | 0.780 | 2.625 |
| 40 | 2.015 | 1.25 | 3.33 | 10.60 | 17.34 | 0.795 | 4.322 |
| 50 | 1.954 | 2.46 | 4.67 | 13.79 | 23.09 | 0.815 | 5.942 |
| 75 | 1.869 | 5.05 | 7.45 | 19.60 | 34.15 | 0.887 | 9.208 |
| 100 | 1.801 | 6.82 | 9.29 | 23.08 | 41.14 | 0.982 | 11.547 |
| 125 | 1.735 | 8.02 | 10.50 | 25.23 | 45.66 | 1.091 | 13.338 |
| 150 | 1.674 | 8.88 | 11.35 | 26.63 | 48.74 | 1.209 | 14.794 |
| 200 | 1.570 | 10.01 | 12.43 | 28.29 | 52.61 | 1.464 | 17.098 |
| 250 | 1.491 | 10.72 | 13.08 | 29.21 | 54.91 | 1.733 | 18.866 |
| 300 | 1.433 | 11.21 | 13.51 | 29.79 | 56.41 | 2.011 | 20.246 |
| 350 | 1.391 | 11.55 | 13.80 | 30.17 | 57.45 | 2.296 | 21.328 |
| 400 | 1.359 | 11.80 | 14.02 | 30.44 | 58.20 | 2.585 | 22.183 |
| 450 | 1.336 | 11.99 | 14.18 | 30.64 | 58.75 | 2.878 | 22.870 |
| 500 | 1.318 | 12.13 | 14.30 | 30.78 | 59.16 | 3.173 | 23.429 |
| 600 | 1.294 | 12.33 | 14.47 | 30.98 | 59.74 | 3.767 | 24.286 |
| 700 | 1.278 | 12.46 | 14.58 | 31.11 | 60.11 | 4.367 | 24.918 |
| 800 | 1.267 | 12.55 | 14.65 | 31.20 | 60.36 | 4.969 | 25.413 |
| 900 | 1.260 | 12.61 | 14.70 | 31.25 | 60.53 | 5.574 | 25.824 |

Under 30 K the mesh is too coarse for the few modes that count. By 1000 K the strain from warming has passed 1.7% in the mean or 3% in one direction, and a theory of first order gives no value.

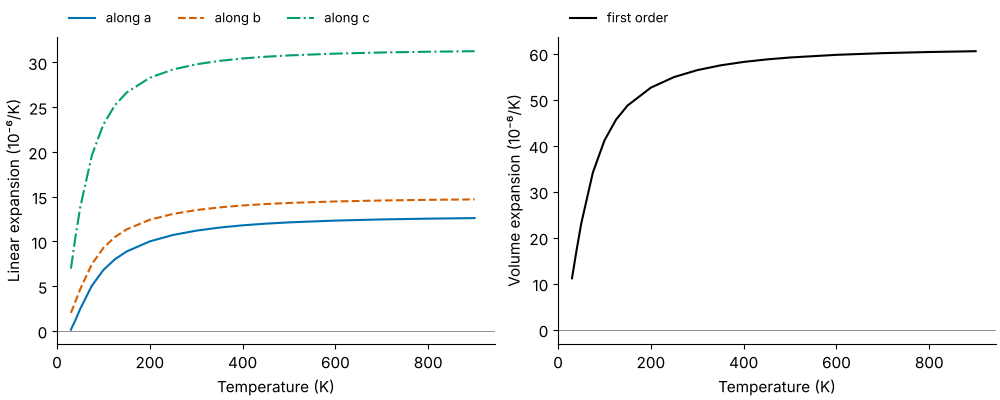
The coefficients of thermal expansion of ordering F2-1, along the conventional cell's axes to first order (left) and of its volume (right). The first-order curves end before the strain from warming passes 1.7% in the mean or 3% in one direction.

#### The quasi-harmonic approximation over volume

At each of these volumes the cell's shape and the atoms were relaxed in the static potential, and the phonons were calculated again. Energies are in meV per atom, the static one being measured from the static minimum.

| Change (%) | Volume (Å³/atom) | Static energy | Static pressure (GPa) | Lowest mode (THz) | Mean (THz) | Phonons' free energy at 0 K | 300 K | 600 K | 900 K | In the fit |
| --- | --- | --- | --- | --- | --- | --- | --- | --- | --- | --- |
| −3.5 | 15.679 | 3.47 | 2.034 | 0.18 | 9.808 | 60.85 | 20.51 | −84.13 | −225.78 | no |
| −2.0 | 15.922 | 1.09 | 1.103 | 0.17 | 9.704 | 60.20 | 18.95 | −87.03 | −230.06 | no |
| −1.0 | 16.085 | 0.27 | 0.532 | 0.15 | 9.636 | 59.78 | 17.88 | −89.02 | −233.01 | no |
| 0.0 | 16.247 | 0.00 | 0.000 | 0.08 | 9.570 | 59.37 | 16.82 | −91.00 | −235.93 | no |
| 1.0 | 16.410 | 0.25 | −0.493 | 0.10i | 9.506 | 58.97 | 15.74 | −93.04 | −238.95 | no |
| 2.0 | 16.572 | 0.98 | −0.943 | 0.14i | 9.449 | 58.62 | 14.82 | −94.76 | −241.50 | no |
| 3.5 | 16.816 | 2.90 | −1.568 | 0.17i | 9.365 | 58.10 | 13.42 | −97.39 | −245.40 | no |
| 5.0 | 17.060 | 5.71 | −2.108 | 0.29i | 9.280 | 57.57 | 11.74 | −100.58 | −250.10 | no |
| 7.0 | 17.385 | 10.56 | −2.652 | 0.44i | 9.191 | 57.02 | 10.14 | −103.56 | −254.48 | no |
| 9.5 | 17.791 | 18.03 | −3.217 | 0.26i | 9.096 | 56.43 | 8.34 | −107.02 | −259.65 | no |

Modes that are imaginary or under 0.1 THz are left out of the sums, and take their entropy with them. So the fit uses the longest run of volumes round the static one in which a real lowest mode keeps a third of its frequency, the share that is left out changes by under 0.05%, the cell relaxed, and the results lie on smooth curves.

Fewer than five volumes remain, or the least free energy lies outside them even at 0 K, so this route gives no value.

#### Error bars

The first-order calculation was repeated with a supercell of 180 atoms, a mesh of 6×4×4 and strains of ±1.0%. Its lowest mode is 0.51i THz. At 300 K the two runs give the following.

| Run | α along a (10⁻⁶/K) | along b | along c | α volume | γ = αBV/Cv | Static B (GPa) | Cp (J/(K mol of atoms)) | Entropy (J/(K mol of atoms)) |
| --- | --- | --- | --- | --- | --- | --- | --- | --- |
| Main | 11.21 | 13.51 | 29.79 | 56.41 | 1.43 | 51.25 | 20.25 | 26.50 |
| Repeated | 9.39 | 17.52 | 30.65 | 58.22 | 1.48 | 51.12 | 20.26 | 26.54 |

The potential was tested against r²SCAN+rVV10 in a cell of 60 atoms of ordering F2-1, at rest and with every atom moved at random by about 0.06 Å along each axis, one way and then the opposite way. The part of the forces that changes sign is harmonic, and the part that keeps its sign is anharmonic.

| Part | DFT's rms force (eV/Å) | The potential's over DFT's, by least squares | Rms miss |
| --- | --- | --- | --- |
| Harmonic | 1.6274 | 0.98 | 3% |
| Anharmonic | 0.4929 | 0.99 | 2% |

Scaling each set of constants to match DFT gives a further row. The expansion goes as the cubic constants over the square of the harmonic ones, γ as their plain ratio, B as the harmonic ones, and the entropy as −1.5R times their logarithm.

| Value | Source | Arithmetic | Change |
| --- | --- | --- | --- |
| Volume expansion, first order (10⁻⁶/K) | supercell, mesh and strain | 58.22 − 56.41 | 1.81 |
| Volume expansion, first order (10⁻⁶/K) | the potential against DFT | 56.41 × (0.98²/0.99 − 1) | −1.69 |
| Grüneisen parameter, αBV/Cv | supercell, mesh and strain | 1.48 − 1.43 | 0.05 |
| Grüneisen parameter, αBV/Cv | the potential against DFT | 1.43 × (0.98/0.99 − 1) | −0.01 |
| Cp (J/(K mol of atoms)) | supercell, mesh and strain | 20.26 − 20.25 | 0.01 |
| Cp (J/(K mol of atoms)) | the expansion's bar | 2 × 2.48/56.41 × 0.50, which is Cp − Cv | 0.04 |
| Vibrational entropy (J/(K mol of atoms)) | supercell, mesh and strain | 26.54 − 26.50 | 0.04 |
| Vibrational entropy (J/(K mol of atoms)) | the potential against DFT | 1.5R × ln 0.98 | −0.25 |
| Static bulk modulus (GPa) | supercell, mesh and strain | 51.12 − 51.25 | −0.13 |
| Static bulk modulus (GPa) | the potential against DFT | 51.25 × (1/0.98 − 1) | 1.05 |

A value's bar is the root of the sum of the squares of its changes, and at least one in the last place that is printed.

### Ordering F2-99

The ordering (P1, 60 atoms) was taken from DFT and relaxed again in the learned potential, since phonons need a structure at rest in the forces that are used. Its volume went from 16.351 to 16.249 Å³ per atom, a change of −0.6%, and the furthest that an atom moved within the cell was 0.040 Å. The conventional cell is then a = 8.929, b = 10.608 and c = 10.694 Å, with α = 104.0°, β = 93.5° and γ = 95.3°.

The force constants come from moving each of the 60 atoms of the primitive cell by ±0.02 Å along three axes, in a supercell of 420 atoms whose shortest repeat is 19.2 Å. On a mesh of 8×6×6 wave vectors, which avoids Γ, the frequencies reach 25.53 THz and average 9.55 THz. As interpolated, the lowest is imaginary, at 0.27i THz, and the 0.01% of the modes that are imaginary or under 0.1 THz are left out of every sum.

The softest interpolated modes were calculated again in supercells that hold their wave vectors, which are given in the conventional cell's reciprocal axes.

| q | Atoms in the supercell | Lowest mode as interpolated (THz) | Calculated directly (THz) |
| --- | --- | --- | --- |
| (−1/16, 1/16, −1/4) | 960 | 0.28i | 0.39 |
| (0, 1/8, −1/4) | 480 | 0.18i | 0.41 |

The mesh's modes are spread as follows, per atom of the crystal. Each mode is divided among the elements by their shares of its kinetic energy.

| Frequency (THz) | All | O | Se | Sr | Pb | Ba |
| --- | --- | --- | --- | --- | --- | --- |
| 0.00 to 0.85 | 0.0253 | 0.0067 | 0.0053 | 0.0033 | 0.0063 | 0.0037 |
| 0.85 to 1.70 | 0.1238 | 0.0231 | 0.0234 | 0.0130 | 0.0420 | 0.0222 |
| 1.70 to 2.55 | 0.2713 | 0.0524 | 0.0641 | 0.0358 | 0.0339 | 0.0851 |
| 2.55 to 3.40 | 0.3272 | 0.0777 | 0.1101 | 0.0410 | 0.0093 | 0.0892 |
| 3.40 to 4.26 | 0.3031 | 0.0936 | 0.1111 | 0.0349 | 0.0032 | 0.0604 |
| 4.26 to 5.11 | 0.2602 | 0.1126 | 0.0750 | 0.0439 | 0.0024 | 0.0263 |
| 5.11 to 5.96 | 0.2147 | 0.1672 | 0.0224 | 0.0172 | 0.0010 | 0.0070 |
| 5.96 to 6.81 | 0.1797 | 0.1583 | 0.0105 | 0.0069 | 0.0006 | 0.0035 |
| 6.81 to 7.66 | 0.0777 | 0.0680 | 0.0053 | 0.0023 | 0.0008 | 0.0012 |
| 7.66 to 8.51 | 0.0167 | 0.0145 | 0.0015 | 0.0003 | 0.0000 | 0.0003 |
| 10.21 to 11.06 | 0.0566 | 0.0512 | 0.0052 | 0.0001 | 0.0000 | 0.0001 |
| 11.06 to 11.91 | 0.2109 | 0.1908 | 0.0193 | 0.0004 | 0.0001 | 0.0002 |
| 11.91 to 12.77 | 0.1266 | 0.1157 | 0.0104 | 0.0003 | 0.0000 | 0.0002 |
| 12.77 to 13.62 | 0.0529 | 0.0423 | 0.0104 | 0.0001 | 0.0000 | 0.0001 |
| 13.62 to 14.47 | 0.1307 | 0.1047 | 0.0255 | 0.0002 | 0.0001 | 0.0002 |
| 14.47 to 15.32 | 0.0223 | 0.0186 | 0.0035 | 0.0001 | 0.0000 | 0.0001 |
| 20.42 to 21.28 | 0.0167 | 0.0136 | 0.0031 | 0.0000 | 0.0000 | 0.0000 |
| 21.28 to 22.13 | 0.0775 | 0.0628 | 0.0147 | 0.0000 | 0.0000 | 0.0000 |
| 22.13 to 22.98 | 0.1381 | 0.1122 | 0.0258 | 0.0000 | 0.0000 | 0.0000 |
| 22.98 to 23.83 | 0.1220 | 0.1001 | 0.0218 | 0.0000 | 0.0000 | 0.0000 |
| 23.83 to 24.68 | 0.1307 | 0.1134 | 0.0172 | 0.0000 | 0.0000 | 0.0000 |
| 24.68 to 25.53 | 0.1150 | 0.1005 | 0.0145 | 0.0000 | 0.0000 | 0.0000 |

#### Heat capacity and entropy

With x = hν/kT, a mode adds k·x²eˣ/(eˣ − 1)² to the heat capacity, k[x/(eˣ − 1) − ln(1 − e⁻ˣ)] to the entropy, and hν/2 + kT ln(1 − e⁻ˣ) to the free energy. These are averaged over the mesh, and given per atom. The mean square frequency is 152.48 THz², which corresponds to a Debye temperature of (h/k)·√(5⟨ν²⟩/3) = 765 K.

| T (K) | Free energy (meV) | Energy (meV) | Entropy (k) | Cv (k) | Cv (J/(g K)) |
| --- | --- | --- | --- | --- | --- |
| 0 | 59.24 | 59.24 | 0.0000 | 0.0000 | 0.0000 |
| 30 | 59.13 | 59.51 | 0.1452 | 0.3224 | 0.0517 |
| 40 | 58.96 | 59.87 | 0.2657 | 0.5255 | 0.0842 |
| 50 | 58.67 | 60.41 | 0.4041 | 0.7186 | 0.1152 |
| 75 | 57.40 | 62.40 | 0.7734 | 1.1063 | 0.1773 |
| 100 | 55.35 | 65.10 | 1.1314 | 1.3817 | 0.2215 |
| 125 | 52.55 | 68.31 | 1.4631 | 1.5907 | 0.2550 |
| 150 | 49.06 | 71.92 | 1.7685 | 1.7594 | 0.2820 |
| 200 | 40.24 | 80.10 | 2.3127 | 2.0233 | 0.3243 |
| 250 | 29.23 | 89.27 | 2.7866 | 2.2228 | 0.3563 |
| 300 | 16.31 | 99.19 | 3.2060 | 2.3757 | 0.3808 |
| 350 | 1.67 | 109.69 | 3.5814 | 2.4929 | 0.3996 |
| 400 | −14.50 | 120.63 | 3.9205 | 2.5831 | 0.4140 |
| 450 | −32.07 | 131.92 | 4.2289 | 2.6530 | 0.4252 |
| 500 | −50.91 | 143.47 | 4.5114 | 2.7077 | 0.4340 |
| 600 | −92.00 | 167.17 | 5.0125 | 2.7859 | 0.4465 |
| 700 | −137.10 | 191.41 | 5.4461 | 2.8373 | 0.4548 |
| 800 | −185.71 | 216.02 | 5.8274 | 2.8726 | 0.4604 |
| 900 | −237.42 | 240.89 | 6.1673 | 2.8977 | 0.4645 |
| 1000 | −291.91 | 265.94 | 6.4736 | 2.9162 | 0.4674 |

#### Stiffness

The cell was strained by ±0.6% in each of the six Voigt directions, with shears as engineering strains, and its atoms were relaxed each time. x, y and z are the Cartesian axes in which the conventional cell's unit vectors are a = (1.000, −0.001, 0.000), b = (−0.092, 0.996, 0.000), c = (−0.062, −0.249, 0.967). Stresses are in GPa, and positive in tension.

| Strain | xx | yy | zz | yz | xz | xy | Energy (meV/atom) | Largest shift (Å) |
| --- | --- | --- | --- | --- | --- | --- | --- | --- |
| +xx | 0.552 | 0.202 | 0.246 | 0.007 | −0.020 | 0.075 | 0.169 | 0.024 |
| −xx | −0.568 | −0.206 | −0.265 | −0.008 | 0.020 | −0.083 | 0.172 | 0.023 |
| +yy | 0.201 | 0.657 | 0.235 | 0.042 | −0.045 | 0.013 | 0.202 | 0.038 |
| −yy | −0.210 | −0.697 | −0.246 | −0.043 | 0.047 | −0.009 | 0.209 | 0.025 |
| +zz | 0.248 | 0.236 | 0.370 | 0.000 | −0.020 | 0.006 | 0.112 | 0.057 |
| −zz | −0.259 | −0.254 | −0.378 | 0.001 | 0.004 | 0.007 | 0.117 | 0.131 |
| +yz | 0.006 | 0.042 | −0.001 | 0.167 | 0.038 | −0.022 | 0.051 | 0.012 |
| −yz | −0.009 | −0.044 | −0.002 | −0.166 | −0.038 | 0.022 | 0.051 | 0.014 |
| +xz | −0.020 | −0.053 | −0.010 | 0.038 | 0.206 | 0.047 | 0.065 | 0.084 |
| −xz | 0.018 | 0.044 | 0.015 | −0.038 | −0.216 | −0.041 | 0.065 | 0.041 |
| +xy | 0.078 | 0.010 | 0.005 | −0.022 | 0.038 | 0.154 | 0.045 | 0.035 |
| −xy | −0.076 | −0.014 | 0.001 | 0.023 | −0.047 | −0.147 | 0.047 | 0.072 |

Each column of the stiffness is the difference between two such stresses over 0.012. So C₁₁ = (0.552 − (−0.568))/0.012 = 93.3 GPa. Making the matrix symmetric and giving it the relaxed structure's symmetry changes no entry by more than 0.4 GPa.

| C (GPa) | xx | yy | zz | yz | xz | xy |
| --- | --- | --- | --- | --- | --- | --- |
| xx | 93.3 | 34.2 | 42.4 | 1.3 | −3.3 | 13.0 |
| yy | 34.2 | 112.8 | 40.5 | 7.2 | −7.9 | 1.9 |
| zz | 42.4 | 40.5 | 62.3 | 0.0 | −2.1 | 0.1 |
| yz | 1.3 | 7.2 | 0.0 | 27.7 | 6.3 | −3.8 |
| xz | −3.3 | −7.9 | −2.1 | 6.3 | 35.2 | 7.2 |
| xy | 13.0 | 1.9 | 0.1 | −3.8 | 7.2 | 25.1 |

Its least eigenvalue is 13.6 GPa, so it resists every strain. Its inverse is the compliance S, and one over the sum of S's upper left nine entries is the static bulk modulus under even pressure, 51.4 GPa.

#### Grüneisen parameters

The force constants were calculated again in each of the twelve strained cells. A mode with eigenvector e and angular frequency ω then has γᵢ = −⟨e|∂D/∂εᵢ|e⟩/(2ω²) = −∂ln ω/∂εᵢ, where D is the dynamical matrix, and its volume parameter is the mean of γ along x, y and z. The optical modes at Γ are these. Modes within 0.005 THz share their mean. No separate long-range electric term is added to the phonons, so the splitting of longitudinal from transverse optical modes is missing at Γ and rough near it.

| Mode | THz | Mostly | γ xx | γ yy | γ zz | γ volume |
| --- | --- | --- | --- | --- | --- | --- |
| 4 | 0.96 | O 40% | 0.23 | 33.05 | −32.76 | 0.17 |
| 5 | 1.14 | Pb 73% | 5.15 | −3.39 | 10.38 | 4.05 |
| 6 | 1.41 | Pb 51% | 4.12 | 2.38 | −0.29 | 2.07 |
| 7 | 1.46 | Pb 69% | −0.08 | 4.11 | 0.05 | 1.36 |
| 8 | 1.59 | Pb 26% | 1.55 | 1.46 | 2.98 | 2.00 |
| 9 | 1.71 | Ba 27% | 0.28 | 0.72 | 2.87 | 1.29 |
| 10 | 1.77 | Ba 22% | 2.23 | 0.97 | 2.74 | 1.98 |
| 11 | 1.80 | Pb 34% | 1.31 | 1.70 | 1.95 | 1.66 |
| 12 | 1.88 | Ba 40% | 0.85 | 1.75 | 2.08 | 1.56 |
| 13 | 1.99 | Ba 38% | 0.01 | 0.71 | 2.73 | 1.15 |
| 14 | 2.04 | Ba 24% | 2.30 | 1.02 | 2.88 | 2.06 |
| 15 | 2.06 | Ba 33% | 1.19 | 1.11 | 1.68 | 1.32 |
| 16 | 2.11 | Pb 27% | 1.57 | 1.31 | 1.79 | 1.56 |
| 17 | 2.14 | Se 32% | 0.00 | 0.66 | 1.64 | 0.77 |
| 18 | 2.23 | Pb 28% | 1.27 | 1.16 | 2.19 | 1.54 |
| 19 | 2.26 | Ba 44% | 1.49 | 1.42 | 2.25 | 1.72 |
| 20 | 2.28 | Ba 41% | 1.33 | 0.42 | 2.06 | 1.27 |
| 21 | 2.30 | Ba 54% | 1.02 | 0.79 | 1.51 | 1.11 |
| 22 | 2.38 | Se 33% | 1.19 | 1.38 | 2.85 | 1.81 |
| 23 | 2.41 | Ba 40% | 1.10 | 1.20 | 1.32 | 1.21 |
| 24 | 2.49 | Se 32% | 0.98 | 0.99 | 1.10 | 1.02 |
| 25 | 2.58 | Ba 29% | 1.52 | 1.07 | 1.75 | 1.45 |
| 26 | 2.58 | Se 37% | 1.52 | 1.07 | 1.75 | 1.45 |
| 27 | 2.60 | Ba 40% | 2.10 | 0.69 | 2.54 | 1.78 |
| 28 | 2.65 | Se 31% | 1.57 | 2.27 | 1.67 | 1.84 |
| 29 | 2.72 | Se 36% | 1.82 | 1.66 | 1.66 | 1.71 |
| 30 | 2.74 | Ba 33% | 1.53 | 2.08 | 0.92 | 1.51 |
| 31 | 2.77 | Se 32% | 1.04 | 1.32 | 2.15 | 1.50 |
| 32 | 2.81 | Se 33% | 1.34 | 2.14 | 2.75 | 2.08 |
| 33 | 2.87 | Ba 41% | 0.96 | 0.69 | 1.72 | 1.12 |
| 34 | 2.90 | Se 35% | 1.02 | 2.01 | 1.13 | 1.38 |
| 35 | 2.97 | Se 35% | 1.36 | 1.94 | 2.48 | 1.93 |
| 36 | 3.00 | Ba 32% | 1.36 | 1.22 | 1.44 | 1.34 |
| 37 | 3.02 | Se 39% | 1.70 | 1.57 | 1.40 | 1.56 |
| 38 | 3.04 | Ba 35% | 0.89 | 1.19 | 1.50 | 1.19 |
| 39 | 3.13 | Se 36% | 1.14 | 2.37 | 1.69 | 1.73 |
| 40 | 3.16 | Se 33% | 0.66 | 1.24 | 1.79 | 1.23 |
| 41 | 3.20 | Se 34% | 1.57 | 1.47 | 2.06 | 1.70 |
| 42 | 3.25 | Se 37% | 1.71 | 1.33 | 1.74 | 1.59 |
| 43 | 3.31 | Se 39% | 1.77 | 2.17 | 1.28 | 1.74 |
| 44 | 3.38 | Ba 36% | 2.04 | 1.62 | 1.59 | 1.75 |
| 45 | 3.41 | Se 36% | 0.95 | 1.89 | 1.41 | 1.42 |
| 46 | 3.47 | O 32% | 1.78 | 2.24 | 1.61 | 1.88 |
| 47 | 3.49 | O 34% | 1.61 | 2.05 | 2.01 | 1.89 |
| 48 | 3.55 | Se 43% | 1.29 | 2.22 | 2.51 | 2.01 |
| 49 | 3.61 | Se 38% | 1.90 | 2.18 | 2.00 | 2.03 |
| 50 | 3.67 | Se 30% | 2.27 | 2.25 | 2.12 | 2.22 |
| 51 | 3.71 | Se 45% | 2.02 | 2.24 | 1.72 | 1.99 |
| 52 | 3.76 | O 46% | 1.91 | 1.84 | 2.10 | 1.95 |
| 53 | 3.77 | Se 33% | 1.84 | 1.79 | 1.43 | 1.69 |
| 54 | 3.86 | Se 38% | 1.80 | 2.21 | 1.90 | 1.97 |
| 55 | 3.90 | O 37% | 2.16 | 2.21 | 2.03 | 2.14 |
| 56 | 3.95 | Se 43% | 1.42 | 2.07 | 1.88 | 1.79 |
| 57 | 3.96 | Se 43% | 2.03 | 2.34 | 1.98 | 2.11 |
| 58 | 4.01 | Se 37% | 1.79 | 2.48 | 1.49 | 1.92 |
| 59 | 4.01 | Se 45% | 2.04 | 1.80 | 1.52 | 1.79 |
| 60 | 4.07 | Se 41% | 1.99 | 1.68 | 2.59 | 2.09 |
| 61 | 4.09 | Se 41% | 1.54 | 1.78 | 1.47 | 1.60 |
| 62 | 4.18 | Se 42% | 1.67 | 2.03 | 1.42 | 1.70 |
| 63 | 4.20 | Se 34% | 2.44 | 1.65 | 1.67 | 1.92 |
| 64 | 4.24 | Se 48% | 1.58 | 2.36 | 1.82 | 1.92 |
| 65 | 4.28 | O 31% | 1.87 | 1.42 | 1.56 | 1.62 |
| 66 | 4.32 | Se 38% | 1.72 | 1.69 | 1.73 | 1.71 |
| 67 | 4.36 | O 38% | 1.86 | 2.60 | 1.51 | 1.99 |
| 68 | 4.43 | O 54% | 1.59 | 2.70 | 1.55 | 1.94 |
| 69 | 4.48 | O 39% | 1.57 | 2.23 | 1.73 | 1.84 |
| 70 | 4.52 | O 50% | 1.75 | 1.66 | 1.57 | 1.66 |
| 71 | 4.55 | Se 34% | 1.91 | 2.13 | 1.38 | 1.81 |
| 72 | 4.60 | O 42% | 2.18 | 1.24 | 1.55 | 1.65 |
| 73 | 4.70 | O 44% | 2.09 | 0.94 | 1.77 | 1.60 |
| 74 | 4.73 | O 43% | 1.70 | 1.98 | 1.51 | 1.73 |
| 75 | 4.82 | O 53% | 1.78 | 1.91 | 1.62 | 1.77 |
| 76 | 4.87 | O 59% | 1.49 | 2.05 | 1.72 | 1.75 |
| 77 | 4.97 | O 60% | 1.52 | 2.46 | 1.84 | 1.94 |
| 78 | 5.01 | O 32% | 1.26 | 2.18 | 1.10 | 1.51 |
| 79 | 5.04 | O 38% | 1.36 | 1.55 | 1.71 | 1.54 |
| 80 | 5.16 | O 77% | 1.79 | 1.76 | 1.66 | 1.74 |
| 81 | 5.23 | O 64% | 1.71 | 3.03 | 1.58 | 2.11 |
| 82 | 5.26 | O 68% | 1.49 | 2.85 | 1.33 | 1.89 |
| 83 | 5.29 | O 82% | 2.25 | 1.67 | 1.88 | 1.93 |
| 84 | 5.48 | O 78% | 1.87 | 2.20 | 2.32 | 2.13 |
| 85 | 5.54 | O 85% | 2.39 | 1.79 | 2.07 | 2.09 |
| 86 | 5.60 | O 84% | 1.98 | 2.13 | 1.23 | 1.78 |
| 87 | 5.64 | O 89% | 1.85 | 1.73 | 2.30 | 1.96 |
| 88 | 5.67 | O 86% | 1.91 | 1.97 | 1.50 | 1.79 |
| 89 | 5.75 | O 86% | 2.15 | 2.00 | 1.73 | 1.96 |
| 90 | 5.86 | O 80% | 1.74 | 1.93 | 1.82 | 1.83 |
| 91 | 5.90 | O 87% | 1.89 | 1.68 | 2.03 | 1.87 |
| 92 | 5.91 | O 85% | 1.65 | 1.74 | 0.86 | 1.42 |
| 93 | 5.97 | O 87% | 1.74 | 1.91 | 1.48 | 1.71 |
| 94 | 6.05 | O 86% | 1.84 | 1.70 | 2.26 | 1.93 |
| 95 | 6.12 | O 91% | 1.68 | 1.46 | 2.18 | 1.77 |
| 96 | 6.26 | O 88% | 1.67 | 1.58 | 2.24 | 1.83 |
| 97 | 6.28 | O 83% | 1.39 | 1.35 | 2.10 | 1.61 |
| 98 | 6.30 | O 91% | 1.80 | 1.37 | 1.64 | 1.60 |
| 99 | 6.46 | O 89% | 1.27 | 1.62 | 1.53 | 1.47 |
| 100 | 6.52 | O 90% | 1.28 | 1.53 | 0.88 | 1.23 |
| 101 | 6.61 | O 89% | 1.36 | 1.63 | 1.51 | 1.50 |
| 102 | 6.67 | O 89% | 1.49 | 1.42 | 1.77 | 1.56 |
| 103 | 6.74 | O 90% | 1.13 | 1.21 | 1.56 | 1.30 |
| 104 | 6.89 | O 92% | 1.31 | 1.46 | 0.92 | 1.23 |
| 105 | 6.99 | O 89% | 1.10 | 1.34 | 0.90 | 1.11 |
| 106 | 7.17 | O 88% | 1.22 | 1.87 | 1.37 | 1.49 |
| 107 | 7.42 | O 83% | 1.13 | 0.94 | 1.30 | 1.13 |
| 108 | 7.93 | O 88% | 1.71 | 0.85 | 1.37 | 1.31 |
| 109 | 10.35 | O 91% | 0.65 | 0.05 | 0.46 | 0.38 |
| 110 | 10.76 | O 90% | 0.65 | 0.49 | 0.51 | 0.55 |
| 111 | 11.00 | O 90% | 0.69 | 0.61 | 0.47 | 0.59 |
| 112 | 11.04 | O 90% | 0.55 | 0.71 | 0.75 | 0.67 |
| 113 | 11.15 | O 90% | 0.58 | 0.68 | 0.40 | 0.55 |
| 114 | 11.22 | O 89% | 0.52 | 0.54 | 0.51 | 0.53 |
| 115 | 11.29 | O 90% | 0.48 | 0.63 | 0.37 | 0.49 |
| 116 | 11.36 | O 90% | 0.60 | 0.65 | 0.47 | 0.57 |
| 117 | 11.49 | O 91% | 0.58 | 0.62 | 0.37 | 0.53 |
| 118 | 11.53 | O 91% | 0.56 | 0.51 | 0.48 | 0.52 |
| 119 | 11.57 | O 90% | 0.56 | 0.57 | 0.34 | 0.49 |
| 120 | 11.60 | O 91% | 0.32 | 0.43 | 0.59 | 0.45 |
| 121 | 11.67 | O 91% | 0.56 | 0.34 | 0.64 | 0.51 |
| 122 | 11.73 | O 90% | 0.51 | 0.64 | 0.44 | 0.53 |
| 123 | 11.77 | O 90% | 0.63 | 0.65 | 0.58 | 0.62 |
| 124 | 11.82 | O 91% | 0.51 | 0.59 | 0.61 | 0.57 |
| 125 | 11.88 | O 91% | 0.66 | 0.79 | 0.61 | 0.68 |
| 126 | 11.98 | O 91% | 0.52 | 0.64 | 0.47 | 0.55 |
| 127 | 12.13 | O 91% | 0.57 | 0.63 | 0.60 | 0.60 |
| 128 | 12.19 | O 92% | 0.53 | 0.65 | 0.63 | 0.61 |
| 129 | 12.29 | O 91% | 0.65 | 0.70 | 0.47 | 0.61 |
| 130 | 12.35 | O 91% | 0.59 | 0.67 | 0.62 | 0.63 |
| 131 | 12.60 | O 91% | 0.57 | 0.67 | 0.61 | 0.62 |
| 132 | 12.73 | O 92% | 0.57 | 0.69 | 0.38 | 0.55 |
| 133 | 13.33 | O 77% | 0.36 | 0.35 | 0.22 | 0.31 |
| 134 | 13.43 | O 78% | 0.38 | 0.42 | 0.15 | 0.32 |
| 135 | 13.59 | O 78% | 0.37 | 0.39 | 0.31 | 0.36 |
| 136 | 13.67 | O 78% | 0.36 | 0.43 | 0.11 | 0.30 |
| 137 | 13.74 | O 78% | 0.33 | 0.24 | 0.17 | 0.24 |
| 138 | 13.82 | O 80% | 0.40 | 0.45 | 0.27 | 0.37 |
| 139 | 13.88 | O 80% | 0.42 | 0.31 | 0.29 | 0.34 |
| 140 | 13.99 | O 81% | 0.32 | 0.36 | 0.25 | 0.31 |
| 141 | 14.08 | O 80% | 0.35 | 0.39 | 0.28 | 0.34 |
| 142 | 14.22 | O 81% | 0.41 | 0.47 | 0.34 | 0.41 |
| 143 | 14.36 | O 83% | 0.50 | 0.37 | 0.40 | 0.42 |
| 144 | 14.57 | O 83% | 0.47 | 0.49 | 0.37 | 0.45 |
| 145 | 20.82 | O 82% | 0.93 | 0.51 | 0.31 | 0.58 |
| 146 | 21.44 | O 81% | 0.74 | 0.21 | 0.52 | 0.49 |
| 147 | 21.82 | O 81% | 0.66 | 0.14 | 0.43 | 0.41 |
| 148 | 21.85 | O 81% | 0.57 | 0.39 | 0.30 | 0.42 |
| 149 | 21.97 | O 81% | 0.56 | 0.48 | 0.34 | 0.46 |
| 150 | 22.04 | O 81% | 0.29 | 0.28 | 0.23 | 0.26 |
| 151 | 22.20 | O 81% | 0.44 | 0.31 | 0.36 | 0.37 |
| 152 | 22.26 | O 81% | 0.23 | 0.29 | 0.31 | 0.28 |
| 153 | 22.44 | O 81% | 0.42 | 0.32 | 0.33 | 0.36 |
| 154 | 22.62 | O 81% | 0.40 | 0.23 | 0.32 | 0.32 |
| 155 | 22.75 | O 81% | 0.24 | 0.20 | 0.19 | 0.21 |
| 156 | 22.80 | O 81% | 0.26 | 0.26 | 0.34 | 0.29 |
| 157 | 22.86 | O 82% | 0.20 | 0.32 | 0.19 | 0.24 |
| 158 | 22.92 | O 81% | 0.27 | 0.20 | 0.23 | 0.24 |
| 159 | 23.04 | O 82% | 0.22 | 0.37 | 0.09 | 0.23 |
| 160 | 23.10 | O 81% | 0.32 | 0.20 | 0.24 | 0.25 |
| 161 | 23.18 | O 81% | 0.21 | 0.27 | 0.23 | 0.24 |
| 162 | 23.30 | O 82% | 0.38 | 0.27 | 0.29 | 0.31 |
| 163 | 23.44 | O 82% | 0.25 | 0.27 | 0.29 | 0.27 |
| 164 | 23.53 | O 82% | 0.25 | 0.24 | 0.24 | 0.24 |
| 165 | 23.60 | O 83% | 0.22 | 0.25 | 0.21 | 0.22 |
| 166 | 23.68 | O 82% | 0.23 | 0.36 | 0.30 | 0.29 |
| 167 | 23.94 | O 84% | 0.15 | 0.26 | 0.22 | 0.21 |
| 168 | 24.28 | O 85% | 0.24 | 0.35 | 0.18 | 0.26 |
| 169 | 24.31 | O 88% | 0.28 | 0.23 | 0.21 | 0.24 |
| 170 | 24.38 | O 89% | 0.24 | 0.32 | 0.25 | 0.27 |
| 171 | 24.44 | O 88% | 0.22 | 0.30 | 0.23 | 0.25 |
| 172 | 24.53 | O 88% | 0.17 | 0.29 | 0.16 | 0.21 |
| 173 | 24.62 | O 87% | 0.19 | 0.31 | 0.07 | 0.19 |
| 174 | 24.68 | O 88% | 0.20 | 0.31 | 0.18 | 0.23 |
| 175 | 24.73 | O 88% | 0.19 | 0.32 | 0.25 | 0.25 |
| 176 | 24.79 | O 88% | 0.18 | 0.33 | 0.21 | 0.24 |
| 177 | 24.81 | O 87% | 0.19 | 0.32 | 0.06 | 0.19 |
| 178 | 24.89 | O 88% | 0.10 | 0.38 | 0.10 | 0.19 |
| 179 | 24.97 | O 88% | 0.15 | 0.36 | 0.14 | 0.21 |
| 180 | 25.43 | O 87% | 0.50 | 0.31 | 0.48 | 0.43 |

Over the whole mesh, with the branches numbered by frequency at each wave vector:

| Branch | Range (THz) | Mean γ | Its standard deviation | Heat capacity at 300 K (k) | Mostly |
| --- | --- | --- | --- | --- | --- |
| 1 | 0.27i to 0.90 | 0.27 | 2.23 | 0.985 | O 29% |
| 2 | 0.28 to 1.04 | 2.06 | 1.55 | 0.999 | Pb 34% |
| 3 | 0.41 to 1.19 | 1.72 | 0.77 | 0.998 | Pb 37% |
| 4 | 0.91 to 1.39 | 2.06 | 0.78 | 0.997 | Pb 39% |
| 5 | 1.05 to 1.46 | 2.05 | 0.70 | 0.997 | Pb 38% |
| 6 | 1.25 to 1.54 | 1.87 | 0.47 | 0.996 | Pb 33% |
| 7 | 1.36 to 1.65 | 1.84 | 0.43 | 0.995 | Pb 31% |
| 8 | 1.47 to 1.69 | 1.94 | 0.39 | 0.995 | Pb 31% |
| 9 | 1.56 to 1.76 | 1.81 | 0.34 | 0.994 | Pb 25% |
| 10 | 1.61 to 1.81 | 1.74 | 0.32 | 0.994 | Ba 26% |
| 11 | 1.71 to 1.86 | 1.73 | 0.31 | 0.993 | Ba 26% |
| 12 | 1.77 to 1.94 | 1.76 | 0.29 | 0.993 | Ba 26% |
| 13 | 1.82 to 1.99 | 1.64 | 0.27 | 0.992 | Ba 30% |
| 14 | 1.91 to 2.05 | 1.61 | 0.27 | 0.992 | Ba 30% |
| 15 | 1.95 to 2.11 | 1.53 | 0.25 | 0.991 | Ba 32% |
| 16 | 2.00 to 2.15 | 1.50 | 0.22 | 0.991 | Ba 32% |
| 17 | 2.04 to 2.20 | 1.49 | 0.22 | 0.990 | Ba 32% |
| 18 | 2.09 to 2.26 | 1.49 | 0.23 | 0.990 | Ba 32% |
| 19 | 2.16 to 2.31 | 1.43 | 0.23 | 0.989 | Ba 34% |
| 20 | 2.18 to 2.35 | 1.42 | 0.21 | 0.989 | Ba 34% |
| 21 | 2.23 to 2.40 | 1.41 | 0.20 | 0.989 | Ba 35% |
| 22 | 2.28 to 2.43 | 1.42 | 0.22 | 0.988 | Ba 34% |
| 23 | 2.34 to 2.48 | 1.43 | 0.19 | 0.988 | Ba 34% |
| 24 | 2.39 to 2.51 | 1.43 | 0.21 | 0.987 | Ba 33% |
| 25 | 2.43 to 2.57 | 1.43 | 0.17 | 0.987 | Ba 33% |
| 26 | 2.51 to 2.61 | 1.52 | 0.18 | 0.986 | Ba 31% |
| 27 | 2.55 to 2.66 | 1.55 | 0.26 | 0.986 | Ba 31% |
| 28 | 2.61 to 2.71 | 1.54 | 0.22 | 0.985 | Se 31% |
| 29 | 2.65 to 2.75 | 1.51 | 0.19 | 0.985 | Se 31% |
| 30 | 2.69 to 2.81 | 1.52 | 0.19 | 0.984 | Se 31% |
| 31 | 2.72 to 2.84 | 1.57 | 0.16 | 0.984 | Se 32% |
| 32 | 2.77 to 2.88 | 1.56 | 0.17 | 0.983 | Se 33% |
| 33 | 2.82 to 2.92 | 1.55 | 0.18 | 0.983 | Se 33% |
| 34 | 2.87 to 2.96 | 1.60 | 0.17 | 0.982 | Se 34% |
| 35 | 2.90 to 3.02 | 1.55 | 0.16 | 0.982 | Se 34% |
| 36 | 2.94 to 3.07 | 1.55 | 0.15 | 0.981 | Se 34% |
| 37 | 3.00 to 3.10 | 1.55 | 0.18 | 0.980 | Se 35% |
| 38 | 3.04 to 3.16 | 1.55 | 0.19 | 0.980 | Se 35% |
| 39 | 3.09 to 3.19 | 1.54 | 0.20 | 0.979 | Se 36% |
| 40 | 3.13 to 3.24 | 1.56 | 0.16 | 0.979 | Se 35% |
| 41 | 3.15 to 3.26 | 1.54 | 0.16 | 0.978 | Se 36% |
| 42 | 3.21 to 3.31 | 1.56 | 0.16 | 0.978 | Se 36% |
| 43 | 3.26 to 3.36 | 1.64 | 0.16 | 0.977 | Se 36% |
| 44 | 3.30 to 3.38 | 1.69 | 0.15 | 0.976 | Se 36% |
| 45 | 3.34 to 3.45 | 1.74 | 0.15 | 0.976 | Se 35% |
| 46 | 3.39 to 3.49 | 1.74 | 0.16 | 0.975 | Se 35% |
| 47 | 3.41 to 3.54 | 1.78 | 0.17 | 0.974 | Se 35% |
| 48 | 3.49 to 3.59 | 1.79 | 0.15 | 0.974 | Se 35% |
| 49 | 3.55 to 3.65 | 1.84 | 0.15 | 0.973 | Se 35% |
| 50 | 3.60 to 3.70 | 1.88 | 0.18 | 0.972 | Se 34% |
| 51 | 3.65 to 3.75 | 1.89 | 0.20 | 0.971 | Se 35% |
| 52 | 3.69 to 3.79 | 1.92 | 0.17 | 0.971 | Se 35% |
| 53 | 3.74 to 3.85 | 1.95 | 0.15 | 0.970 | Se 36% |
| 54 | 3.79 to 3.88 | 1.88 | 0.13 | 0.969 | Se 37% |
| 55 | 3.84 to 3.92 | 1.88 | 0.15 | 0.968 | Se 38% |
| 56 | 3.86 to 3.97 | 1.88 | 0.15 | 0.968 | Se 39% |
| 57 | 3.91 to 4.02 | 1.84 | 0.14 | 0.967 | Se 39% |
| 58 | 3.97 to 4.06 | 1.81 | 0.14 | 0.966 | Se 38% |
| 59 | 4.01 to 4.10 | 1.84 | 0.12 | 0.966 | Se 39% |
| 60 | 4.04 to 4.13 | 1.84 | 0.12 | 0.965 | Se 40% |
| 61 | 4.09 to 4.18 | 1.77 | 0.11 | 0.964 | Se 38% |
| 62 | 4.14 to 4.22 | 1.80 | 0.12 | 0.963 | Se 36% |
| 63 | 4.19 to 4.27 | 1.77 | 0.12 | 0.963 | Se 35% |
| 64 | 4.22 to 4.32 | 1.79 | 0.13 | 0.962 | O 37% |
| 65 | 4.27 to 4.37 | 1.78 | 0.12 | 0.961 | O 37% |
| 66 | 4.32 to 4.42 | 1.80 | 0.14 | 0.960 | O 38% |
| 67 | 4.36 to 4.45 | 1.90 | 0.17 | 0.960 | O 38% |
| 68 | 4.41 to 4.48 | 1.86 | 0.16 | 0.959 | O 40% |
| 69 | 4.46 to 4.54 | 1.81 | 0.12 | 0.958 | O 41% |
| 70 | 4.50 to 4.59 | 1.77 | 0.12 | 0.957 | O 40% |
| 71 | 4.54 to 4.65 | 1.74 | 0.16 | 0.956 | O 41% |
| 72 | 4.59 to 4.70 | 1.76 | 0.14 | 0.955 | O 44% |
| 73 | 4.66 to 4.77 | 1.71 | 0.14 | 0.954 | O 41% |
| 74 | 4.71 to 4.84 | 1.69 | 0.13 | 0.953 | O 45% |
| 75 | 4.78 to 4.88 | 1.71 | 0.13 | 0.952 | O 48% |
| 76 | 4.86 to 4.95 | 1.77 | 0.12 | 0.950 | O 48% |
| 77 | 4.91 to 5.01 | 1.71 | 0.15 | 0.949 | O 51% |
| 78 | 4.97 to 5.07 | 1.77 | 0.20 | 0.948 | O 53% |
| 79 | 5.02 to 5.15 | 1.80 | 0.12 | 0.946 | O 56% |
| 80 | 5.09 to 5.25 | 1.88 | 0.12 | 0.945 | O 68% |
| 81 | 5.17 to 5.30 | 1.95 | 0.15 | 0.943 | O 70% |
| 82 | 5.22 to 5.38 | 1.91 | 0.13 | 0.942 | O 70% |
| 83 | 5.28 to 5.42 | 1.94 | 0.13 | 0.941 | O 73% |
| 84 | 5.36 to 5.50 | 1.94 | 0.12 | 0.939 | O 79% |
| 85 | 5.45 to 5.56 | 1.95 | 0.10 | 0.938 | O 80% |
| 86 | 5.51 to 5.61 | 1.97 | 0.12 | 0.937 | O 82% |
| 87 | 5.59 to 5.69 | 1.79 | 0.10 | 0.935 | O 82% |
| 88 | 5.66 to 5.77 | 1.87 | 0.13 | 0.933 | O 83% |
| 89 | 5.73 to 5.81 | 1.86 | 0.11 | 0.932 | O 83% |
| 90 | 5.78 to 5.89 | 1.81 | 0.13 | 0.931 | O 83% |
| 91 | 5.83 to 5.94 | 1.87 | 0.12 | 0.929 | O 85% |
| 92 | 5.90 to 6.00 | 1.82 | 0.13 | 0.928 | O 86% |
| 93 | 5.96 to 6.06 | 1.83 | 0.09 | 0.926 | O 87% |
| 94 | 6.01 to 6.15 | 1.77 | 0.09 | 0.925 | O 87% |
| 95 | 6.10 to 6.21 | 1.72 | 0.09 | 0.923 | O 87% |
| 96 | 6.18 to 6.27 | 1.64 | 0.12 | 0.921 | O 88% |
| 97 | 6.25 to 6.37 | 1.63 | 0.12 | 0.920 | O 88% |
| 98 | 6.31 to 6.43 | 1.51 | 0.10 | 0.918 | O 89% |
| 99 | 6.39 to 6.54 | 1.40 | 0.08 | 0.916 | O 90% |
| 100 | 6.47 to 6.58 | 1.35 | 0.11 | 0.914 | O 90% |
| 101 | 6.55 to 6.64 | 1.45 | 0.09 | 0.912 | O 87% |
| 102 | 6.65 to 6.78 | 1.41 | 0.10 | 0.909 | O 87% |
| 103 | 6.74 to 6.90 | 1.44 | 0.10 | 0.906 | O 89% |
| 104 | 6.82 to 7.00 | 1.32 | 0.07 | 0.904 | O 90% |
| 105 | 6.99 to 7.16 | 1.01 | 0.11 | 0.900 | O 89% |
| 106 | 7.18 to 7.33 | 1.39 | 0.06 | 0.895 | O 88% |
| 107 | 7.37 to 7.49 | 1.19 | 0.05 | 0.891 | O 82% |
| 108 | 7.92 to 7.98 | 1.32 | 0.01 | 0.876 | O 87% |
| 109 | 10.34 to 10.37 | 0.40 | 0.01 | 0.800 | O 91% |
| 110 | 10.75 to 10.80 | 0.59 | 0.02 | 0.785 | O 90% |
| 111 | 10.92 to 11.01 | 0.58 | 0.04 | 0.779 | O 90% |
| 112 | 11.04 to 11.11 | 0.66 | 0.03 | 0.775 | O 90% |
| 113 | 11.13 to 11.19 | 0.58 | 0.01 | 0.772 | O 91% |
| 114 | 11.22 to 11.27 | 0.50 | 0.03 | 0.769 | O 90% |
| 115 | 11.26 to 11.35 | 0.50 | 0.02 | 0.767 | O 89% |
| 116 | 11.36 to 11.41 | 0.56 | 0.02 | 0.764 | O 90% |
| 117 | 11.45 to 11.50 | 0.52 | 0.02 | 0.761 | O 91% |
| 118 | 11.49 to 11.54 | 0.51 | 0.02 | 0.759 | O 91% |
| 119 | 11.54 to 11.60 | 0.46 | 0.01 | 0.757 | O 90% |
| 120 | 11.58 to 11.65 | 0.46 | 0.02 | 0.756 | O 90% |
| 121 | 11.64 to 11.73 | 0.53 | 0.03 | 0.753 | O 91% |
| 122 | 11.70 to 11.77 | 0.58 | 0.03 | 0.752 | O 91% |
| 123 | 11.74 to 11.86 | 0.60 | 0.02 | 0.750 | O 91% |
| 124 | 11.80 to 11.94 | 0.62 | 0.03 | 0.747 | O 91% |
| 125 | 11.88 to 12.00 | 0.63 | 0.04 | 0.744 | O 91% |
| 126 | 11.97 to 12.08 | 0.54 | 0.03 | 0.741 | O 91% |
| 127 | 12.08 to 12.21 | 0.62 | 0.01 | 0.737 | O 91% |
| 128 | 12.16 to 12.27 | 0.60 | 0.01 | 0.734 | O 91% |
| 129 | 12.22 to 12.43 | 0.63 | 0.02 | 0.731 | O 92% |
| 130 | 12.34 to 12.58 | 0.62 | 0.01 | 0.726 | O 92% |
| 131 | 12.55 to 12.67 | 0.61 | 0.01 | 0.720 | O 92% |
| 132 | 12.69 to 12.89 | 0.57 | 0.02 | 0.715 | O 91% |
| 133 | 13.34 to 13.45 | 0.29 | 0.02 | 0.691 | O 79% |
| 134 | 13.43 to 13.58 | 0.37 | 0.02 | 0.687 | O 78% |
| 135 | 13.54 to 13.64 | 0.35 | 0.01 | 0.684 | O 79% |
| 136 | 13.63 to 13.73 | 0.32 | 0.02 | 0.681 | O 79% |
| 137 | 13.69 to 13.83 | 0.30 | 0.02 | 0.678 | O 79% |
| 138 | 13.76 to 13.89 | 0.32 | 0.02 | 0.676 | O 79% |
| 139 | 13.83 to 13.95 | 0.32 | 0.02 | 0.673 | O 80% |
| 140 | 13.93 to 14.05 | 0.36 | 0.02 | 0.669 | O 80% |
| 141 | 14.04 to 14.27 | 0.36 | 0.02 | 0.665 | O 81% |
| 142 | 14.15 to 14.43 | 0.40 | 0.02 | 0.659 | O 82% |
| 143 | 14.32 to 14.54 | 0.42 | 0.02 | 0.653 | O 83% |
| 144 | 14.54 to 14.97 | 0.44 | 0.01 | 0.643 | O 84% |
| 145 | 20.82 to 21.02 | 0.58 | 0.01 | 0.423 | O 82% |
| 146 | 21.44 to 21.60 | 0.46 | 0.01 | 0.404 | O 81% |
| 147 | 21.69 to 21.83 | 0.46 | 0.04 | 0.397 | O 81% |
| 148 | 21.80 to 21.92 | 0.41 | 0.04 | 0.394 | O 81% |
| 149 | 21.92 to 22.01 | 0.38 | 0.03 | 0.391 | O 81% |
| 150 | 22.06 to 22.18 | 0.29 | 0.04 | 0.386 | O 81% |
| 151 | 22.16 to 22.37 | 0.33 | 0.03 | 0.382 | O 81% |
| 152 | 22.26 to 22.46 | 0.33 | 0.03 | 0.379 | O 81% |
| 153 | 22.45 to 22.62 | 0.31 | 0.03 | 0.374 | O 81% |
| 154 | 22.59 to 22.72 | 0.30 | 0.03 | 0.370 | O 81% |
| 155 | 22.69 to 22.78 | 0.29 | 0.02 | 0.367 | O 81% |
| 156 | 22.77 to 22.87 | 0.27 | 0.02 | 0.365 | O 81% |
| 157 | 22.82 to 22.93 | 0.23 | 0.02 | 0.363 | O 81% |
| 158 | 22.88 to 22.99 | 0.23 | 0.02 | 0.361 | O 81% |
| 159 | 22.97 to 23.12 | 0.26 | 0.03 | 0.358 | O 82% |
| 160 | 23.04 to 23.23 | 0.25 | 0.03 | 0.356 | O 82% |
| 161 | 23.12 to 23.34 | 0.25 | 0.03 | 0.353 | O 82% |
| 162 | 23.29 to 23.44 | 0.27 | 0.03 | 0.349 | O 82% |
| 163 | 23.36 to 23.62 | 0.27 | 0.03 | 0.346 | O 82% |
| 164 | 23.48 to 23.77 | 0.26 | 0.03 | 0.343 | O 82% |
| 165 | 23.57 to 23.98 | 0.27 | 0.03 | 0.339 | O 83% |
| 166 | 23.65 to 24.10 | 0.25 | 0.03 | 0.335 | O 83% |
| 167 | 23.86 to 24.19 | 0.22 | 0.03 | 0.330 | O 84% |
| 168 | 24.21 to 24.33 | 0.23 | 0.02 | 0.324 | O 87% |
| 169 | 24.29 to 24.44 | 0.26 | 0.02 | 0.321 | O 87% |
| 170 | 24.36 to 24.48 | 0.24 | 0.02 | 0.319 | O 88% |
| 171 | 24.41 to 24.53 | 0.23 | 0.01 | 0.318 | O 88% |
| 172 | 24.53 to 24.66 | 0.22 | 0.01 | 0.315 | O 87% |
| 173 | 24.58 to 24.70 | 0.21 | 0.02 | 0.314 | O 88% |
| 174 | 24.65 to 24.76 | 0.22 | 0.02 | 0.312 | O 88% |
| 175 | 24.70 to 24.79 | 0.22 | 0.01 | 0.311 | O 88% |
| 176 | 24.76 to 24.88 | 0.23 | 0.01 | 0.309 | O 88% |
| 177 | 24.81 to 24.95 | 0.24 | 0.01 | 0.308 | O 87% |
| 178 | 24.89 to 25.12 | 0.21 | 0.01 | 0.306 | O 87% |
| 179 | 24.93 to 25.26 | 0.22 | 0.01 | 0.303 | O 87% |
| 180 | 25.43 to 25.53 | 0.43 | 0.01 | 0.292 | O 87% |

#### Expansion to first order

Warming at a fixed cell builds up a thermal pressure, positive in compression, whose slope with temperature is Σ c·γᵢ/V over the modes, where c is a mode's heat capacity. Letting the cell yield turns that into α = S·Σ c·γ/V. At 300 K, Cv = 2.3757 k per atom and V = 16.249 Å³ per atom, so Cv/V = 2.0186 MPa/K.

| Direction | γ, weighted by heat capacity | Thermal pressure's slope (MPa/K) | α (10⁻⁶/K) |
| --- | --- | --- | --- |
| xx | 1.239 | 2.501 | 26.63 |
| yy | 1.681 | 3.393 | 27.85 |
| zz | 1.094 | 2.208 | 0.88 |
| yz | −0.028 | −0.056 | −29.30 |
| xz | 0.356 | 0.718 | 46.78 |
| xy | −0.331 | −0.668 | −60.24 |

The first three add up to a volume coefficient of 55.4×10⁻⁶/K, and the shears are engineering strains. The tensor's principal values are −13.3, 0.5, 68.2×10⁻⁶/K. Zero-point motion alone swells the static cell by 0.75% in volume. The heat capacity at constant pressure adds T·V·α·C·α, which is 0.0842 k per atom at 300 K.

| T (K) | γ = αBV/Cv | α along a (10⁻⁶/K) | along b | along c | α volume | Volume over the static one (%) | Cp (J/(K mol of atoms)) |
| --- | --- | --- | --- | --- | --- | --- | --- |
| 30 | 2.190 | 15.33 | 20.64 | −15.18 | 11.66 | 0.768 | 2.704 |
| 40 | 2.015 | 16.90 | 22.71 | −12.54 | 17.49 | 0.783 | 4.406 |
| 50 | 1.935 | 18.23 | 24.38 | −9.80 | 22.97 | 0.803 | 6.028 |
| 75 | 1.838 | 20.81 | 27.42 | −4.38 | 33.59 | 0.875 | 9.302 |
| 100 | 1.769 | 22.50 | 29.29 | −0.96 | 40.37 | 0.968 | 11.651 |
| 125 | 1.704 | 23.63 | 30.49 | 1.21 | 44.77 | 1.075 | 13.453 |
| 150 | 1.644 | 24.44 | 31.30 | 2.65 | 47.79 | 1.191 | 14.921 |
| 200 | 1.544 | 25.53 | 32.33 | 4.38 | 51.59 | 1.440 | 17.250 |
| 250 | 1.467 | 26.23 | 32.94 | 5.35 | 53.87 | 1.704 | 19.045 |
| 300 | 1.411 | 26.71 | 33.35 | 5.95 | 55.35 | 1.977 | 20.452 |
| 350 | 1.369 | 27.06 | 33.63 | 6.35 | 56.38 | 2.257 | 21.563 |
| 400 | 1.339 | 27.31 | 33.84 | 6.62 | 57.12 | 2.541 | 22.449 |
| 450 | 1.316 | 27.50 | 33.99 | 6.82 | 57.67 | 2.828 | 23.165 |

Under 30 K the mesh is too coarse for the few modes that count. By 500 K the strain from warming has passed 1.7% in the mean or 3% in one direction, and a theory of first order gives no value.

#### The quasi-harmonic approximation over volume

At each of these volumes the cell's shape and the atoms were relaxed in the static potential, and the phonons were calculated again. Energies are in meV per atom, the static one being measured from the static minimum.

| Change (%) | Volume (Å³/atom) | Static energy | Static pressure (GPa) | Lowest mode (THz) | Mean (THz) | Phonons' free energy at 0 K | 300 K | 600 K | 900 K | In the fit |
| --- | --- | --- | --- | --- | --- | --- | --- | --- | --- | --- |
| −3.5 | 15.680 | 3.47 | 2.035 | 0.16i | 9.789 | 60.73 | 20.10 | −84.93 | −226.97 | yes |
| −2.0 | 15.924 | 1.09 | 1.103 | 0.21i | 9.684 | 60.07 | 18.47 | −87.95 | −231.43 | yes |
| −1.0 | 16.087 | 0.27 | 0.532 | 0.25i | 9.616 | 59.65 | 17.38 | −89.99 | −234.44 | yes |
| 0.0 | 16.249 | 0.00 | 0.000 | 0.28i | 9.550 | 59.24 | 16.30 | −92.00 | −237.43 | yes |
| 1.0 | 16.412 | 0.25 | −0.494 | 0.29i | 9.487 | 58.85 | 15.28 | −93.92 | −240.26 | yes |
| 2.0 | 16.574 | 0.99 | −0.958 | 0.27i | 9.429 | 58.49 | 14.42 | −95.53 | −242.63 | yes |
| 3.5 | 16.818 | 2.94 | −1.587 | 0.27i | 9.343 | 57.96 | 13.03 | −98.12 | −246.48 | yes |
| 5.0 | 17.062 | 5.79 | −2.156 | 0.29i | 9.262 | 57.46 | 11.62 | −100.79 | −250.42 | yes |
| 7.0 | 17.387 | 10.85 | −2.817 | 0.31i | 9.159 | 56.82 | 9.72 | −104.37 | −255.73 | yes |
| 9.5 | 17.793 | 18.71 | −3.418 | 0.29i | 9.059 | 56.20 | 7.84 | −107.89 | −260.88 | no |

Modes that are imaginary or under 0.1 THz are left out of the sums, and take their entropy with them. So the fit uses the longest run of volumes round the static one in which a real lowest mode keeps a third of its frequency, the share that is left out changes by under 0.05%, the cell relaxed, and the results lie on smooth curves.

The static energy is fitted by a third-order Birch–Murnaghan curve, which gives the calculated pressures within 0.01 GPa, and the phonons' free energy by a parabola, which misses it at 300 K by at most 0.086 meV per atom. Their sum F is least at the equilibrium volume. There B = V·∂²F/∂V², α = (∂s/∂V)/B with s the entropy, and Cp = Cv + T·V·B·α².

| T (K) | Volume (Å³/atom) | B (GPa) | α volume (10⁻⁶/K) | The same to first order | Cp (J/(K mol of atoms)) |
| --- | --- | --- | --- | --- | --- |
| 0 | 16.3726 | 50.4 | 0.0 | 0.0 | 0.000 |
| 50 | 16.3799 | 50.2 | 22.4 | 23.0 | 6.089 |
| 75 | 16.3914 | 50.0 | 33.3 | 33.6 | 9.348 |
| 100 | 16.4067 | 49.8 | 40.3 | 40.4 | 11.670 |
| 125 | 16.4242 | 49.5 | 44.9 | 44.8 | 13.444 |
| 150 | 16.4434 | 49.2 | 48.1 | 47.8 | 14.886 |
| 200 | 16.4848 | 48.7 | 52.3 | 51.6 | 17.167 |
| 250 | 16.5292 | 48.1 | 54.9 | 53.9 | 18.918 |
| 300 | 16.5752 | 47.5 | 56.8 | 55.4 | 20.282 |
| 350 | 16.6230 | 47.0 | 58.2 | 56.4 | 21.351 |
| 400 | 16.6720 | 46.4 | 59.3 | 57.1 | 22.194 |
| 450 | 16.7220 | 45.8 | 60.2 | 57.7 | 22.869 |
| 500 | 16.7727 | 45.3 | 61.0 | none | 23.418 |
| 600 | 16.8764 | 44.2 | 62.2 | none | 24.255 |
| 700 | 16.9826 | 43.2 | 63.2 | none | 24.868 |
| 800 | 17.0909 | 42.2 | 64.0 | none | 25.346 |
| 900 | 17.2014 | 41.2 | 64.8 | none | 25.738 |
| 1000 | 17.3136 | 40.3 | 65.3 | none | 26.071 |

#### Error bars

A repeat of ordering F2-99 in a supercell of 180 atoms had atoms that moved by 0.18 Å under one sign of the yy strain and 0.04 Å under the other, and so fell into another minimum, so it gives no value, and the results are sensitive to those settings.

The fit over volume was repeated without an outer volume.

| Fit | B (GPa) | α volume (10⁻⁶/K) |
| --- | --- | --- |
| All volumes | 47.52 | 56.79 |
| Without the smallest | 47.17 | 56.94 |
| Without the largest | 48.67 | 54.25 |

The potential was tested against r²SCAN+rVV10 in a cell of 60 atoms of ordering F2-99, at rest and with every atom moved at random by about 0.06 Å along each axis, one way and then the opposite way. The part of the forces that changes sign is harmonic, and the part that keeps its sign is anharmonic.

| Part | DFT's rms force (eV/Å) | The potential's over DFT's, by least squares | Rms miss |
| --- | --- | --- | --- |
| Harmonic | 1.6090 | 0.98 | 3% |
| Anharmonic | 0.4838 | 0.99 | 2% |

Scaling each set of constants to match DFT gives a further row. The expansion goes as the cubic constants over the square of the harmonic ones, γ as their plain ratio, B as the harmonic ones, and the entropy as −1.5R times their logarithm.

| Value | Source | Arithmetic | Change |
| --- | --- | --- | --- |
| Volume expansion, first order (10⁻⁶/K) | the two theories | 56.79 − 55.35 | 1.44 |
| Volume expansion, first order (10⁻⁶/K) | the potential against DFT | 55.35 × (0.98²/0.99 − 1) | −1.65 |
| Volume expansion, quasi-harmonic over volume (10⁻⁶/K) | the two theories | 55.35 − 56.79 | −1.44 |
| Volume expansion, quasi-harmonic over volume (10⁻⁶/K) | the fit's range | 54.25 − 56.79 | −2.54 |
| Volume expansion, quasi-harmonic over volume (10⁻⁶/K) | the potential against DFT | 56.79 × (0.98²/0.99 − 1) | −1.70 |
| Grüneisen parameter, αBV/Cv | the two theories | 1.44 × 0.0255, which is BV/Cv in 10⁶ K | 0.04 |
| Grüneisen parameter, αBV/Cv | the potential against DFT | 1.41 × (0.98/0.99 − 1) | −0.01 |
| Cp (J/(K mol of atoms)) | the expansion's bar | 2 × 2.19/81.97 × 0.70, which is Cp − Cv; 81.97 is the sum of the principal expansions without their signs | 0.04 |
| Vibrational entropy (J/(K mol of atoms)) | the potential against DFT | 1.5R × ln 0.98 | −0.25 |
| Static bulk modulus (GPa) | the potential against DFT | 51.44 × (1/0.98 − 1) | 1.05 |
| Bulk modulus, quasi-harmonic over volume (GPa) | the fit's range | 48.67 − 47.52 | 1.15 |
| Bulk modulus, quasi-harmonic over volume (GPa) | the potential against DFT | 47.52 × (1/0.98 − 1) | 0.97 |

A value's bar is the root of the sum of the squares of its changes, and at least one in the last place that is printed.

### The polymorph's values

| At 300 K | Value | Error bar | The bar covers | Spread among orderings |
| --- | --- | --- | --- | --- |
| Volume expansion, first order (10⁻⁶/K) | 56.0 | ±2.4 | supercell, mesh and strain (for some orderings); the potential against DFT; the two theories (for some orderings) | 0.5 |
| Grüneisen parameter, αBV/Cv | 1.43 | ±0.05 | supercell, mesh and strain (for some orderings); the potential against DFT; the two theories (for some orderings) | 0.01 |
| Cp (J/(K mol of atoms)) | 20.32 | ±0.04 | supercell, mesh and strain (for some orderings); the expansion's bar | 0.10 |
| Vibrational entropy (J/(K mol of atoms)) | 26.56 | ±0.25 | supercell, mesh and strain (for some orderings); the potential against DFT | 0.07 |
| Static bulk modulus (GPa) | 51.3 | ±1.1 | supercell, mesh and strain (for some orderings); the potential against DFT | 0.1 |
| Cp (J/(g K)) | 0.392 | ±0.001 | supercell, mesh and strain (for some orderings); the expansion's bar | 0.002 |
| Debye temperature of the hot limit, from the mean square frequency (K) | 766 | not calculated | nothing | 0 |

The linear expansion of ordering F2-1 at 300 K, to first order and in 10⁻⁶/K, is:

| Run | Along a | Along b | Along c | Least principal value | Middle | Greatest |
| --- | --- | --- | --- | --- | --- | --- |
| Main | 11.2 | 13.5 | 29.8 | 9.9 | 13.5 | 33.0 |
| Repeated with other settings | 9.4 | 17.5 | 30.6 | 2.9 | 18.4 | 36.9 |

As a test, six supercells were drawn from the harmonic phonons' own distribution of displacements, with zero-point motion. This is the rms force that the harmonic constants miss in them, as a share of the whole, at the first of 100, 300 and 600 K where it passes 40%. A large share need not shift an element's mean frequency much.

| T (K) | All atoms of ordering F2-1 | O | Se | Sr | Ba | Pb |
| --- | --- | --- | --- | --- | --- | --- |
| 300 | 29% | 30% | 25% | 38% | 30% | 58% |
| 600 | 41% | 44% | 32% | 60% | 40% | 69% |

| T (K) | All atoms of ordering F2-99 | O | Se | Sr | Pb | Ba |
| --- | --- | --- | --- | --- | --- | --- |
| 300 | 31% | 33% | 27% | 43% | 45% | 31% |
| 600 | 54% | 57% | 37% | 86% | 66% | 45% |

Each error bar is the weighted mean of the orderings' own. No bar covers anharmonicity beyond the quasi-harmonic level or the functional's error. The test against DFT enters only as overall ratios of the forces in a fixed cell, and strains nothing, so the potential's error can be far over these bars, most of all in the bulk modulus. A repeat of ordering F2-99 in a supercell of 180 atoms had atoms that moved by 0.18 Å under one sign of the yy strain and 0.04 Å under the other, and so fell into another minimum, so it gives no value, and the results are sensitive to those settings. For ordering F2-1 the route over volume gave too little to compare with, so the expansion's bar lacks the two theories' difference, which may be its largest part. With the force constants interpolated between the supercell's own wave vectors, ordering F2-99 has imaginary modes down to 0.28i THz, which are left out of any sum that meets them. At q = (−1/16, 1/16, −1/4) in the conventional cell's reciprocal axes, interpolation gives 0.28i THz, and a supercell that holds that wave vector gives 0.39 THz. So that mode is an artefact of the interpolation. In ordering F2-1 41% of the rms force at 600 K isn't harmonic, so its values at that temperature and above are rough. For Pb in ordering F2-1 58% of the rms force isn't harmonic at 300 K, so that element's motion is rough from there. In ordering F2-99 54% of the rms force at 600 K isn't harmonic, so its values at that temperature and above are rough. For Pb in ordering F2-99 45% of the rms force isn't harmonic at 300 K, so that element's motion is rough from there. No separate long-range electric term is added to the phonons, so the splitting of longitudinal from transverse optical modes is missing at Γ and rough near it. Values above room temperature assume that the phase survives.



## Inelastic neutron scattering of polymorph F2

The phonons here are calculated in the learned interatomic potential that was used for the structure search.

A neutron that creates a phonon loses that phonon's energy, so the scattering at each momentum transfer Q maps the spectrum. For one mode of angular frequency ω and eigenvector e, the strength is |Σ b·exp(−Q·U·Q/2)·(Q·e)/√m|²·(n + 1)·ħ/(2ω). Σ runs over the primitive cell's N atoms, b is the natural element's coherent scattering length in pymatgen's table, U the atom's mean square displacement, m its mass and n the mode's occupation. The dynamical matrix is taken at Q with the atoms' positions in its phases, so e already holds the phase factor through which the atoms interfere. S(Q, E) is the sum of the strengths in an energy bin, averaged over the directions of Q, and divided by N and by the bin's width. Modes under 0.1 THz are left out.

Polymorph F2 is an ensemble of orderings. This covers ordering F2-1 (P1, 60 atoms) and ordering F2-99 (P1, 60 atoms), which stand for 63% and 33% of its weight at 300 K, each for itself and for any uncalculated orderings that are assigned to it.

### Ordering F2-1

The phonons are the learned potential's, from a supercell of 420 atoms. In each of 40 shells of Q, 0.25 1/Å thick, 100 vectors were drawn at random. The table gives S(Q, E) in thousandths of fm² per meV and atom, averaged over ranges of Q in 1/Å. Empty rows are skipped. Below the optical modes the scattering comes from few of the vectors, and is the least sure. Warming fills the low modes, but its thermal factor also weakens every one-phonon line, so the warm spectrum can lie under the cold one at high energies.

| Energy (meV) | 20 K, Q 0 to 2 | 20 K, Q 2 to 4 | 20 K, Q 4 to 6 | 20 K, Q 6 to 8 | 20 K, Q 8 to 10 | 300 K, Q 2 to 10 |
| --- | --- | --- | --- | --- | --- | --- |
| 0.0 to 2.6 | 1.0 | 6.5 | 20.5 | 41.1 | 80.4 | 209.0 |
| 2.6 to 5.2 | 3.1 | 29.4 | 76.2 | 114.4 | 192.1 | 340.9 |
| 5.2 to 7.7 | 4.2 | 38.5 | 101.1 | 163.7 | 244.7 | 320.9 |
| 7.7 to 10.3 | 4.5 | 42.8 | 110.9 | 194.1 | 290.4 | 298.8 |
| 10.3 to 12.9 | 5.1 | 41.5 | 121.3 | 194.7 | 296.5 | 254.6 |
| 12.9 to 15.5 | 5.5 | 35.6 | 109.9 | 173.4 | 255.1 | 191.5 |
| 15.5 to 18.1 | 5.7 | 33.8 | 102.5 | 160.1 | 251.9 | 163.9 |
| 18.1 to 20.7 | 3.9 | 26.6 | 75.0 | 122.9 | 188.3 | 109.1 |
| 20.7 to 23.2 | 2.8 | 27.7 | 71.7 | 119.1 | 173.8 | 92.6 |
| 23.2 to 25.8 | 3.4 | 30.1 | 76.8 | 125.6 | 188.0 | 95.1 |
| 25.8 to 28.4 | 3.1 | 20.7 | 52.3 | 88.4 | 136.0 | 62.9 |
| 28.4 to 31.0 | 1.5 | 9.7 | 25.1 | 41.0 | 62.4 | 28.1 |
| 31.0 to 33.6 | 0.6 | 5.0 | 12.0 | 21.4 | 30.0 | 14.5 |
| 41.3 to 43.9 | 0.6 | 3.4 | 8.7 | 15.2 | 20.9 | 6.6 |
| 43.9 to 46.5 | 0.8 | 4.6 | 12.4 | 22.4 | 30.3 | 10.3 |
| 46.5 to 49.1 | 2.7 | 15.2 | 39.4 | 75.2 | 102.1 | 37.2 |
| 49.1 to 51.6 | 1.8 | 10.0 | 27.0 | 49.0 | 66.1 | 25.2 |
| 51.6 to 54.2 | 0.6 | 3.4 | 8.7 | 15.9 | 22.2 | 8.5 |
| 54.2 to 56.8 | 0.8 | 5.2 | 13.6 | 24.4 | 35.6 | 12.0 |
| 56.8 to 59.4 | 1.1 | 7.0 | 17.6 | 31.8 | 45.2 | 16.4 |
| 59.4 to 62.0 | 0.5 | 3.0 | 6.6 | 12.2 | 19.1 | 6.7 |
| 62.0 to 64.5 | 0.0 | 0.1 | 0.4 | 0.8 | 1.2 | 0.4 |
| 85.2 to 87.8 | 0.1 | 1.1 | 2.2 | 4.3 | 5.7 | 2.2 |
| 87.8 to 90.4 | 0.2 | 2.1 | 4.2 | 7.9 | 11.2 | 4.0 |
| 90.4 to 92.9 | 0.4 | 4.5 | 9.0 | 17.5 | 24.2 | 8.5 |
| 92.9 to 95.5 | 0.8 | 7.0 | 15.5 | 30.4 | 40.5 | 14.2 |
| 95.5 to 98.1 | 0.6 | 4.3 | 9.8 | 18.4 | 26.5 | 8.9 |
| 98.1 to 100.7 | 0.7 | 3.4 | 7.9 | 15.2 | 21.4 | 7.2 |
| 100.7 to 103.3 | 1.8 | 7.6 | 17.4 | 35.7 | 50.1 | 16.5 |
| 103.3 to 105.9 | 0.1 | 0.4 | 0.7 | 1.9 | 2.2 | 0.8 |
| 105.9 to 108.4 | 0.1 | 0.8 | 1.7 | 3.3 | 4.8 | 1.4 |

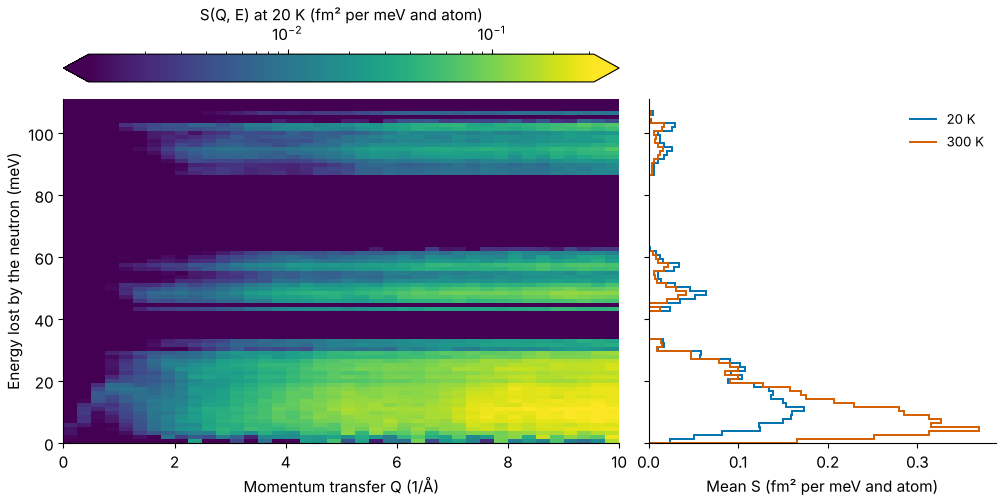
The coherent one-phonon scattering by a powder of ordering F2-1 at 20 K (left, on a logarithmic scale), and its mean over Q from 2 to 10 1/Å at two temperatures (right). The speckle comes from sampling 100 vectors in each shell of Q.

These are the peaks of the mean spectrum at 20 K. A peak is a bin, 1.29 meV wide, that stands over three combined standard errors above the dip between it and any higher one. The search starts after the first bin that lies wholly above 0.1 THz, and at most the ten highest are listed.

| Energy (meV) | THz | S (fm² per meV and atom) | Standard error of S over ten batches of directions |
| --- | --- | --- | --- |
| 11.0 | 2.65 | 0.1738 | ±0.0018 |
| 21.3 | 5.15 | 0.1046 | ±0.0013 |
| 23.9 | 5.77 | 0.1082 | ±0.0011 |
| 31.6 | 7.65 | 0.0178 | ±0.0004 |
| 43.2 | 10.46 | 0.0241 | ±0.0003 |
| 48.4 | 11.71 | 0.0638 | ±0.0009 |
| 57.4 | 13.89 | 0.0341 | ±0.0009 |
| 94.9 | 22.94 | 0.0258 | ±0.0003 |
| 102.6 | 24.82 | 0.0293 | ±0.0006 |
| 106.5 | 25.75 | 0.0053 | ±0.0001 |

### Ordering F2-99

The phonons are the learned potential's, from a supercell of 420 atoms. In each of 40 shells of Q, 0.25 1/Å thick, 100 vectors were drawn at random. The table gives S(Q, E) in thousandths of fm² per meV and atom, averaged over ranges of Q in 1/Å. Empty rows are skipped. Below the optical modes the scattering comes from few of the vectors, and is the least sure. Warming fills the low modes, but its thermal factor also weakens every one-phonon line, so the warm spectrum can lie under the cold one at high energies.

| Energy (meV) | 20 K, Q 0 to 2 | 20 K, Q 2 to 4 | 20 K, Q 4 to 6 | 20 K, Q 6 to 8 | 20 K, Q 8 to 10 | 300 K, Q 2 to 10 |
| --- | --- | --- | --- | --- | --- | --- |
| 0.0 to 2.6 | 2.4 | 15.8 | 49.9 | 64.8 | 123.8 | 301.4 |
| 2.6 to 5.2 | 3.8 | 37.8 | 89.5 | 138.2 | 216.5 | 352.1 |
| 5.2 to 7.8 | 4.0 | 37.2 | 97.9 | 159.1 | 232.4 | 291.4 |
| 7.8 to 10.5 | 4.7 | 44.4 | 112.9 | 198.0 | 296.0 | 287.7 |
| 10.5 to 13.1 | 5.3 | 40.4 | 120.6 | 191.3 | 291.2 | 236.3 |
| 13.1 to 15.7 | 5.4 | 33.8 | 105.6 | 164.9 | 244.8 | 173.4 |
| 15.7 to 18.3 | 5.5 | 33.1 | 99.4 | 156.6 | 246.0 | 150.4 |
| 18.3 to 20.9 | 3.9 | 27.8 | 77.5 | 126.1 | 192.2 | 104.4 |
| 20.9 to 23.5 | 2.8 | 27.9 | 72.7 | 119.1 | 173.6 | 88.1 |
| 23.5 to 26.1 | 3.5 | 29.3 | 75.0 | 122.5 | 187.7 | 87.9 |
| 26.1 to 28.8 | 3.0 | 20.1 | 49.8 | 84.1 | 126.5 | 56.0 |
| 28.8 to 31.4 | 1.2 | 8.1 | 20.7 | 35.8 | 50.4 | 22.0 |
| 31.4 to 34.0 | 0.3 | 2.3 | 5.7 | 9.9 | 14.7 | 6.7 |
| 41.8 to 44.4 | 0.3 | 1.8 | 4.5 | 7.8 | 11.1 | 3.7 |
| 44.4 to 47.1 | 1.7 | 9.9 | 26.3 | 48.1 | 63.7 | 20.5 |
| 47.1 to 49.7 | 2.6 | 14.6 | 38.2 | 70.8 | 97.7 | 33.7 |
| 49.7 to 52.3 | 1.4 | 8.1 | 21.6 | 39.0 | 52.3 | 19.5 |
| 52.3 to 54.9 | 0.3 | 1.8 | 4.2 | 7.8 | 11.4 | 4.2 |
| 54.9 to 57.5 | 1.2 | 8.3 | 21.6 | 38.8 | 54.1 | 18.2 |
| 57.5 to 60.1 | 0.9 | 5.5 | 13.1 | 23.7 | 35.8 | 11.9 |
| 60.1 to 62.7 | 0.2 | 1.3 | 2.8 | 5.4 | 8.4 | 2.8 |
| 83.7 to 86.3 | 0.0 | 0.1 | 0.2 | 0.4 | 0.5 | 0.2 |
| 86.3 to 88.9 | 0.1 | 1.2 | 2.4 | 4.5 | 6.0 | 2.1 |
| 88.9 to 91.5 | 0.4 | 4.3 | 9.0 | 16.8 | 23.6 | 8.1 |
| 91.5 to 94.1 | 0.5 | 4.7 | 10.0 | 19.4 | 25.9 | 8.9 |
| 94.1 to 96.7 | 0.7 | 6.2 | 13.6 | 26.4 | 35.4 | 11.9 |
| 96.7 to 99.3 | 0.6 | 3.7 | 8.0 | 15.6 | 23.1 | 7.3 |
| 99.3 to 102.0 | 1.1 | 4.9 | 11.3 | 23.3 | 31.0 | 10.1 |
| 102.0 to 104.6 | 1.1 | 4.9 | 11.1 | 22.4 | 31.8 | 9.9 |
| 104.6 to 107.2 | 0.2 | 0.8 | 1.7 | 3.4 | 4.9 | 1.4 |

These are the peaks of the mean spectrum at 20 K. A peak is a bin, 1.31 meV wide, that stands over three combined standard errors above the dip between it and any higher one. The search starts after the first bin that lies wholly above 0.1 THz, and at most the ten highest are listed.

| Energy (meV) | THz | S (fm² per meV and atom) | Standard error of S over ten batches of directions |
| --- | --- | --- | --- |
| 8.5 | 2.05 | 0.1635 | ±0.0035 |
| 16.3 | 3.95 | 0.1372 | ±0.0018 |
| 24.2 | 5.85 | 0.1102 | ±0.0009 |
| 33.3 | 8.06 | 0.0163 | ±0.0005 |
| 42.5 | 10.27 | 0.0125 | ±0.0002 |
| 47.7 | 11.54 | 0.0569 | ±0.0008 |
| 56.9 | 13.75 | 0.0386 | ±0.0008 |
| 90.8 | 21.97 | 0.0164 | ±0.0004 |
| 94.8 | 22.91 | 0.0232 | ±0.0003 |
| 102.6 | 24.81 | 0.0294 | ±0.0005 |

### Limits

As a test, six supercells were drawn from the harmonic phonons' own distribution of displacements, with zero-point motion. This is the rms force that the harmonic constants miss in them, as a share of the whole, at the first of 100, 300 and 600 K where it passes 40%. A large share need not shift an element's mean frequency much.

| T (K) | All atoms of ordering F2-1 | O | Se | Sr | Ba | Pb |
| --- | --- | --- | --- | --- | --- | --- |
| 300 | 29% | 30% | 25% | 38% | 30% | 58% |
| 600 | 41% | 44% | 32% | 60% | 40% | 69% |

| T (K) | All atoms of ordering F2-99 | O | Se | Sr | Pb | Ba |
| --- | --- | --- | --- | --- | --- | --- |
| 300 | 31% | 33% | 27% | 43% | 45% | 31% |
| 600 | 54% | 57% | 37% | 86% | 66% | 45% |

The bars cover the sampling alone. Incoherent scattering, absorption, scattering by several phonons and the modes' widths are left out, as is which Q and E an instrument can reach. With the force constants interpolated between the supercell's own wave vectors, ordering F2-99 has imaginary modes down to 0.28i THz, which are left out of any sum that meets them. At q = (−1/16, 1/16, −1/4) in the conventional cell's reciprocal axes, interpolation gives 0.28i THz, and a supercell that holds that wave vector gives 0.39 THz. So that mode is an artefact of the interpolation. In ordering F2-1 41% of the rms force at 600 K isn't harmonic, so its values at that temperature and above are rough. For Pb in ordering F2-1 58% of the rms force isn't harmonic at 300 K, so that element's motion is rough from there. In ordering F2-99 54% of the rms force at 600 K isn't harmonic, so its values at that temperature and above are rough. For Pb in ordering F2-99 45% of the rms force isn't harmonic at 300 K, so that element's motion is rough from there. No separate long-range electric term is added to the phonons, so the splitting of longitudinal from transverse optical modes is missing at Γ and rough near it.

## Local structure and the atoms' vibrations of polymorph F2

The phonons here are calculated in the learned interatomic potential that was used for the structure search.

Total scattering and X-ray absorption fine structure see distances between atoms, blurred by vibration. Neighbours tend to move together, so the blur is less than their separate motions would give. For two atoms joined by the unit vector d, the mean square relative displacement is σ² = d·U₁·d + d·U₂·d − 2⟨(d·u₁)(d·u₂)⟩, where U is an atom's own mean square displacement and the last term is summed over all the phonons with their phases.

Polymorph F2 is an ensemble of orderings. This covers ordering F2-1 (P1, 60 atoms) and ordering F2-99 (P1, 60 atoms), which stand for 63% and 33% of its weight at 300 K, each for itself and for any uncalculated orderings that are assigned to it.

### Ordering F2-1

The phonons are the learned potential's, from a supercell of 420 atoms and a mesh of 8×6×6 wave vectors. Distances are those of its static structure, with no thermal expansion.

#### Near contacts

Each row is a set of contacts that symmetry makes equal, in the first shell of its two elements. Two elements are listed if their shortest distance is within 1.25 times the larger of their nearest-neighbour distances. A shell ends at the widest gap in their distances that begins within 1.35 times the shortest. σ² is in Å². The last column is the share of the two atoms' separate motion at 300 K that their moving together removes.

| Pair | Length (Å) | In the primitive cell | σ² at 20 K | σ² at 100 K | σ² at 200 K | σ² at 300 K | σ² at 450 K | σ² at 600 K | Correlation |
| --- | --- | --- | --- | --- | --- | --- | --- | --- | --- |
| Se–O | 1.665 | 1 | 0.0015 | 0.0015 | 0.0016 | 0.0017 | 0.0019 | 0.0022 | 92% |
| Se–O | 1.680 | 1 | 0.0016 | 0.0016 | 0.0016 | 0.0017 | 0.0019 | 0.0022 | 90% |
| Se–O | 1.684 | 1 | 0.0016 | 0.0016 | 0.0016 | 0.0017 | 0.0019 | 0.0022 | 90% |
| Se–O | 1.685 | 1 | 0.0016 | 0.0016 | 0.0016 | 0.0017 | 0.0020 | 0.0023 | 90% |
| Se–O | 1.685 | 1 | 0.0016 | 0.0016 | 0.0016 | 0.0017 | 0.0019 | 0.0022 | 91% |
| Se–O | 1.685 | 1 | 0.0016 | 0.0016 | 0.0017 | 0.0017 | 0.0020 | 0.0023 | 91% |
| Se–O | 1.686 | 1 | 0.0016 | 0.0016 | 0.0016 | 0.0017 | 0.0019 | 0.0022 | 90% |
| Se–O | 1.687 | 1 | 0.0016 | 0.0016 | 0.0016 | 0.0017 | 0.0019 | 0.0022 | 92% |
| Se–O | 1.687 | 1 | 0.0016 | 0.0016 | 0.0016 | 0.0017 | 0.0020 | 0.0023 | 92% |
| Se–O | 1.687 | 1 | 0.0016 | 0.0016 | 0.0017 | 0.0018 | 0.0020 | 0.0023 | 89% |
| Se–O | 1.688 | 1 | 0.0016 | 0.0016 | 0.0016 | 0.0017 | 0.0020 | 0.0023 | 90% |
| Se–O | 1.690 | 1 | 0.0016 | 0.0016 | 0.0016 | 0.0017 | 0.0020 | 0.0023 | 91% |
| Se–O | 1.690 | 1 | 0.0016 | 0.0016 | 0.0016 | 0.0017 | 0.0020 | 0.0023 | 92% |
| Se–O | 1.691 | 1 | 0.0016 | 0.0016 | 0.0017 | 0.0017 | 0.0020 | 0.0023 | 90% |
| Se–O | 1.691 | 1 | 0.0016 | 0.0016 | 0.0017 | 0.0017 | 0.0020 | 0.0023 | 92% |
| Se–O | 1.691 | 1 | 0.0016 | 0.0016 | 0.0017 | 0.0018 | 0.0020 | 0.0023 | 91% |
| Se–O | 1.691 | 1 | 0.0016 | 0.0016 | 0.0017 | 0.0018 | 0.0020 | 0.0023 | 92% |
| Se–O | 1.691 | 1 | 0.0016 | 0.0017 | 0.0017 | 0.0018 | 0.0020 | 0.0023 | 93% |
| Se–O | 1.692 | 1 | 0.0016 | 0.0016 | 0.0017 | 0.0018 | 0.0020 | 0.0023 | 90% |
| Se–O | 1.693 | 1 | 0.0017 | 0.0017 | 0.0017 | 0.0018 | 0.0021 | 0.0024 | 92% |
| Se–O | 1.694 | 1 | 0.0017 | 0.0017 | 0.0017 | 0.0018 | 0.0021 | 0.0025 | 93% |
| Se–O | 1.694 | 1 | 0.0016 | 0.0016 | 0.0017 | 0.0018 | 0.0020 | 0.0023 | 91% |
| Se–O | 1.695 | 1 | 0.0016 | 0.0017 | 0.0017 | 0.0018 | 0.0020 | 0.0023 | 91% |
| Se–O | 1.696 | 1 | 0.0016 | 0.0017 | 0.0017 | 0.0018 | 0.0020 | 0.0023 | 91% |
| Se–O | 1.696 | 1 | 0.0017 | 0.0017 | 0.0017 | 0.0018 | 0.0021 | 0.0025 | 91% |
| Se–O | 1.697 | 1 | 0.0016 | 0.0017 | 0.0017 | 0.0018 | 0.0020 | 0.0024 | 92% |
| Se–O | 1.697 | 1 | 0.0017 | 0.0017 | 0.0017 | 0.0018 | 0.0020 | 0.0024 | 92% |
| Se–O | 1.697 | 1 | 0.0017 | 0.0017 | 0.0017 | 0.0018 | 0.0020 | 0.0023 | 92% |
| Se–O | 1.698 | 1 | 0.0017 | 0.0017 | 0.0018 | 0.0019 | 0.0022 | 0.0025 | 91% |
| Se–O | 1.698 | 1 | 0.0017 | 0.0017 | 0.0017 | 0.0018 | 0.0021 | 0.0024 | 89% |
| Se–O | 1.698 | 1 | 0.0017 | 0.0017 | 0.0018 | 0.0019 | 0.0022 | 0.0026 | 91% |
| Se–O | 1.700 | 1 | 0.0017 | 0.0017 | 0.0017 | 0.0018 | 0.0020 | 0.0024 | 92% |
| Se–O | 1.707 | 1 | 0.0017 | 0.0017 | 0.0018 | 0.0019 | 0.0022 | 0.0026 | 91% |
| Se–O | 1.709 | 1 | 0.0017 | 0.0018 | 0.0018 | 0.0019 | 0.0022 | 0.0026 | 92% |
| Se–O | 1.709 | 1 | 0.0018 | 0.0018 | 0.0018 | 0.0019 | 0.0022 | 0.0027 | 90% |
| Se–O | 1.713 | 1 | 0.0018 | 0.0018 | 0.0018 | 0.0019 | 0.0022 | 0.0026 | 90% |
| Sr–O | 2.549 | 1 | 0.0047 | 0.0053 | 0.0073 | 0.0098 | 0.0140 | 0.0183 | 62% |
| Sr–O | 2.556 | 1 | 0.0041 | 0.0046 | 0.0063 | 0.0084 | 0.0118 | 0.0153 | 60% |
| Sr–O | 2.561 | 1 | 0.0044 | 0.0052 | 0.0075 | 0.0102 | 0.0145 | 0.0190 | 56% |
| Sr–O | 2.566 | 1 | 0.0046 | 0.0056 | 0.0081 | 0.0111 | 0.0158 | 0.0207 | 54% |
| Sr–O | 2.580 | 1 | 0.0045 | 0.0052 | 0.0075 | 0.0101 | 0.0145 | 0.0189 | 51% |
| Sr–O | 2.583 | 1 | 0.0045 | 0.0054 | 0.0079 | 0.0108 | 0.0154 | 0.0202 | 50% |
| Sr–O | 2.599 | 1 | 0.0047 | 0.0057 | 0.0084 | 0.0115 | 0.0165 | 0.0216 | 50% |
| Sr–O | 2.600 | 1 | 0.0049 | 0.0058 | 0.0084 | 0.0116 | 0.0166 | 0.0218 | 52% |
| Sr–O | 2.601 | 1 | 0.0049 | 0.0063 | 0.0097 | 0.0135 | 0.0195 | 0.0256 | 54% |
| Sr–O | 2.613 | 1 | 0.0048 | 0.0056 | 0.0080 | 0.0109 | 0.0156 | 0.0205 | 58% |
| Sr–O | 2.615 | 1 | 0.0055 | 0.0067 | 0.0100 | 0.0138 | 0.0200 | 0.0263 | 52% |
| Sr–O | 2.619 | 1 | 0.0049 | 0.0059 | 0.0087 | 0.0121 | 0.0173 | 0.0227 | 49% |
| Sr–O | 2.621 | 1 | 0.0054 | 0.0066 | 0.0097 | 0.0134 | 0.0194 | 0.0254 | 54% |
| Sr–O | 2.622 | 1 | 0.0049 | 0.0062 | 0.0094 | 0.0131 | 0.0189 | 0.0249 | 48% |
| Sr–O | 2.623 | 1 | 0.0050 | 0.0058 | 0.0083 | 0.0114 | 0.0163 | 0.0213 | 54% |
| Sr–O | 2.624 | 1 | 0.0051 | 0.0064 | 0.0096 | 0.0134 | 0.0193 | 0.0254 | 49% |
| Sr–O | 2.646 | 1 | 0.0052 | 0.0065 | 0.0098 | 0.0136 | 0.0196 | 0.0258 | 46% |
| Sr–O | 2.651 | 1 | 0.0051 | 0.0062 | 0.0092 | 0.0127 | 0.0182 | 0.0239 | 49% |
| Sr–O | 2.652 | 1 | 0.0051 | 0.0062 | 0.0092 | 0.0127 | 0.0183 | 0.0240 | 48% |
| Sr–O | 2.655 | 1 | 0.0060 | 0.0076 | 0.0118 | 0.0165 | 0.0240 | 0.0316 | 41% |
| Sr–O | 2.660 | 1 | 0.0051 | 0.0065 | 0.0101 | 0.0141 | 0.0204 | 0.0268 | 41% |
| Sr–O | 2.707 | 1 | 0.0059 | 0.0075 | 0.0117 | 0.0164 | 0.0238 | 0.0313 | 41% |
| Sr–O | 2.715 | 1 | 0.0063 | 0.0084 | 0.0133 | 0.0189 | 0.0275 | 0.0363 | 38% |
| Sr–O | 2.722 | 1 | 0.0064 | 0.0085 | 0.0134 | 0.0189 | 0.0276 | 0.0365 | 40% |
| Sr–O | 2.733 | 1 | 0.0059 | 0.0077 | 0.0120 | 0.0169 | 0.0245 | 0.0323 | 36% |
| Sr–O | 2.735 | 1 | 0.0064 | 0.0092 | 0.0149 | 0.0212 | 0.0310 | 0.0410 | 35% |
| Sr–O | 2.804 | 1 | 0.0077 | 0.0120 | 0.0203 | 0.0294 | 0.0433 | 0.0573 | 14% |
| Sr–O | 2.868 | 1 | 0.0088 | 0.0146 | 0.0255 | 0.0372 | 0.0549 | 0.0729 | 5% |
| Sr–O | 2.908 | 1 | 0.0091 | 0.0156 | 0.0275 | 0.0401 | 0.0594 | 0.0788 | 4% |
| Sr–O | 2.941 | 1 | 0.0098 | 0.0178 | 0.0319 | 0.0466 | 0.0691 | 0.0918 | −1% |
| Sr–O | 2.959 | 1 | 0.0091 | 0.0153 | 0.0269 | 0.0392 | 0.0581 | 0.0770 | −2% |
| Sr–O | 3.016 | 1 | 0.0134 | 0.0312 | 0.0586 | 0.0867 | 0.1292 | 0.1719 | −21% |
| Sr–O | 3.111 | 1 | 0.0095 | 0.0176 | 0.0315 | 0.0462 | 0.0684 | 0.0909 | −9% |
| Sr–O | 3.319 | 1 | 0.0125 | 0.0276 | 0.0514 | 0.0759 | 0.1131 | 0.1504 | −23% |
| Sr–O | 3.365 | 1 | 0.0102 | 0.0193 | 0.0349 | 0.0511 | 0.0759 | 0.1008 | −14% |
| Ba–O | 2.707 | 1 | 0.0041 | 0.0047 | 0.0065 | 0.0088 | 0.0124 | 0.0162 | 57% |
| Ba–O | 2.716 | 1 | 0.0041 | 0.0048 | 0.0068 | 0.0092 | 0.0131 | 0.0172 | 52% |
| Ba–O | 2.733 | 1 | 0.0044 | 0.0052 | 0.0076 | 0.0104 | 0.0149 | 0.0195 | 52% |
| Ba–O | 2.733 | 1 | 0.0047 | 0.0061 | 0.0094 | 0.0132 | 0.0191 | 0.0251 | 53% |
| Ba–O | 2.734 | 1 | 0.0045 | 0.0054 | 0.0080 | 0.0109 | 0.0157 | 0.0205 | 51% |
| Ba–O | 2.750 | 1 | 0.0050 | 0.0062 | 0.0095 | 0.0132 | 0.0191 | 0.0251 | 47% |
| Ba–O | 2.750 | 1 | 0.0045 | 0.0054 | 0.0080 | 0.0110 | 0.0158 | 0.0207 | 47% |
| Ba–O | 2.754 | 1 | 0.0048 | 0.0058 | 0.0086 | 0.0120 | 0.0172 | 0.0226 | 47% |
| Ba–O | 2.755 | 1 | 0.0047 | 0.0059 | 0.0089 | 0.0123 | 0.0178 | 0.0233 | 47% |
| Ba–O | 2.760 | 1 | 0.0046 | 0.0053 | 0.0075 | 0.0103 | 0.0147 | 0.0192 | 51% |
| Ba–O | 2.763 | 1 | 0.0047 | 0.0058 | 0.0088 | 0.0121 | 0.0175 | 0.0230 | 48% |
| Ba–O | 2.770 | 1 | 0.0048 | 0.0057 | 0.0084 | 0.0115 | 0.0165 | 0.0217 | 50% |
| Ba–O | 2.776 | 1 | 0.0049 | 0.0060 | 0.0090 | 0.0125 | 0.0180 | 0.0237 | 50% |
| Ba–O | 2.779 | 1 | 0.0048 | 0.0072 | 0.0121 | 0.0173 | 0.0253 | 0.0334 | 41% |
| Ba–O | 2.780 | 1 | 0.0047 | 0.0056 | 0.0080 | 0.0110 | 0.0158 | 0.0207 | 49% |
| Ba–O | 2.783 | 1 | 0.0050 | 0.0063 | 0.0094 | 0.0131 | 0.0190 | 0.0249 | 47% |
| Ba–O | 2.793 | 1 | 0.0048 | 0.0056 | 0.0082 | 0.0112 | 0.0160 | 0.0210 | 47% |
| Ba–O | 2.793 | 1 | 0.0046 | 0.0056 | 0.0083 | 0.0115 | 0.0166 | 0.0217 | 45% |
| Ba–O | 2.794 | 1 | 0.0052 | 0.0064 | 0.0096 | 0.0133 | 0.0193 | 0.0253 | 47% |
| Ba–O | 2.795 | 1 | 0.0048 | 0.0057 | 0.0082 | 0.0113 | 0.0162 | 0.0213 | 48% |
| Ba–O | 2.798 | 1 | 0.0048 | 0.0060 | 0.0090 | 0.0124 | 0.0179 | 0.0235 | 43% |
| Ba–O | 2.799 | 1 | 0.0054 | 0.0066 | 0.0100 | 0.0139 | 0.0201 | 0.0264 | 46% |
| Ba–O | 2.800 | 1 | 0.0050 | 0.0064 | 0.0098 | 0.0136 | 0.0197 | 0.0259 | 44% |
| Ba–O | 2.800 | 1 | 0.0055 | 0.0067 | 0.0102 | 0.0142 | 0.0206 | 0.0271 | 49% |
| Ba–O | 2.803 | 1 | 0.0049 | 0.0059 | 0.0087 | 0.0120 | 0.0172 | 0.0226 | 46% |
| Ba–O | 2.811 | 1 | 0.0054 | 0.0066 | 0.0099 | 0.0138 | 0.0199 | 0.0262 | 45% |
| Ba–O | 2.811 | 1 | 0.0051 | 0.0065 | 0.0099 | 0.0138 | 0.0200 | 0.0264 | 40% |
| Ba–O | 2.814 | 1 | 0.0051 | 0.0065 | 0.0099 | 0.0139 | 0.0201 | 0.0264 | 43% |
| Ba–O | 2.820 | 1 | 0.0054 | 0.0067 | 0.0101 | 0.0140 | 0.0203 | 0.0267 | 45% |
| Ba–O | 2.821 | 1 | 0.0054 | 0.0076 | 0.0125 | 0.0177 | 0.0259 | 0.0342 | 37% |
| Ba–O | 2.822 | 1 | 0.0055 | 0.0069 | 0.0104 | 0.0146 | 0.0211 | 0.0278 | 46% |
| Ba–O | 2.828 | 1 | 0.0054 | 0.0068 | 0.0103 | 0.0144 | 0.0209 | 0.0275 | 42% |
| Ba–O | 2.838 | 1 | 0.0050 | 0.0060 | 0.0089 | 0.0124 | 0.0178 | 0.0234 | 42% |
| Ba–O | 2.839 | 1 | 0.0055 | 0.0074 | 0.0116 | 0.0164 | 0.0238 | 0.0314 | 37% |
| Ba–O | 2.839 | 1 | 0.0051 | 0.0063 | 0.0094 | 0.0131 | 0.0188 | 0.0248 | 41% |
| Ba–O | 2.840 | 1 | 0.0056 | 0.0072 | 0.0112 | 0.0158 | 0.0229 | 0.0302 | 40% |
| Ba–O | 2.847 | 1 | 0.0052 | 0.0064 | 0.0097 | 0.0135 | 0.0195 | 0.0257 | 40% |
| Ba–O | 2.850 | 1 | 0.0054 | 0.0069 | 0.0106 | 0.0149 | 0.0215 | 0.0284 | 46% |
| Ba–O | 2.864 | 1 | 0.0057 | 0.0073 | 0.0113 | 0.0158 | 0.0230 | 0.0303 | 42% |
| Ba–O | 2.880 | 1 | 0.0061 | 0.0080 | 0.0126 | 0.0178 | 0.0260 | 0.0343 | 37% |
| Ba–O | 2.882 | 1 | 0.0059 | 0.0077 | 0.0121 | 0.0170 | 0.0248 | 0.0327 | 39% |
| Ba–O | 2.886 | 1 | 0.0057 | 0.0075 | 0.0118 | 0.0167 | 0.0242 | 0.0320 | 33% |
| Ba–O | 2.898 | 1 | 0.0064 | 0.0091 | 0.0148 | 0.0211 | 0.0309 | 0.0408 | 32% |
| Ba–O | 2.906 | 1 | 0.0065 | 0.0091 | 0.0149 | 0.0213 | 0.0312 | 0.0412 | 32% |
| Ba–O | 2.921 | 1 | 0.0067 | 0.0096 | 0.0158 | 0.0227 | 0.0332 | 0.0439 | 31% |
| Ba–O | 2.933 | 1 | 0.0061 | 0.0080 | 0.0126 | 0.0179 | 0.0261 | 0.0344 | 34% |
| Ba–O | 2.947 | 1 | 0.0065 | 0.0093 | 0.0152 | 0.0218 | 0.0319 | 0.0422 | 28% |
| Ba–O | 2.953 | 1 | 0.0065 | 0.0094 | 0.0154 | 0.0221 | 0.0324 | 0.0428 | 27% |
| Ba–O | 2.960 | 1 | 0.0063 | 0.0087 | 0.0140 | 0.0199 | 0.0291 | 0.0385 | 29% |
| Ba–O | 2.970 | 1 | 0.0066 | 0.0094 | 0.0154 | 0.0220 | 0.0323 | 0.0427 | 27% |
| Ba–O | 2.975 | 1 | 0.0063 | 0.0086 | 0.0139 | 0.0198 | 0.0290 | 0.0383 | 29% |
| Ba–O | 2.975 | 1 | 0.0079 | 0.0124 | 0.0213 | 0.0309 | 0.0455 | 0.0604 | 19% |
| Ba–O | 3.049 | 1 | 0.0079 | 0.0129 | 0.0222 | 0.0323 | 0.0477 | 0.0632 | 12% |
| Ba–O | 3.095 | 1 | 0.0087 | 0.0153 | 0.0271 | 0.0395 | 0.0585 | 0.0776 | 10% |
| Ba–O | 3.192 | 1 | 0.0109 | 0.0238 | 0.0440 | 0.0650 | 0.0967 | 0.1285 | −12% |
| Pb–O | 2.396 | 1 | 0.0044 | 0.0055 | 0.0080 | 0.0110 | 0.0159 | 0.0208 | 68% |
| Pb–O | 2.398 | 1 | 0.0037 | 0.0047 | 0.0069 | 0.0094 | 0.0134 | 0.0175 | 64% |
| Pb–O | 2.443 | 1 | 0.0042 | 0.0056 | 0.0086 | 0.0120 | 0.0173 | 0.0227 | 46% |
| Pb–O | 2.469 | 1 | 0.0043 | 0.0061 | 0.0096 | 0.0135 | 0.0195 | 0.0257 | 50% |
| Pb–O | 2.550 | 1 | 0.0063 | 0.0098 | 0.0164 | 0.0236 | 0.0347 | 0.0459 | 29% |
| Pb–O | 2.635 | 1 | 0.0076 | 0.0128 | 0.0223 | 0.0324 | 0.0479 | 0.0635 | 18% |
| Pb–O | 2.643 | 1 | 0.0060 | 0.0095 | 0.0159 | 0.0229 | 0.0337 | 0.0445 | 35% |
| Pb–O | 2.683 | 1 | 0.0058 | 0.0101 | 0.0174 | 0.0251 | 0.0369 | 0.0489 | 26% |
| Pb–O | 2.767 | 1 | 0.0096 | 0.0212 | 0.0390 | 0.0574 | 0.0854 | 0.1135 | −9% |
| Pb–O | 2.791 | 1 | 0.0077 | 0.0129 | 0.0224 | 0.0326 | 0.0481 | 0.0638 | 8% |
| Pb–O | 2.812 | 1 | 0.0084 | 0.0163 | 0.0293 | 0.0430 | 0.0638 | 0.0847 | −4% |
| Pb–O | 2.834 | 1 | 0.0066 | 0.0103 | 0.0175 | 0.0253 | 0.0372 | 0.0492 | 20% |
| Pb–O | 2.977 | 1 | 0.0093 | 0.0202 | 0.0372 | 0.0547 | 0.0814 | 0.1082 | −10% |
| Pb–O | 3.016 | 1 | 0.0071 | 0.0123 | 0.0214 | 0.0311 | 0.0459 | 0.0608 | 12% |
| Pb–O | 3.126 | 1 | 0.0101 | 0.0226 | 0.0418 | 0.0616 | 0.0917 | 0.1219 | −19% |
| Pb–O | 3.176 | 1 | 0.0119 | 0.0287 | 0.0539 | 0.0798 | 0.1189 | 0.1582 | −28% |

Where a shell is narrow, a measurement sees its thermal σ² and the static variance of its lengths added together. By kind, and split at any gap of over 0.2 Å, these are:

| Pair | Contacts in the primitive cell | Mean length (Å) | Static variance (Å²) | Thermal σ² at 20 K (Å²) | At 300 K | Range of lengths (Å) | Range of σ² at 300 K |
| --- | --- | --- | --- | --- | --- | --- | --- |
| Se–O | 36 | 1.693 | 0.0001 | 0.0016 | 0.0018 | 1.665 to 1.713 | 0.0017 to 0.0019 |
| Sr–O from 2.55 Å | 33 | 2.697 | 0.0204 | 0.0061 | 0.0204 | 2.549 to 3.111 | 0.0084 to 0.0867 |
| Sr–O from 3.32 Å | 2 | 3.342 | 0.0005 | 0.0113 | 0.0635 | 3.319 to 3.365 | 0.0511 to 0.0759 |
| Ba–O | 55 | 2.842 | 0.0092 | 0.0055 | 0.0166 | 2.707 to 3.192 | 0.0088 to 0.0650 |
| Pb–O | 16 | 2.732 | 0.0590 | 0.0071 | 0.0335 | 2.396 to 3.176 | 0.0094 to 0.0798 |

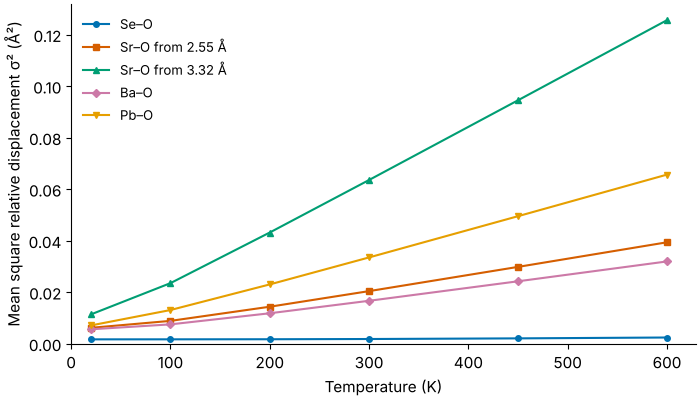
The mean σ² of each kind of near contact in ordering F2-1. A stiff bond has a small value that rises slowly.

#### Pair distribution

Every pair within 13.5 Å adds a Gaussian of variance σ² at its distance. With ρᵢⱼ(r) the pairs of two elements per Å and per atom, each counted from both of its atoms, ρ the atoms per Å³ and w an element's weight, G(r) = Σ wᵢ·wⱼ·ρᵢⱼ(r)/(⟨w⟩²·r) − 4πr·ρ. Here ρ = 1/16.247. For X-rays w is taken as the atomic number, and for neutrons it is the natural element's scattering length in pymatgen's table. At 300 K, in 1/Å²:

| r (Å) | X-rays | neutrons |
| --- | --- | --- |
| 1.20 | −0.93 | −0.93 |
| 1.30 | −1.01 | −1.01 |
| 1.40 | −1.08 | −1.08 |
| 1.50 | −1.16 | −1.16 |
| 1.60 | −0.87 | −0.47 |
| 1.70 | 2.16 | 6.05 |
| 1.80 | −1.24 | −1.07 |
| 1.90 | −1.47 | −1.47 |
| 2.00 | −1.55 | −1.55 |
| 2.10 | −1.62 | −1.62 |
| 2.20 | −1.66 | −1.65 |
| 2.30 | −1.58 | −1.56 |
| 2.40 | −1.37 | −1.26 |
| 2.50 | −0.97 | −0.23 |
| 2.60 | −0.24 | 1.84 |
| 2.70 | 0.27 | 1.65 |
| 2.80 | 0.30 | 0.83 |
| 2.90 | −0.32 | 0.30 |
| 3.00 | −1.13 | −0.35 |
| 3.10 | −1.60 | −0.73 |
| 3.20 | −1.49 | −0.67 |
| 3.30 | −0.63 | −0.15 |
| 3.40 | 0.66 | 0.46 |
| 3.50 | 2.43 | 0.86 |
| 3.60 | 3.62 | 0.90 |
| 3.70 | 3.14 | 0.51 |
| 3.80 | 1.97 | −0.08 |
| 3.90 | 0.31 | −0.70 |
| 4.00 | −0.86 | −0.90 |
| 4.10 | −0.94 | −0.51 |
| 4.20 | −0.36 | 0.09 |
| 4.30 | 0.68 | 0.65 |
| 4.40 | 1.98 | 1.05 |
| 4.50 | 2.75 | 1.08 |
| 4.60 | 2.28 | 0.76 |
| 4.70 | 0.92 | 0.27 |
| 4.80 | −0.38 | −0.14 |
| 4.90 | −1.09 | −0.29 |
| 5.00 | −1.38 | −0.24 |
| 5.10 | −1.48 | −0.21 |
| 5.20 | −1.55 | −0.36 |
| 5.30 | −1.55 | −0.52 |
| 5.40 | −1.26 | −0.36 |
| 5.50 | −0.62 | 0.11 |
| 5.60 | −0.03 | 0.50 |
| 5.70 | −0.03 | 0.46 |
| 5.80 | −0.65 | −0.02 |
| 5.90 | −1.35 | −0.63 |
| 6.00 | −1.69 | −0.99 |
| 6.10 | −1.64 | −1.01 |
| 6.20 | −1.21 | −0.84 |
| 6.30 | −0.68 | −0.63 |
| 6.40 | −0.18 | −0.34 |
| 6.50 | 0.67 | 0.13 |
| 6.60 | 1.81 | 0.69 |
| 6.70 | 2.42 | 1.03 |
| 6.80 | 1.91 | 0.90 |
| 6.90 | 0.91 | 0.59 |
| 7.00 | 0.47 | 0.51 |
| 7.10 | 0.81 | 0.69 |
| 7.20 | 1.17 | 0.86 |
| 7.30 | 0.82 | 0.66 |
| 7.40 | 0.17 | 0.16 |
| 7.50 | −0.10 | −0.26 |
| 7.60 | 0.08 | −0.43 |
| 7.70 | 0.38 | −0.43 |
| 7.80 | 0.42 | −0.46 |
| 7.90 | 0.02 | −0.55 |
| 8.00 | −0.60 | −0.57 |

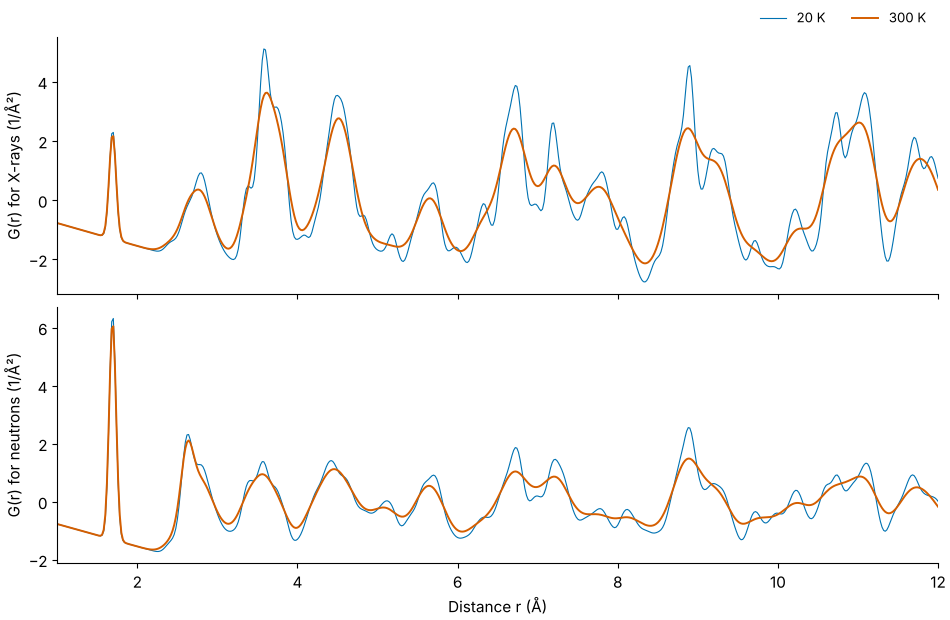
The reduced pair distribution function of ordering F2-1 at 20 and 300 K, weighted for X-rays and for neutrons. The peaks' widths come from harmonic vibration alone, with no instrument's blur.

#### Kinetic energies and isotopes

An atom's kinetic energy K is half of its share of every mode's energy, and its mean force constant is its mass times its mean square angular frequency. K exceeds the classical 3kT/2 by an amount that, when hot, goes as the force constant over the mass, so among one element's sites the stiffest draws the heavy isotopes most. Modes too soft to count elsewhere are given their classical energy here. For a nominal isotope one unit heavier than the element's mean mass m, whether or not it has one, ln β = (K/kT − 3/2)/(m + 1), to first order in the mass. For the first site below at 300 K that is (53.798/25.852 − 1.5)/(16.00 + 1) = 34.18×10⁻³. Between two phases at equilibrium the difference of their 1000 ln β is the vibrational part of the fractionation, per thousand. In the heaviest elements the nucleus's size matters more.

| Element | Atoms | Nearest neighbour (Å) | K at 20 K (meV) | K at 300 K | K at 600 K | Force constant (N/m) | 1000 ln β at 300 K | At 600 K |
| --- | --- | --- | --- | --- | --- | --- | --- | --- |
| O | 1 | 1.697 | 38.409 | 53.798 | 85.938 | 222 | 34.18 | 9.54 |
| O | 1 | 1.695 | 39.179 | 54.011 | 86.040 | 225 | 34.66 | 9.65 |
| O | 1 | 1.700 | 38.635 | 53.778 | 85.904 | 221 | 34.13 | 9.50 |
| O | 1 | 1.690 | 39.861 | 54.430 | 86.295 | 232 | 35.62 | 9.94 |
| O | 1 | 1.694 | 37.624 | 53.610 | 85.850 | 220 | 33.75 | 9.44 |
| O | 1 | 1.680 | 36.552 | 53.439 | 85.818 | 220 | 33.36 | 9.40 |
| O | 1 | 1.709 | 37.339 | 52.862 | 85.337 | 205 | 32.05 | 8.85 |
| O | 1 | 1.692 | 37.294 | 53.415 | 85.753 | 218 | 33.31 | 9.33 |
| O | 1 | 1.685 | 37.595 | 53.659 | 85.919 | 222 | 33.86 | 9.51 |
| O | 1 | 1.694 | 39.356 | 54.182 | 86.151 | 228 | 35.05 | 9.78 |
| O | 1 | 1.684 | 38.239 | 53.899 | 86.045 | 226 | 34.41 | 9.66 |
| O | 1 | 1.690 | 39.627 | 54.427 | 86.302 | 232 | 35.61 | 9.95 |
| O | 1 | 1.687 | 38.810 | 54.055 | 86.105 | 227 | 34.76 | 9.73 |
| O | 1 | 1.697 | 39.426 | 54.237 | 86.172 | 228 | 35.18 | 9.80 |
| O | 1 | 1.685 | 40.040 | 54.631 | 86.425 | 235 | 36.07 | 10.09 |
| O | 1 | 1.698 | 37.273 | 53.245 | 85.616 | 213 | 32.92 | 9.17 |
| O | 1 | 1.696 | 39.943 | 54.336 | 86.208 | 229 | 35.40 | 9.84 |
| O | 1 | 1.691 | 36.705 | 53.240 | 85.668 | 216 | 32.91 | 9.23 |
| O | 1 | 1.687 | 39.152 | 54.360 | 86.291 | 232 | 35.46 | 9.94 |
| O | 1 | 1.687 | 37.152 | 53.444 | 85.789 | 219 | 33.37 | 9.37 |
| O | 1 | 1.698 | 37.114 | 53.007 | 85.481 | 210 | 32.38 | 9.02 |
| O | 1 | 1.691 | 38.519 | 53.901 | 86.012 | 224 | 34.41 | 9.62 |
| O | 1 | 1.691 | 36.310 | 53.111 | 85.589 | 213 | 32.61 | 9.14 |
| O | 1 | 1.698 | 38.175 | 53.622 | 85.828 | 219 | 33.78 | 9.41 |
| O | 1 | 1.707 | 38.790 | 53.555 | 85.729 | 216 | 33.63 | 9.30 |
| O | 1 | 1.709 | 39.925 | 53.884 | 85.870 | 219 | 34.37 | 9.46 |
| O | 1 | 1.693 | 37.820 | 53.474 | 85.749 | 217 | 33.44 | 9.32 |
| O | 1 | 1.691 | 37.170 | 53.462 | 85.786 | 219 | 33.41 | 9.36 |
| O | 1 | 1.691 | 37.748 | 53.494 | 85.772 | 218 | 33.49 | 9.35 |
| O | 1 | 1.685 | 34.784 | 52.592 | 85.324 | 207 | 31.43 | 8.84 |
| O | 1 | 1.697 | 38.936 | 53.911 | 85.978 | 223 | 34.44 | 9.58 |
| O | 1 | 1.665 | 36.774 | 54.097 | 86.306 | 235 | 34.86 | 9.96 |
| O | 1 | 1.688 | 37.226 | 53.475 | 85.802 | 219 | 33.44 | 9.38 |
| O | 1 | 1.713 | 40.995 | 54.459 | 86.187 | 227 | 35.68 | 9.82 |
| O | 1 | 1.686 | 36.575 | 53.323 | 85.730 | 217 | 33.10 | 9.30 |
| O | 1 | 1.696 | 37.660 | 53.498 | 85.767 | 218 | 33.50 | 9.34 |
| Se | 1 | 1.694 | 24.519 | 46.992 | 82.113 | 595 | 3.97 | 1.10 |
| Se | 1 | 1.680 | 24.484 | 47.109 | 82.192 | 606 | 4.03 | 1.12 |
| Se | 1 | 1.690 | 24.835 | 47.338 | 82.337 | 626 | 4.14 | 1.16 |
| Se | 1 | 1.686 | 24.723 | 47.311 | 82.322 | 624 | 4.13 | 1.15 |
| Se | 1 | 1.688 | 24.710 | 47.292 | 82.310 | 622 | 4.12 | 1.15 |
| Se | 1 | 1.687 | 24.739 | 47.306 | 82.318 | 624 | 4.13 | 1.15 |
| Se | 1 | 1.687 | 24.435 | 47.039 | 82.151 | 601 | 4.00 | 1.11 |
| Se | 1 | 1.684 | 24.562 | 47.209 | 82.260 | 616 | 4.08 | 1.14 |
| Se | 1 | 1.685 | 24.550 | 47.025 | 82.139 | 599 | 3.99 | 1.11 |
| Se | 1 | 1.685 | 24.121 | 47.163 | 82.237 | 613 | 4.06 | 1.13 |
| Se | 1 | 1.665 | 24.114 | 47.278 | 82.335 | 628 | 4.11 | 1.16 |
| Se | 1 | 1.691 | 23.899 | 47.041 | 82.166 | 603 | 4.00 | 1.11 |
| Sr | 1 | 2.583 | 11.068 | 39.997 | 78.173 | 86 | 0.53 | 0.13 |
| Sr | 1 | 2.549 | 11.682 | 40.141 | 78.246 | 96 | 0.60 | 0.15 |
| Sr | 1 | 2.556 | 11.475 | 40.081 | 78.216 | 92 | 0.57 | 0.14 |
| Sr | 1 | 2.561 | 11.569 | 40.121 | 78.236 | 95 | 0.59 | 0.15 |
| Ba | 1 | 2.707 | 9.407 | 39.670 | 78.007 | 98 | 0.25 | 0.06 |
| Ba | 1 | 2.750 | 9.974 | 39.744 | 78.044 | 107 | 0.27 | 0.07 |
| Ba | 1 | 2.733 | 9.049 | 39.585 | 77.963 | 89 | 0.23 | 0.06 |
| Ba | 1 | 2.750 | 9.637 | 39.684 | 78.013 | 100 | 0.25 | 0.06 |
| Ba | 1 | 2.734 | 9.616 | 39.694 | 78.019 | 101 | 0.26 | 0.06 |
| Ba | 1 | 2.716 | 9.793 | 39.718 | 78.031 | 104 | 0.26 | 0.07 |
| Pb | 1 | 2.398 | 6.660 | 39.282 | 77.812 | 85 | 0.09 | 0.02 |
| Pb | 1 | 2.396 | 6.616 | 39.289 | 77.815 | 86 | 0.09 | 0.02 |

### Ordering F2-99

The phonons are the learned potential's, from a supercell of 420 atoms and a mesh of 8×6×6 wave vectors. Distances are those of its static structure, with no thermal expansion.

#### Near contacts

Each row is a set of contacts that symmetry makes equal, in the first shell of its two elements. Two elements are listed if their shortest distance is within 1.25 times the larger of their nearest-neighbour distances. A shell ends at the widest gap in their distances that begins within 1.35 times the shortest. σ² is in Å². The last column is the share of the two atoms' separate motion at 300 K that their moving together removes.

| Pair | Length (Å) | In the primitive cell | σ² at 20 K | σ² at 100 K | σ² at 200 K | σ² at 300 K | σ² at 450 K | σ² at 600 K | Correlation |
| --- | --- | --- | --- | --- | --- | --- | --- | --- | --- |
| Se–O | 1.671 | 1 | 0.0015 | 0.0015 | 0.0016 | 0.0016 | 0.0018 | 0.0021 | 93% |
| Se–O | 1.680 | 1 | 0.0016 | 0.0016 | 0.0016 | 0.0017 | 0.0019 | 0.0022 | 90% |
| Se–O | 1.682 | 1 | 0.0016 | 0.0016 | 0.0016 | 0.0017 | 0.0019 | 0.0022 | 93% |
| Se–O | 1.682 | 1 | 0.0016 | 0.0016 | 0.0016 | 0.0017 | 0.0019 | 0.0023 | 92% |
| Se–O | 1.683 | 1 | 0.0016 | 0.0016 | 0.0016 | 0.0017 | 0.0019 | 0.0023 | 90% |
| Se–O | 1.684 | 1 | 0.0016 | 0.0016 | 0.0016 | 0.0017 | 0.0020 | 0.0023 | 92% |
| Se–O | 1.686 | 1 | 0.0016 | 0.0016 | 0.0017 | 0.0018 | 0.0020 | 0.0023 | 92% |
| Se–O | 1.686 | 1 | 0.0016 | 0.0016 | 0.0017 | 0.0017 | 0.0020 | 0.0023 | 93% |
| Se–O | 1.686 | 1 | 0.0016 | 0.0016 | 0.0017 | 0.0017 | 0.0020 | 0.0023 | 91% |
| Se–O | 1.687 | 1 | 0.0016 | 0.0016 | 0.0016 | 0.0017 | 0.0019 | 0.0022 | 90% |
| Se–O | 1.688 | 1 | 0.0016 | 0.0016 | 0.0016 | 0.0017 | 0.0019 | 0.0023 | 91% |
| Se–O | 1.688 | 1 | 0.0016 | 0.0016 | 0.0017 | 0.0017 | 0.0020 | 0.0023 | 90% |
| Se–O | 1.689 | 1 | 0.0016 | 0.0016 | 0.0017 | 0.0018 | 0.0020 | 0.0023 | 89% |
| Se–O | 1.689 | 1 | 0.0016 | 0.0016 | 0.0017 | 0.0017 | 0.0020 | 0.0023 | 90% |
| Se–O | 1.690 | 1 | 0.0016 | 0.0016 | 0.0017 | 0.0017 | 0.0020 | 0.0023 | 96% |
| Se–O | 1.690 | 1 | 0.0016 | 0.0017 | 0.0017 | 0.0018 | 0.0020 | 0.0024 | 90% |
| Se–O | 1.690 | 1 | 0.0016 | 0.0016 | 0.0016 | 0.0017 | 0.0019 | 0.0023 | 91% |
| Se–O | 1.690 | 1 | 0.0016 | 0.0016 | 0.0017 | 0.0017 | 0.0020 | 0.0023 | 93% |
| Se–O | 1.690 | 1 | 0.0016 | 0.0016 | 0.0017 | 0.0018 | 0.0020 | 0.0023 | 93% |
| Se–O | 1.691 | 1 | 0.0016 | 0.0017 | 0.0017 | 0.0018 | 0.0020 | 0.0024 | 90% |
| Se–O | 1.693 | 1 | 0.0016 | 0.0016 | 0.0017 | 0.0017 | 0.0020 | 0.0023 | 92% |
| Se–O | 1.694 | 1 | 0.0016 | 0.0016 | 0.0017 | 0.0018 | 0.0020 | 0.0023 | 92% |
| Se–O | 1.695 | 1 | 0.0016 | 0.0017 | 0.0017 | 0.0018 | 0.0020 | 0.0023 | 93% |
| Se–O | 1.695 | 1 | 0.0016 | 0.0016 | 0.0017 | 0.0018 | 0.0020 | 0.0023 | 92% |
| Se–O | 1.696 | 1 | 0.0017 | 0.0017 | 0.0017 | 0.0018 | 0.0020 | 0.0024 | 91% |
| Se–O | 1.697 | 1 | 0.0017 | 0.0017 | 0.0017 | 0.0019 | 0.0021 | 0.0025 | 93% |
| Se–O | 1.698 | 1 | 0.0017 | 0.0017 | 0.0017 | 0.0018 | 0.0021 | 0.0025 | 91% |
| Se–O | 1.699 | 1 | 0.0017 | 0.0017 | 0.0017 | 0.0018 | 0.0021 | 0.0024 | 91% |
| Se–O | 1.700 | 1 | 0.0017 | 0.0017 | 0.0017 | 0.0018 | 0.0020 | 0.0024 | 91% |
| Se–O | 1.702 | 1 | 0.0017 | 0.0017 | 0.0017 | 0.0018 | 0.0021 | 0.0024 | 90% |
| Se–O | 1.703 | 1 | 0.0017 | 0.0017 | 0.0018 | 0.0019 | 0.0022 | 0.0026 | 92% |
| Se–O | 1.704 | 1 | 0.0017 | 0.0017 | 0.0018 | 0.0019 | 0.0022 | 0.0026 | 92% |
| Se–O | 1.704 | 1 | 0.0017 | 0.0017 | 0.0017 | 0.0018 | 0.0021 | 0.0024 | 95% |
| Se–O | 1.707 | 1 | 0.0017 | 0.0017 | 0.0018 | 0.0019 | 0.0022 | 0.0026 | 91% |
| Se–O | 1.709 | 1 | 0.0017 | 0.0018 | 0.0018 | 0.0019 | 0.0022 | 0.0026 | 90% |
| Se–O | 1.721 | 1 | 0.0018 | 0.0018 | 0.0019 | 0.0020 | 0.0023 | 0.0028 | 92% |
| Sr–O | 2.492 | 1 | 0.0038 | 0.0041 | 0.0054 | 0.0072 | 0.0100 | 0.0129 | 61% |
| Sr–O | 2.533 | 1 | 0.0042 | 0.0048 | 0.0067 | 0.0090 | 0.0127 | 0.0166 | 64% |
| Sr–O | 2.537 | 1 | 0.0042 | 0.0048 | 0.0067 | 0.0091 | 0.0129 | 0.0168 | 60% |
| Sr–O | 2.561 | 1 | 0.0048 | 0.0056 | 0.0079 | 0.0108 | 0.0154 | 0.0201 | 53% |
| Sr–O | 2.568 | 1 | 0.0045 | 0.0056 | 0.0082 | 0.0113 | 0.0162 | 0.0212 | 64% |
| Sr–O | 2.579 | 1 | 0.0052 | 0.0065 | 0.0097 | 0.0135 | 0.0195 | 0.0256 | 59% |
| Sr–O | 2.579 | 1 | 0.0046 | 0.0056 | 0.0082 | 0.0113 | 0.0162 | 0.0213 | 58% |
| Sr–O | 2.582 | 1 | 0.0051 | 0.0074 | 0.0117 | 0.0166 | 0.0241 | 0.0318 | 62% |
| Sr–O | 2.588 | 1 | 0.0047 | 0.0059 | 0.0087 | 0.0120 | 0.0172 | 0.0226 | 53% |
| Sr–O | 2.603 | 1 | 0.0047 | 0.0061 | 0.0093 | 0.0129 | 0.0186 | 0.0244 | 52% |
| Sr–O | 2.606 | 1 | 0.0048 | 0.0056 | 0.0079 | 0.0108 | 0.0155 | 0.0203 | 58% |
| Sr–O | 2.634 | 1 | 0.0051 | 0.0061 | 0.0091 | 0.0126 | 0.0181 | 0.0237 | 52% |
| Sr–O | 2.639 | 1 | 0.0053 | 0.0067 | 0.0103 | 0.0144 | 0.0208 | 0.0273 | 48% |
| Sr–O | 2.642 | 1 | 0.0051 | 0.0062 | 0.0091 | 0.0125 | 0.0180 | 0.0236 | 56% |
| Sr–O | 2.646 | 1 | 0.0057 | 0.0074 | 0.0113 | 0.0159 | 0.0230 | 0.0303 | 49% |
| Sr–O | 2.648 | 1 | 0.0059 | 0.0079 | 0.0122 | 0.0172 | 0.0251 | 0.0330 | 53% |
| Sr–O | 2.650 | 1 | 0.0053 | 0.0068 | 0.0104 | 0.0145 | 0.0209 | 0.0276 | 47% |
| Sr–O | 2.654 | 1 | 0.0053 | 0.0069 | 0.0105 | 0.0147 | 0.0213 | 0.0281 | 54% |
| Sr–O | 2.658 | 1 | 0.0053 | 0.0068 | 0.0103 | 0.0144 | 0.0208 | 0.0273 | 62% |
| Sr–O | 2.660 | 1 | 0.0060 | 0.0075 | 0.0115 | 0.0161 | 0.0233 | 0.0307 | 47% |
| Sr–O | 2.670 | 1 | 0.0058 | 0.0077 | 0.0122 | 0.0172 | 0.0251 | 0.0330 | 35% |
| Sr–O | 2.673 | 1 | 0.0056 | 0.0074 | 0.0116 | 0.0163 | 0.0237 | 0.0313 | 46% |
| Sr–O | 2.674 | 1 | 0.0061 | 0.0081 | 0.0128 | 0.0180 | 0.0262 | 0.0346 | 50% |
| Sr–O | 2.674 | 1 | 0.0063 | 0.0085 | 0.0135 | 0.0191 | 0.0278 | 0.0367 | 47% |
| Sr–O | 2.709 | 1 | 0.0058 | 0.0075 | 0.0117 | 0.0164 | 0.0239 | 0.0314 | 40% |
| Sr–O | 2.775 | 1 | 0.0089 | 0.0175 | 0.0313 | 0.0459 | 0.0680 | 0.0903 | 4% |
| Sr–O | 2.786 | 1 | 0.0074 | 0.0124 | 0.0213 | 0.0308 | 0.0454 | 0.0601 | 37% |
| Sr–O | 2.839 | 1 | 0.0081 | 0.0127 | 0.0217 | 0.0314 | 0.0463 | 0.0614 | 15% |
| Sr–O | 2.985 | 1 | 0.0247 | 0.0840 | 0.1642 | 0.2451 | 0.3669 | 0.4888 | −27% |
| Sr–O | 2.990 | 1 | 0.0106 | 0.0210 | 0.0382 | 0.0561 | 0.0834 | 0.1108 | −13% |
| Sr–O | 3.035 | 1 | 0.0102 | 0.0198 | 0.0358 | 0.0525 | 0.0780 | 0.1036 | −12% |
| Ba–O | 2.685 | 1 | 0.0039 | 0.0045 | 0.0061 | 0.0081 | 0.0115 | 0.0149 | 60% |
| Ba–O | 2.697 | 1 | 0.0044 | 0.0058 | 0.0090 | 0.0126 | 0.0182 | 0.0239 | 55% |
| Ba–O | 2.703 | 1 | 0.0041 | 0.0047 | 0.0066 | 0.0089 | 0.0126 | 0.0164 | 55% |
| Ba–O | 2.739 | 1 | 0.0047 | 0.0059 | 0.0089 | 0.0123 | 0.0177 | 0.0233 | 50% |
| Ba–O | 2.742 | 1 | 0.0043 | 0.0053 | 0.0079 | 0.0108 | 0.0155 | 0.0203 | 53% |
| Ba–O | 2.749 | 1 | 0.0047 | 0.0058 | 0.0086 | 0.0119 | 0.0172 | 0.0226 | 50% |
| Ba–O | 2.749 | 1 | 0.0048 | 0.0060 | 0.0090 | 0.0125 | 0.0181 | 0.0238 | 48% |
| Ba–O | 2.753 | 1 | 0.0048 | 0.0061 | 0.0093 | 0.0129 | 0.0186 | 0.0244 | 48% |
| Ba–O | 2.756 | 1 | 0.0045 | 0.0052 | 0.0074 | 0.0101 | 0.0144 | 0.0188 | 51% |
| Ba–O | 2.761 | 1 | 0.0047 | 0.0056 | 0.0081 | 0.0111 | 0.0160 | 0.0209 | 52% |
| Ba–O | 2.762 | 1 | 0.0048 | 0.0059 | 0.0087 | 0.0120 | 0.0173 | 0.0228 | 53% |
| Ba–O | 2.766 | 1 | 0.0049 | 0.0064 | 0.0098 | 0.0136 | 0.0197 | 0.0259 | 49% |
| Ba–O | 2.768 | 1 | 0.0046 | 0.0056 | 0.0083 | 0.0114 | 0.0164 | 0.0216 | 49% |
| Ba–O | 2.769 | 1 | 0.0049 | 0.0065 | 0.0101 | 0.0142 | 0.0206 | 0.0272 | 51% |
| Ba–O | 2.770 | 1 | 0.0049 | 0.0061 | 0.0091 | 0.0126 | 0.0182 | 0.0239 | 50% |
| Ba–O | 2.781 | 1 | 0.0048 | 0.0058 | 0.0086 | 0.0118 | 0.0170 | 0.0223 | 47% |
| Ba–O | 2.785 | 1 | 0.0048 | 0.0058 | 0.0084 | 0.0115 | 0.0166 | 0.0217 | 46% |
| Ba–O | 2.797 | 1 | 0.0048 | 0.0059 | 0.0087 | 0.0120 | 0.0173 | 0.0227 | 45% |
| Ba–O | 2.798 | 1 | 0.0052 | 0.0063 | 0.0095 | 0.0131 | 0.0189 | 0.0249 | 50% |
| Ba–O | 2.798 | 1 | 0.0048 | 0.0058 | 0.0084 | 0.0116 | 0.0167 | 0.0219 | 47% |
| Ba–O | 2.807 | 1 | 0.0055 | 0.0068 | 0.0104 | 0.0145 | 0.0210 | 0.0276 | 49% |
| Ba–O | 2.818 | 1 | 0.0055 | 0.0069 | 0.0105 | 0.0147 | 0.0213 | 0.0280 | 46% |
| Ba–O | 2.822 | 1 | 0.0052 | 0.0066 | 0.0101 | 0.0142 | 0.0205 | 0.0270 | 42% |
| Ba–O | 2.822 | 1 | 0.0055 | 0.0069 | 0.0106 | 0.0149 | 0.0216 | 0.0284 | 44% |
| Ba–O | 2.825 | 1 | 0.0054 | 0.0068 | 0.0104 | 0.0146 | 0.0212 | 0.0279 | 44% |
| Ba–O | 2.825 | 1 | 0.0050 | 0.0064 | 0.0099 | 0.0138 | 0.0199 | 0.0262 | 38% |
| Ba–O | 2.827 | 1 | 0.0052 | 0.0065 | 0.0098 | 0.0136 | 0.0197 | 0.0259 | 43% |
| Ba–O | 2.828 | 1 | 0.0048 | 0.0061 | 0.0093 | 0.0130 | 0.0188 | 0.0247 | 41% |
| Ba–O | 2.829 | 1 | 0.0053 | 0.0069 | 0.0107 | 0.0150 | 0.0218 | 0.0287 | 41% |
| Ba–O | 2.831 | 1 | 0.0056 | 0.0071 | 0.0110 | 0.0154 | 0.0224 | 0.0294 | 47% |
| Ba–O | 2.832 | 1 | 0.0051 | 0.0063 | 0.0094 | 0.0131 | 0.0189 | 0.0248 | 42% |
| Ba–O | 2.832 | 1 | 0.0055 | 0.0070 | 0.0108 | 0.0152 | 0.0220 | 0.0290 | 44% |
| Ba–O | 2.838 | 1 | 0.0062 | 0.0106 | 0.0181 | 0.0261 | 0.0384 | 0.0508 | 35% |
| Ba–O | 2.842 | 1 | 0.0056 | 0.0075 | 0.0119 | 0.0168 | 0.0245 | 0.0323 | 37% |
| Ba–O | 2.849 | 1 | 0.0054 | 0.0070 | 0.0107 | 0.0151 | 0.0218 | 0.0288 | 36% |
| Ba–O | 2.864 | 1 | 0.0058 | 0.0075 | 0.0118 | 0.0166 | 0.0241 | 0.0318 | 46% |
| Ba–O | 2.864 | 1 | 0.0059 | 0.0077 | 0.0121 | 0.0171 | 0.0249 | 0.0328 | 44% |
| Ba–O | 2.865 | 1 | 0.0055 | 0.0072 | 0.0112 | 0.0157 | 0.0228 | 0.0301 | 48% |
| Ba–O | 2.874 | 1 | 0.0057 | 0.0074 | 0.0116 | 0.0163 | 0.0237 | 0.0313 | 34% |
| Ba–O | 2.889 | 1 | 0.0063 | 0.0088 | 0.0142 | 0.0203 | 0.0297 | 0.0392 | 35% |
| Ba–O | 2.892 | 1 | 0.0069 | 0.0106 | 0.0177 | 0.0255 | 0.0375 | 0.0496 | 30% |
| Ba–O | 2.900 | 1 | 0.0059 | 0.0091 | 0.0156 | 0.0224 | 0.0330 | 0.0436 | 34% |
| Ba–O | 2.900 | 1 | 0.0072 | 0.0110 | 0.0185 | 0.0267 | 0.0393 | 0.0521 | 30% |
| Ba–O | 2.901 | 1 | 0.0061 | 0.0086 | 0.0140 | 0.0199 | 0.0291 | 0.0385 | 39% |
| Ba–O | 2.912 | 1 | 0.0061 | 0.0081 | 0.0129 | 0.0183 | 0.0267 | 0.0353 | 35% |
| Ba–O | 2.915 | 1 | 0.0064 | 0.0093 | 0.0152 | 0.0217 | 0.0318 | 0.0420 | 35% |
| Ba–O | 2.915 | 1 | 0.0060 | 0.0080 | 0.0127 | 0.0180 | 0.0263 | 0.0347 | 35% |
| Ba–O | 2.915 | 1 | 0.0060 | 0.0080 | 0.0126 | 0.0179 | 0.0261 | 0.0344 | 35% |
| Ba–O | 2.929 | 1 | 0.0067 | 0.0098 | 0.0162 | 0.0233 | 0.0341 | 0.0452 | 31% |
| Ba–O | 2.977 | 1 | 0.0065 | 0.0092 | 0.0151 | 0.0216 | 0.0316 | 0.0418 | 28% |
| Ba–O | 2.979 | 1 | 0.0076 | 0.0125 | 0.0215 | 0.0312 | 0.0460 | 0.0610 | 20% |
| Ba–O | 3.027 | 1 | 0.0077 | 0.0128 | 0.0221 | 0.0321 | 0.0474 | 0.0628 | 17% |
| Ba–O | 3.033 | 1 | 0.0071 | 0.0110 | 0.0187 | 0.0269 | 0.0396 | 0.0525 | 18% |
| Ba–O | 3.054 | 1 | 0.0089 | 0.0161 | 0.0286 | 0.0418 | 0.0620 | 0.0823 | 7% |
| Ba–O | 3.295 | 1 | 0.0122 | 0.0297 | 0.0558 | 0.0826 | 0.1232 | 0.1638 | −20% |
| Pb–O | 2.390 | 1 | 0.0040 | 0.0052 | 0.0078 | 0.0108 | 0.0154 | 0.0203 | 61% |
| Pb–O | 2.438 | 1 | 0.0040 | 0.0052 | 0.0077 | 0.0105 | 0.0151 | 0.0198 | 63% |
| Pb–O | 2.483 | 1 | 0.0051 | 0.0068 | 0.0107 | 0.0150 | 0.0218 | 0.0287 | 51% |
| Pb–O | 2.524 | 1 | 0.0046 | 0.0066 | 0.0105 | 0.0149 | 0.0216 | 0.0284 | 46% |
| Pb–O | 2.545 | 1 | 0.0048 | 0.0074 | 0.0122 | 0.0173 | 0.0253 | 0.0334 | 43% |
| Pb–O | 2.598 | 1 | 0.0056 | 0.0092 | 0.0156 | 0.0225 | 0.0330 | 0.0437 | 37% |
| Pb–O | 2.657 | 1 | 0.0065 | 0.0108 | 0.0186 | 0.0269 | 0.0396 | 0.0525 | 28% |
| Pb–O | 2.746 | 1 | 0.0063 | 0.0102 | 0.0172 | 0.0248 | 0.0365 | 0.0484 | 31% |
| Pb–O | 2.780 | 1 | 0.0092 | 0.0187 | 0.0341 | 0.0501 | 0.0744 | 0.0988 | 1% |
| Pb–O | 2.782 | 1 | 0.0062 | 0.0097 | 0.0163 | 0.0234 | 0.0344 | 0.0455 | 30% |
| Pb–O | 2.797 | 1 | 0.0064 | 0.0104 | 0.0177 | 0.0255 | 0.0375 | 0.0497 | 24% |
| Pb–O | 2.797 | 1 | 0.0074 | 0.0137 | 0.0243 | 0.0354 | 0.0524 | 0.0695 | 10% |
| Pb–O | 2.902 | 1 | 0.0088 | 0.0178 | 0.0322 | 0.0473 | 0.0702 | 0.0933 | 4% |
| Pb–O | 3.062 | 1 | 0.0089 | 0.0163 | 0.0292 | 0.0427 | 0.0633 | 0.0841 | 1% |
| Pb–O | 3.106 | 1 | 0.0101 | 0.0225 | 0.0416 | 0.0613 | 0.0913 | 0.1213 | −13% |
| Pb–O | 3.175 | 1 | 0.0098 | 0.0216 | 0.0397 | 0.0586 | 0.0871 | 0.1158 | −11% |
| Pb–O | 3.211 | 1 | 0.0145 | 0.0416 | 0.0796 | 0.1184 | 0.1769 | 0.2355 | −40% |

Where a shell is narrow, a measurement sees its thermal σ² and the static variance of its lengths added together. By kind, and split at any gap of over 0.2 Å, these are:

| Pair | Contacts in the primitive cell | Mean length (Å) | Static variance (Å²) | Thermal σ² at 20 K (Å²) | At 300 K | Range of lengths (Å) | Range of σ² at 300 K |
| --- | --- | --- | --- | --- | --- | --- | --- |
| Se–O | 36 | 1.693 | 0.0001 | 0.0016 | 0.0018 | 1.671 to 1.721 | 0.0016 to 0.0020 |
| Sr–O | 31 | 2.673 | 0.0169 | 0.0064 | 0.0260 | 2.492 to 3.035 | 0.0072 to 0.2451 |
| Ba–O from 2.69 Å | 54 | 2.836 | 0.0068 | 0.0055 | 0.0166 | 2.685 to 3.054 | 0.0081 to 0.0418 |
| Ba–O from 3.29 Å | 1 | 3.295 | 0.0000 | 0.0122 | 0.0826 | 3.295 to 3.295 | 0.0826 to 0.0826 |
| Pb–O | 17 | 2.764 | 0.0627 | 0.0072 | 0.0356 | 2.390 to 3.211 | 0.0105 to 0.1184 |

#### Pair distribution

Every pair within 13.5 Å adds a Gaussian of variance σ² at its distance. With ρᵢⱼ(r) the pairs of two elements per Å and per atom, each counted from both of its atoms, ρ the atoms per Å³ and w an element's weight, G(r) = Σ wᵢ·wⱼ·ρᵢⱼ(r)/(⟨w⟩²·r) − 4πr·ρ. Here ρ = 1/16.249. For X-rays w is taken as the atomic number, and for neutrons it is the natural element's scattering length in pymatgen's table. At 300 K, in 1/Å²:

| r (Å) | X-rays | neutrons |
| --- | --- | --- |
| 1.20 | −0.93 | −0.93 |
| 1.30 | −1.01 | −1.01 |
| 1.40 | −1.08 | −1.08 |
| 1.50 | −1.16 | −1.16 |
| 1.60 | −0.87 | −0.46 |
| 1.70 | 2.15 | 6.02 |
| 1.80 | −1.23 | −1.06 |
| 1.90 | −1.47 | −1.47 |
| 2.00 | −1.54 | −1.54 |
| 2.10 | −1.62 | −1.62 |
| 2.20 | −1.66 | −1.66 |
| 2.30 | −1.61 | −1.58 |
| 2.40 | −1.37 | −1.23 |
| 2.50 | −0.92 | −0.15 |
| 2.60 | −0.21 | 1.83 |
| 2.70 | 0.24 | 1.62 |
| 2.80 | 0.25 | 0.76 |
| 2.90 | −0.34 | 0.24 |
| 3.00 | −1.12 | −0.38 |
| 3.10 | −1.60 | −0.76 |
| 3.20 | −1.51 | −0.66 |
| 3.30 | −0.69 | −0.08 |
| 3.40 | 0.66 | 0.56 |
| 3.50 | 2.52 | 0.97 |
| 3.60 | 3.75 | 0.98 |
| 3.70 | 3.40 | 0.57 |
| 3.80 | 2.20 | −0.05 |
| 3.90 | 0.24 | −0.78 |
| 4.00 | −1.27 | −1.09 |
| 4.10 | −1.34 | −0.67 |
| 4.20 | −0.42 | 0.06 |
| 4.30 | 0.85 | 0.68 |
| 4.40 | 2.14 | 1.08 |
| 4.50 | 2.79 | 1.15 |
| 4.60 | 2.41 | 0.87 |
| 4.70 | 1.21 | 0.41 |
| 4.80 | −0.15 | 0.00 |
| 4.90 | −1.06 | −0.19 |
| 5.00 | −1.48 | −0.21 |
| 5.10 | −1.70 | −0.25 |
| 5.20 | −1.85 | −0.46 |
| 5.30 | −1.84 | −0.67 |
| 5.40 | −1.50 | −0.55 |
| 5.50 | −0.76 | −0.07 |
| 5.60 | −0.06 | 0.40 |
| 5.70 | 0.00 | 0.43 |
| 5.80 | −0.62 | 0.00 |
| 5.90 | −1.34 | −0.54 |
| 6.00 | −1.70 | −0.88 |
| 6.10 | −1.63 | −0.94 |
| 6.20 | −1.19 | −0.82 |
| 6.30 | −0.62 | −0.63 |
| 6.40 | −0.04 | −0.34 |
| 6.50 | 0.81 | 0.14 |
| 6.60 | 1.90 | 0.72 |
| 6.70 | 2.50 | 1.08 |
| 6.80 | 2.03 | 0.95 |
| 6.90 | 1.02 | 0.56 |
| 7.00 | 0.49 | 0.41 |
| 7.10 | 0.69 | 0.60 |
| 7.20 | 1.02 | 0.82 |
| 7.30 | 0.87 | 0.71 |
| 7.40 | 0.38 | 0.27 |
| 7.50 | −0.01 | −0.21 |
| 7.60 | −0.03 | −0.45 |
| 7.70 | 0.28 | −0.41 |
| 7.80 | 0.45 | −0.35 |
| 7.90 | 0.08 | −0.47 |
| 8.00 | −0.61 | −0.59 |

#### Kinetic energies and isotopes

An atom's kinetic energy K is half of its share of every mode's energy, and its mean force constant is its mass times its mean square angular frequency. K exceeds the classical 3kT/2 by an amount that, when hot, goes as the force constant over the mass, so among one element's sites the stiffest draws the heavy isotopes most. Modes too soft to count elsewhere are given their classical energy here. For a nominal isotope one unit heavier than the element's mean mass m, whether or not it has one, ln β = (K/kT − 3/2)/(m + 1), to first order in the mass. For the first site below at 300 K that is (52.819/25.852 − 1.5)/(16.00 + 1) = 31.95×10⁻³. Between two phases at equilibrium the difference of their 1000 ln β is the vibrational part of the fractionation, per thousand. In the heaviest elements the nucleus's size matters more.

| Element | Atoms | Nearest neighbour (Å) | K at 20 K (meV) | K at 300 K | K at 600 K | Force constant (N/m) | 1000 ln β at 300 K | At 600 K |
| --- | --- | --- | --- | --- | --- | --- | --- | --- |
| O | 1 | 1.703 | 37.070 | 52.819 | 85.335 | 206 | 31.95 | 8.85 |
| O | 1 | 1.688 | 39.396 | 54.322 | 86.252 | 231 | 35.37 | 9.89 |
| O | 1 | 1.721 | 37.181 | 52.573 | 85.140 | 200 | 31.39 | 8.63 |
| O | 1 | 1.704 | 38.597 | 53.444 | 85.670 | 214 | 33.37 | 9.23 |
| O | 1 | 1.690 | 38.331 | 54.008 | 86.090 | 227 | 34.66 | 9.71 |
| O | 1 | 1.691 | 34.916 | 52.737 | 85.393 | 208 | 31.76 | 8.92 |
| O | 1 | 1.704 | 38.606 | 53.666 | 85.817 | 218 | 33.88 | 9.40 |
| O | 1 | 1.690 | 36.974 | 53.238 | 85.649 | 215 | 32.90 | 9.21 |
| O | 1 | 1.683 | 37.471 | 53.684 | 85.941 | 223 | 33.92 | 9.54 |
| O | 1 | 1.700 | 39.515 | 54.163 | 86.117 | 227 | 35.01 | 9.74 |
| O | 1 | 1.687 | 38.221 | 53.828 | 85.997 | 224 | 34.25 | 9.60 |
| O | 1 | 1.686 | 38.350 | 53.854 | 85.995 | 224 | 34.31 | 9.60 |
| O | 1 | 1.682 | 38.662 | 54.139 | 86.177 | 229 | 34.95 | 9.81 |
| O | 1 | 1.697 | 37.830 | 53.629 | 85.848 | 220 | 33.79 | 9.43 |
| O | 1 | 1.690 | 40.077 | 54.540 | 86.353 | 233 | 35.87 | 10.01 |
| O | 1 | 1.690 | 39.801 | 54.573 | 86.390 | 234 | 35.94 | 10.05 |
| O | 1 | 1.707 | 38.219 | 53.193 | 85.519 | 210 | 32.80 | 9.06 |
| O | 1 | 1.688 | 36.684 | 53.267 | 85.692 | 216 | 32.97 | 9.26 |
| O | 1 | 1.686 | 38.192 | 53.923 | 86.046 | 226 | 34.46 | 9.66 |
| O | 1 | 1.689 | 37.320 | 53.541 | 85.841 | 220 | 33.59 | 9.43 |
| O | 1 | 1.702 | 36.954 | 52.888 | 85.406 | 208 | 32.11 | 8.93 |
| O | 1 | 1.695 | 38.767 | 53.907 | 85.988 | 223 | 34.43 | 9.59 |
| O | 1 | 1.684 | 36.539 | 53.244 | 85.682 | 216 | 32.92 | 9.25 |
| O | 1 | 1.698 | 39.038 | 53.896 | 85.963 | 223 | 34.40 | 9.56 |
| O | 1 | 1.693 | 40.306 | 54.661 | 86.415 | 235 | 36.14 | 10.08 |
| O | 1 | 1.696 | 41.351 | 54.957 | 86.534 | 237 | 36.82 | 10.21 |
| O | 1 | 1.690 | 38.434 | 53.973 | 86.067 | 226 | 34.58 | 9.68 |
| O | 1 | 1.682 | 37.127 | 53.681 | 85.959 | 224 | 33.91 | 9.56 |
| O | 1 | 1.695 | 38.168 | 53.653 | 85.854 | 220 | 33.85 | 9.44 |
| O | 1 | 1.689 | 36.056 | 53.019 | 85.549 | 212 | 32.41 | 9.09 |
| O | 1 | 1.694 | 38.696 | 53.807 | 85.929 | 222 | 34.20 | 9.53 |
| O | 1 | 1.671 | 37.029 | 54.013 | 86.222 | 232 | 34.67 | 9.86 |
| O | 1 | 1.686 | 35.827 | 53.037 | 85.573 | 213 | 32.45 | 9.12 |
| O | 1 | 1.709 | 39.843 | 54.058 | 85.995 | 223 | 34.77 | 9.60 |
| O | 1 | 1.680 | 36.241 | 53.250 | 85.710 | 217 | 32.93 | 9.28 |
| O | 1 | 1.699 | 37.895 | 53.562 | 85.798 | 218 | 33.64 | 9.38 |
| Se | 1 | 1.696 | 24.740 | 47.099 | 82.177 | 603 | 4.02 | 1.12 |
| Se | 1 | 1.690 | 24.312 | 47.113 | 82.201 | 608 | 4.03 | 1.12 |
| Se | 1 | 1.686 | 24.410 | 47.107 | 82.194 | 606 | 4.03 | 1.12 |
| Se | 1 | 1.680 | 24.336 | 47.084 | 82.184 | 605 | 4.02 | 1.12 |
| Se | 1 | 1.686 | 24.562 | 47.289 | 82.312 | 623 | 4.12 | 1.15 |
| Se | 1 | 1.686 | 24.544 | 47.152 | 82.220 | 610 | 4.05 | 1.13 |
| Se | 1 | 1.689 | 24.658 | 47.202 | 82.253 | 614 | 4.07 | 1.14 |
| Se | 1 | 1.687 | 24.795 | 47.349 | 82.346 | 627 | 4.15 | 1.16 |
| Se | 1 | 1.683 | 24.569 | 47.078 | 82.171 | 603 | 4.01 | 1.12 |
| Se | 1 | 1.689 | 24.486 | 47.226 | 82.271 | 617 | 4.09 | 1.14 |
| Se | 1 | 1.671 | 24.276 | 47.329 | 82.363 | 631 | 4.14 | 1.16 |
| Se | 1 | 1.684 | 23.970 | 47.066 | 82.180 | 605 | 4.01 | 1.12 |
| Sr | 1 | 2.537 | 11.002 | 39.990 | 78.170 | 86 | 0.53 | 0.13 |
| Sr | 1 | 2.579 | 11.286 | 40.057 | 78.203 | 90 | 0.56 | 0.14 |
| Sr | 1 | 2.533 | 11.424 | 40.084 | 78.217 | 92 | 0.57 | 0.14 |
| Sr | 1 | 2.492 | 12.023 | 40.251 | 78.303 | 104 | 0.64 | 0.16 |
| Ba | 1 | 2.685 | 9.514 | 39.698 | 78.021 | 102 | 0.26 | 0.07 |
| Ba | 1 | 2.768 | 9.652 | 39.680 | 78.011 | 99 | 0.25 | 0.06 |
| Ba | 1 | 2.697 | 9.288 | 39.627 | 77.985 | 94 | 0.24 | 0.06 |
| Ba | 1 | 2.749 | 9.532 | 39.663 | 78.003 | 98 | 0.25 | 0.06 |
| Ba | 1 | 2.739 | 9.635 | 39.698 | 78.020 | 101 | 0.26 | 0.06 |
| Ba | 1 | 2.703 | 9.754 | 39.710 | 78.026 | 103 | 0.26 | 0.07 |
| Pb | 1 | 2.390 | 6.588 | 39.271 | 77.806 | 83 | 0.09 | 0.02 |
| Pb | 1 | 2.438 | 6.354 | 39.234 | 77.788 | 77 | 0.08 | 0.02 |

### Limits

As a test, six supercells were drawn from the harmonic phonons' own distribution of displacements, with zero-point motion. This is the rms force that the harmonic constants miss in them, as a share of the whole, at the first of 100, 300 and 600 K where it passes 40%. A large share need not shift an element's mean frequency much.

| T (K) | All atoms of ordering F2-1 | O | Se | Sr | Ba | Pb |
| --- | --- | --- | --- | --- | --- | --- |
| 300 | 29% | 30% | 25% | 38% | 30% | 58% |
| 600 | 41% | 44% | 32% | 60% | 40% | 69% |

| T (K) | All atoms of ordering F2-99 | O | Se | Sr | Pb | Ba |
| --- | --- | --- | --- | --- | --- | --- |
| 300 | 31% | 33% | 27% | 43% | 45% | 31% |
| 600 | 54% | 57% | 37% | 86% | 66% | 45% |

The motion is harmonic, so the peaks are symmetric. These values have no error bar of their own. With the force constants interpolated between the supercell's own wave vectors, ordering F2-99 has imaginary modes down to 0.28i THz, which are left out of any sum that meets them. At q = (−1/16, 1/16, −1/4) in the conventional cell's reciprocal axes, interpolation gives 0.28i THz, and a supercell that holds that wave vector gives 0.39 THz. So that mode is an artefact of the interpolation. In ordering F2-1 41% of the rms force at 600 K isn't harmonic, so its values at that temperature and above are rough. For Pb in ordering F2-1 58% of the rms force isn't harmonic at 300 K, so that element's motion is rough from there. In ordering F2-99 54% of the rms force at 600 K isn't harmonic, so its values at that temperature and above are rough. For Pb in ordering F2-99 45% of the rms force isn't harmonic at 300 K, so that element's motion is rough from there. No separate long-range electric term is added to the phonons, so the splitting of longitudinal from transverse optical modes is missing at Γ and rough near it.

## Optical properties of Ba3Sr2PbSe6O18 in polymorph F2

Values are weighted means over 2 orderings of this polymorph, ordering F2-1 (P1) (63%) and ordering F2-99 (P1) (33%), which together stand for 96% of its weight at 300 K. Each one's share includes the orderings that it stands for, which have no DFT of their own.

### Ordering F2-1 (P1)

#### Set-up

The cell has 60 atoms, and these vectors in Å, which fix the axes x, y and z and all fractional coordinates: a₁ = (8.9094, 0.0113, -0.0127); a₂ = (-0.9436, 10.6023, 0.0114); a₃ = (-0.6754, -2.7215, 10.3770). The ground state is that of r²SCAN+rVV10 in VASP, at 600 eV on a 2×2×2 mesh, with 420 valence electrons.

```
       N       E                     dE             d eps       ncg     rms          rms(c)
DAV:   1    -0.847783182014E+03   -0.84778E+03   -0.10877E+01  6336   0.163E+01    0.163E+01
DAV:   2    -0.847796820335E+03   -0.13638E-01   -0.99304E-01  7128   0.406E+00    0.927E+00
DAV:   3    -0.847794920852E+03    0.18995E-02   -0.41078E-01  7504   0.270E+00    0.133E+00
DAV:   4    -0.847776396679E+03    0.18524E-01   -0.84335E-02  7248   0.123E+00    0.642E-01
DAV:   5    -0.847775504225E+03    0.89245E-03   -0.37009E-02  8000   0.710E-01    0.193E-01
DAV:   6    -0.847775316404E+03    0.18782E-03   -0.23048E-03  7528   0.273E-01    0.152E-01
DAV:   7    -0.847775382129E+03   -0.65725E-04   -0.10815E-03  7640   0.121E-01    0.683E-02
DAV:   8    -0.847775348944E+03    0.33185E-04   -0.14066E-04  5440   0.817E-02    0.209E-02
DAV:   9    -0.847775354340E+03   -0.53955E-05   -0.10856E-04  5040   0.369E-02
   1 F= -.84777535E+03 E0= -.84777535E+03  d E =-.153589E-43
```

Its density was then held while many empty bands were found on other meshes. ε₂ is the sum of the squared dipoles of all the vertical transitions at each energy, integrated by tetrahedra, and ε₁ follows from it by the Kramers–Kronig relation. This treats electrons and holes as independent, so it has no excitons, no local fields and no transitions that need a phonon. These are the optical run's main settings.

```
ENCUT = 600
NBANDS = 485
ISMEAR = -5
SIGMA = 0.03
METAGGA = R2SCAN
LUSE_VDW = True
BPARAM = 11.95
CPARAM = 0.0093
ICHARG = 11
LOPTICS = True
OMEGAMAX = 120
NEDOS = 12001
CSHIFT = 1e-06
```

#### Convergence

On the 2×2×2 mesh VASP's real part begins with the static tensor:

```
  frequency dependent      REAL DIELECTRIC FUNCTION (independent particle, no local field effects) density-density
     E(ev)        X           Y           Z          XY          YZ          ZX
    0.000000    3.734176    3.732748    3.518640    0.128794    0.166730   -0.135613
```

On the 3×2×2 mesh VASP's real part begins with the static tensor:

```
  frequency dependent      REAL DIELECTRIC FUNCTION (independent particle, no local field effects) density-density
     E(ev)        X           Y           Z          XY          YZ          ZX
    0.000000    3.743116    3.740881    3.525422    0.129248    0.167235   -0.136282
```

| Mesh | Distinct points | Bands | Complete to (eV) | Least direct gap (eV) | ε₁(0) along x | Along y | Along z | Mean |
| --- | --- | --- | --- | --- | --- | --- | --- | --- |
| 2×2×2 | 8 | 496 | 21.97 | 4.185 | 3.734 | 3.733 | 3.519 | 3.662 |
| 3×2×2 | 8 | 496 | 21.9 | 4.185 | 3.743 | 3.741 | 3.525 | 3.670 |

A run is complete up to its top band's lowest level, measured from the valence top. VASP rounds the number of bands up to suit its processors, so two meshes can have unlike numbers. The finer mesh is the one used from here on. As a check, the static limit was also summed directly from the dipoles at the mesh's points, as ε = 1 + (8π e²/V) Σ w r²/ΔE, where r² is the squared dipole as a mean over x, y and z, with e² = 14.400 eV Å, V = 980.48 Å³ and w each point's weight with its spins. That gives 3.662, against 3.670 from VASP. Up to 19 eV, where both runs are complete, this sum is 3.415 on the coarser mesh and 3.414 on the finer. The table shows how this sum and the oscillator strengths build up with the transitions' energy.

| Up to (eV) | ε₁(0) so far | Electrons' worth of strength |
| --- | --- | --- |
| 5 | 1.102 | 1.61 |
| 6 | 1.435 | 8.87 |
| 7 | 1.763 | 18.71 |
| 8 | 2.029 | 29.31 |
| 9 | 2.256 | 41.03 |
| 10 | 2.541 | 59.34 |
| 11 | 2.752 | 75.79 |
| 12 | 2.911 | 90.62 |
| 14 | 3.102 | 113.18 |
| 16 | 3.226 | 133.01 |
| 18 | 3.344 | 157.30 |
| 20 | 3.483 | 193.19 |
| 22 | 3.559 | 216.52 |
| 24 | 3.608 | 235.12 |
| 26 | 3.640 | 249.09 |
| 28 | 3.648 | 253.17 |
| 30 | 3.652 | 255.95 |
| all | 3.662 | 263.65 |

A complete set of bands would give about the cell's 420 electrons, so 156 are missing, all in transitions above 21.9 eV. One electron's strength at the energy ΔE adds (4π e² ħ²/mV)/ΔE² = 1.41 eV²/ΔE² to the static permittivity. So the permittivity here is too low, by at most 156 × 1.41/21.9² = 0.46, and by less as far as those transitions lie higher.

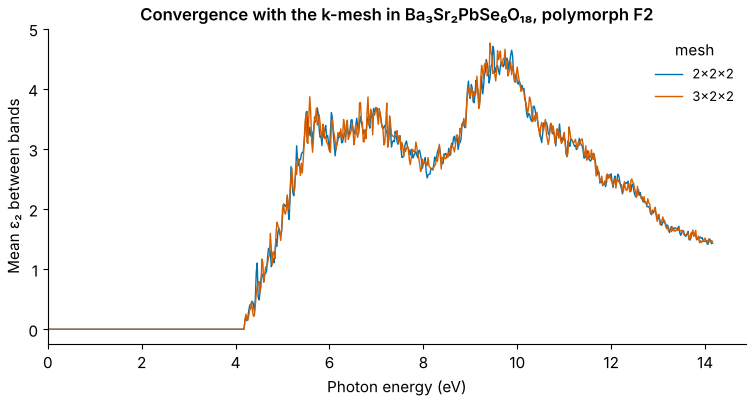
Ordering F2-1 (P1). The mean ε₂ of transitions between bands on each k-mesh, as calculated, with no shift and no further smoothing.

#### The gap

The band edges were sought on the finer mesh and in a further run at the held density, at Γ and at the band edges' own points. These are VASP's levels in eV round the gap, where the edges and the least direct gap lie.

```
 k-point     2 :       0.3333    0.0000    0.0000
  band No.  band energies     occupation
    209       2.4484      2.00000
    210       2.6344      2.00000
    211       6.8408      0.00000
    212       6.9701      0.00000
 k-point     1 :       0.0000    0.0000    0.5000
  band No.  band energies     occupation
    209       2.4715      2.00000
    210       2.5870      2.00000
    211       6.7716      0.00000
    212       6.8180      0.00000
 k-point     3 :      -0.3333    0.3333    0.0000
  band No.  band energies     occupation
    209       2.5199      2.00000
    210       2.6046      2.00000
    211       6.7788      0.00000
    212       6.9774      0.00000
```

So r²SCAN+rVV10 has the valence top at (0.333, 0, 0) and the conduction bottom at (0, 0, 0.5), and its gap is 6.7716 − 2.6344 = 4.137 eV. The least direct gap is 4.174 eV, at (-0.333, 0.333, 0).

A semilocal functional tends to make gaps too narrow, so the levels were calculated again in the hybrid HSE06. A gap needs fewer k-points than a spectrum does. It was run at 500 eV on a 2×2×2 mesh, with the band edges' own points added at no weight where the mesh lacks them. r²SCAN was run first with the same settings and no rVV10, to give the starting orbitals and a gap to compare with.

```
 k-point     2 :       0.5000    0.0000    0.0000
  band No.  band energies     occupation
    209       2.4656      2.00000
    210       2.6557      2.00000
    211       6.8923      0.00000
    212       7.0520      0.00000
 k-point     5 :       0.0000    0.0000    0.5000
  band No.  band energies     occupation
    209       2.4883      2.00000
    210       2.6029      2.00000
    211       6.8164      0.00000
    212       6.8625      0.00000
 k-point    10 :      -0.3333    0.3333    0.0000
  band No.  band energies     occupation
    209       2.5360      2.00000
    210       2.6202      2.00000
    211       6.8247      0.00000
    212       7.0246      0.00000
```

Its gap is 6.8164 − 2.6557 = 4.161 eV, and its least direct gap among these few points 4.205 eV. The hybrid then took these settings and cycles.

```
ENCUT = 500
NBANDS = 248
GGA = PE
LHFCALC = True
HFSCREEN = 0.20787
PRECFOCK = Fast
```

```
       N       E                     dE             d eps       ncg     rms          rms(c)
DAV:   1    -0.471555401125E+03   -0.47156E+03   -0.13174E+01  7168   0.175E+01    0.545E+00
DAV:   2    -0.471616541784E+03   -0.61141E-01   -0.84809E-01  8632   0.455E+00    0.740E+00
DAV:   3    -0.471575744735E+03    0.40797E-01   -0.13202E-01  8864   0.201E+00    0.709E+00
DAV:   4    -0.471556764422E+03    0.18980E-01   -0.31725E-02  6312   0.111E+00    0.566E+00
DAV:   5    -0.471549472146E+03    0.72923E-02   -0.12831E-02  5760   0.615E-01    0.445E+00
DAV:   6    -0.471546789147E+03    0.26830E-02   -0.55067E-03  4792   0.384E-01    0.346E+00
DAV:   7    -0.471545746040E+03    0.10431E-02   -0.20698E-03  3752   0.256E-01    0.264E+00
DAV:   8    -0.471545333660E+03    0.41238E-03   -0.12330E-03  3408   0.219E-01
   1 F= -.47154533E+03 E0= -.47154533E+03  d E =-.523205E-82
```

These are its levels at every point that was run.

```
 k-point     1 :       0.0000    0.0000    0.0000
  band No.  band energies     occupation
    209       1.9316      2.00000
    210       2.0292      2.00000
    211       7.1745      0.00000
    212       7.2023      0.00000
 k-point     2 :       0.5000    0.0000    0.0000
  band No.  band energies     occupation
    209       1.8587      2.00000
    210       2.0847      2.00000
    211       7.1907      0.00000
    212       7.3285      0.00000
 k-point     3 :       0.0000    0.5000    0.0000
  band No.  band energies     occupation
    209       1.9366      2.00000
    210       2.0201      2.00000
    211       7.1339      0.00000
    212       7.2390      0.00000
 k-point     4 :       0.5000    0.5000    0.0000
  band No.  band energies     occupation
    209       1.9414      2.00000
    210       2.0443      2.00000
    211       7.1532      0.00000
    212       7.3616      0.00000
 k-point     5 :       0.0000    0.0000    0.5000
  band No.  band energies     occupation
    209       1.9079      2.00000
    210       2.0116      2.00000
    211       7.1240      0.00000
    212       7.1593      0.00000
 k-point     6 :       0.5000    0.0000    0.5000
  band No.  band energies     occupation
    209       1.8824      2.00000
    210       2.0049      2.00000
    211       7.1882      0.00000
    212       7.3121      0.00000
 k-point     7 :       0.0000    0.5000    0.5000
  band No.  band energies     occupation
    209       1.9282      2.00000
    210       2.0208      2.00000
    211       7.1202      0.00000
    212       7.1987      0.00000
 k-point     8 :       0.5000    0.5000    0.5000
  band No.  band energies     occupation
    209       1.9388      2.00000
    210       1.9744      2.00000
    211       7.2069      0.00000
    212       7.2976      0.00000
 k-point     9 :       0.3333    0.0000    0.0000
  band No.  band energies     occupation
    209       1.8618      2.00000
    210       2.0745      2.00000
    211       7.1873      0.00000
    212       7.3189      0.00000
 k-point    10 :      -0.3333    0.3333    0.0000
  band No.  band energies     occupation
    209       1.9342      2.00000
    210       2.0370      2.00000
    211       7.1259      0.00000
    212       7.3295      0.00000
```

The valence top lies at (0.5, 0, 0) and the conduction bottom at (0, 0.5, 0.5), so the gap is 7.1202 − 2.0847 = 5.035 eV. Among these points the least direct gap is 5.089 eV, at (-0.333, 0.333, 0). At the same settings the hybrid thus changes the gap by +0.875 eV. Those settings, with no rVV10, a lower cutoff and fewer points, take the gap from r²SCAN+rVV10's 4.137 to 4.161 eV, which no error bar here covers. Against the gap of the spectrum's own bands, HSE06's lies 5.0355 − 4.1372 = 0.8983 eV higher. Moving all their empty levels up by that puts their least direct gap at 4.174 + 0.898 = 5.07 eV.

For an error bar both were run again on a 1×1×1 mesh. First r²SCAN, then HSE06:

```
 k-point     2 :       0.3333    0.0000    0.0000
  band No.  band energies     occupation
    209       2.4627      2.00000
    210       2.6472      2.00000
    211       6.8850      0.00000
    212       7.0185      0.00000
 k-point     3 :      -0.3333    0.3333    0.0000
  band No.  band energies     occupation
    209       2.5341      2.00000
    210       2.6175      2.00000
    211       6.8241      0.00000
    212       7.0240      0.00000
```

```
 k-point     2 :       0.3333    0.0000    0.0000
  band No.  band energies     occupation
    209       1.8594      2.00000
    210       2.0720      2.00000
    211       7.1857      0.00000
    212       7.3174      0.00000
 k-point     3 :      -0.3333    0.3333    0.0000
  band No.  band energies     occupation
    209       1.9358      2.00000
    210       2.0384      2.00000
    211       7.1227      0.00000
    212       7.3270      0.00000
```

Here the gaps are 6.8241 − 2.6472 = 4.177 eV and 7.1227 − 2.0720 = 5.051 eV, so the hybrid's change is +0.874 eV. HSE06's gaps on the two meshes differ by |5.0355 − 5.0507| = 0.0152 eV.

Heavy atoms' orbitals make up part of the band edges, so r²SCAN was also run with spinors and spin–orbit coupling, self-consistently on a 2×1×1 mesh with the band edges' own points added. These are the edges without the coupling, and then with it, where each level holds one electron.

```
 k-point     2 :       0.5000    0.0000    0.0000
  band No.  band energies     occupation
    209       2.4639      2.00000
    210       2.6549      2.00000
    211       6.8918      0.00000
    212       7.0518      0.00000
 k-point     4 :      -0.3333    0.3333    0.0000
  band No.  band energies     occupation
    209       2.5353      2.00000
    210       2.6192      2.00000
    211       6.8243      0.00000
    212       7.0239      0.00000
```

```
 k-point     2 :       0.5000    0.0000    0.0000
  band No.  band energies     occupation
    417       2.4598      1.00000
    418       2.4598      1.00000
    419       2.6552      1.00000
    420       2.6552      1.00000
    421       6.6070      0.00000
    422       6.6070      0.00000
    423       6.8960      0.00000
    424       6.8960      0.00000
 k-point     4 :      -0.3333    0.3333    0.0000
  band No.  band energies     occupation
    417       2.5294      1.00000
    418       2.5346      1.00000
    419       2.6150      1.00000
    420       2.6198      1.00000
    421       6.5914      0.00000
    422       6.6208      0.00000
    423       6.8104      0.00000
    424       6.8789      0.00000
```

The gap goes from 6.8243 − 2.6549 = 4.169 eV to 6.5914 − 2.6552 = 3.936 eV, a change of -0.233 eV. Added to HSE06's gap, that gives 4.80 eV. The spectrum below leaves the coupling out.

#### Which transitions are allowed

A transition's oscillator strength along an axis is f = ΔE |r|² / (ħ²/2m), with r the dipole between its two states, read from VASP's file WAVEDER. It is added up over degenerate levels, for one spin. ħ²/2m is 3.810 eV Å². Here and below, physical constants are CODATA's. V1 is the highest filled band and C1 the lowest empty one. Here a transition counts as allowed if f reaches 0.05 along some axis, as forbidden if it stays under 0.001, and as weak in between. These are the lowest at the points of the further run, among those from at most the 11 highest filled bands to at most the 7 lowest empty ones, with r²SCAN+rVV10's own energies.

At (0, 0, 0.5):

| ΔE (eV) | From | To | r² along x, y, z (Å²) | f along x | f along y | f along z | Kind |
| --- | --- | --- | --- | --- | --- | --- | --- |
| 4.185 | V1 (O p 74% and Se p 11%) | C1 (O p 42%, Se p 27% and Se d 13%) | 0.0001, 0.0069, 0.0000 | 0.0001 | 0.0076 | 0.0000 | weak |
| 4.231 | V1 (O p 74% and Se p 11%) | C2 (O p 38%, Se p 24%, Pb p 14% and Se d 12%) | 0.0186, 0.0548, 0.0072 | 0.0206 | 0.0609 | 0.0080 | allowed |
| 4.300 | V2 (O p 71% and Se p 13%) | C1 (O p 42%, Se p 27% and Se d 13%) | 0.0007, 0.0276, 0.0173 | 0.0008 | 0.0311 | 0.0195 | weak |
| 4.346 | V2 (O p 71% and Se p 13%) | C2 (O p 38%, Se p 24%, Pb p 14% and Se d 12%) | 0.0004, 0.0000, 0.0018 | 0.0004 | 0.0001 | 0.0021 | weak |
| 4.356 | V3 (O p 75% and Se p 11%) | C1 (O p 42%, Se p 27% and Se d 13%) | 0.0009, 0.0018, 0.0071 | 0.0010 | 0.0020 | 0.0081 | weak |
| 4.403 | V3 (O p 75% and Se p 11%) | C2 (O p 38%, Se p 24%, Pb p 14% and Se d 12%) | 0.0093, 0.0082, 0.0042 | 0.0108 | 0.0094 | 0.0048 | weak |
| 4.416 | V4 (O p 74% and Se p 13%) | C1 (O p 42%, Se p 27% and Se d 13%) | 0.0043, 0.0036, 0.0138 | 0.0050 | 0.0041 | 0.0160 | weak |
| 4.447 | V1 (O p 74% and Se p 11%) | C3 (O p 35%, Se p 24%, Pb p 15% and Se d 11%) | 0.0000, 0.0011, 0.0002 | 0.0000 | 0.0013 | 0.0002 | weak |
| 4.462 | V4 (O p 74% and Se p 13%) | C2 (O p 38%, Se p 24%, Pb p 14% and Se d 12%) | 0.0003, 0.0011, 0.0097 | 0.0003 | 0.0012 | 0.0113 | weak |
| 4.480 | V5 (O p 73% and Se p 15%) | C1 (O p 42%, Se p 27% and Se d 13%) | 0.0148, 0.0044, 0.0165 | 0.0174 | 0.0051 | 0.0194 | weak |
| 4.526 | V5 (O p 73% and Se p 15%) | C2 (O p 38%, Se p 24%, Pb p 14% and Se d 12%) | 0.0019, 0.0069, 0.0007 | 0.0023 | 0.0082 | 0.0008 | weak |
| 4.534 | V6 (O p 76% and Se p 14%) | C1 (O p 42%, Se p 27% and Se d 13%) | 0.0007, 0.0033, 0.0107 | 0.0008 | 0.0039 | 0.0127 | weak |

At (0.333, 0, 0):

| ΔE (eV) | From | To | r² along x, y, z (Å²) | f along x | f along y | f along z | Kind |
| --- | --- | --- | --- | --- | --- | --- | --- |
| 4.206 | V1 (O p 72% and Se p 11%) | C1 (O p 42%, Se p 24%, Se d 13% and Pb p 12%) | 0.0503, 0.0005, 0.0385 | 0.0556 | 0.0006 | 0.0425 | allowed |
| 4.336 | V1 (O p 72% and Se p 11%) | C2 (O p 35%, Se p 23% and Pb p 17%) | 0.0074, 0.0075, 0.0578 | 0.0084 | 0.0085 | 0.0658 | allowed |
| 4.392 | V2 (O p 72% and Se p 14%) | C1 (O p 42%, Se p 24%, Se d 13% and Pb p 12%) | 0.0001, 0.0068, 0.0050 | 0.0002 | 0.0078 | 0.0057 | weak |
| 4.418 | V1 (O p 72% and Se p 11%) | C3 (O p 39%, Se p 23%, Se d 12% and Pb p 12%) | 0.0244, 0.0365, 0.0394 | 0.0283 | 0.0423 | 0.0457 | weak |
| 4.468 | V3 (O p 73%) | C1 (O p 42%, Se p 24%, Se d 13% and Pb p 12%) | 0.0024, 0.0049, 0.0075 | 0.0028 | 0.0058 | 0.0089 | weak |
| 4.489 | V1 (O p 72% and Se p 11%) | C4 (O p 37%, Se p 20% and Pb p 17%) | 0.0278, 0.0441, 0.0781 | 0.0327 | 0.0520 | 0.0920 | allowed |
| 4.515 | V4 (O p 76% and Se p 13%) | C1 (O p 42%, Se p 24%, Se d 13% and Pb p 12%) | 0.0008, 0.0194, 0.0010 | 0.0009 | 0.0230 | 0.0011 | weak |
| 4.522 | V2 (O p 72% and Se p 14%) | C2 (O p 35%, Se p 23% and Pb p 17%) | 0.0022, 0.0001, 0.0037 | 0.0026 | 0.0001 | 0.0044 | weak |
| 4.544 | V5 (O p 76% and Se p 13%) | C1 (O p 42%, Se p 24%, Se d 13% and Pb p 12%) | 0.0047, 0.0059, 0.0150 | 0.0056 | 0.0070 | 0.0179 | weak |
| 4.597 | V3 (O p 73%) | C2 (O p 35%, Se p 23% and Pb p 17%) | 0.0231, 0.0086, 0.0135 | 0.0279 | 0.0103 | 0.0163 | weak |
| 4.598 | V6 (O p 75% and Se p 13%) | C1 (O p 42%, Se p 24%, Se d 13% and Pb p 12%) | 0.0172, 0.0034, 0.0052 | 0.0208 | 0.0040 | 0.0062 | weak |
| 4.604 | V2 (O p 72% and Se p 14%) | C3 (O p 39%, Se p 23%, Se d 12% and Pb p 12%) | 0.0036, 0.0112, 0.0146 | 0.0043 | 0.0136 | 0.0176 | weak |

At (-0.333, 0.333, 0):

| ΔE (eV) | From | To | r² along x, y, z (Å²) | f along x | f along y | f along z | Kind |
| --- | --- | --- | --- | --- | --- | --- | --- |
| 4.174 | V1 (O p 73% and Se p 12%) | C1 (O p 38%, Se p 26%, Se d 12% and Pb p 11%) | 0.0399, 0.0090, 0.0175 | 0.0437 | 0.0098 | 0.0192 | weak |
| 4.259 | V2 (O p 73% and Se p 13%) | C1 (O p 38%, Se p 26%, Se d 12% and Pb p 11%) | 0.0163, 0.0127, 0.0036 | 0.0182 | 0.0142 | 0.0040 | weak |
| 4.355 | V3 (O p 74%) | C1 (O p 38%, Se p 26%, Se d 12% and Pb p 11%) | 0.0003, 0.0145, 0.0116 | 0.0003 | 0.0166 | 0.0132 | weak |
| 4.373 | V1 (O p 73% and Se p 12%) | C2 (O p 36%, Se p 24%, Pb p 16% and Se d 10%) | 0.0149, 0.0028, 0.0435 | 0.0171 | 0.0032 | 0.0499 | weak |
| 4.385 | V4 (O p 75% and Se p 12%) | C1 (O p 38%, Se p 26%, Se d 12% and Pb p 11%) | 0.0010, 0.0305, 0.0106 | 0.0012 | 0.0351 | 0.0121 | weak |
| 4.458 | V2 (O p 73% and Se p 13%) | C2 (O p 36%, Se p 24%, Pb p 16% and Se d 10%) | 0.0018, 0.0096, 0.0037 | 0.0021 | 0.0112 | 0.0044 | weak |
| 4.460 | V5 (O p 72% and Se p 15%) | C1 (O p 38%, Se p 26%, Se d 12% and Pb p 11%) | 0.0176, 0.0226, 0.0129 | 0.0206 | 0.0265 | 0.0151 | weak |
| 4.489 | V1 (O p 73% and Se p 12%) | C3 (O p 34%, Se p 21%, Pb p 20% and Se d 10%) | 0.0469, 0.0127, 0.0431 | 0.0553 | 0.0150 | 0.0508 | allowed |
| 4.517 | V1 (O p 73% and Se p 12%) | C4 (O p 42%, Se p 25% and Se d 13%) | 0.0259, 0.0221, 0.0209 | 0.0307 | 0.0261 | 0.0248 | weak |
| 4.526 | V6 (O p 76% and Se p 10%) | C1 (O p 38%, Se p 26%, Se d 12% and Pb p 11%) | 0.0147, 0.0108, 0.0005 | 0.0175 | 0.0129 | 0.0006 | weak |
| 4.554 | V3 (O p 74%) | C2 (O p 36%, Se p 24%, Pb p 16% and Se d 10%) | 0.0042, 0.0141, 0.0096 | 0.0050 | 0.0169 | 0.0115 | weak |
| 4.574 | V2 (O p 73% and Se p 13%) | C3 (O p 34%, Se p 21%, Pb p 20% and Se d 10%) | 0.0025, 0.0255, 0.0402 | 0.0030 | 0.0306 | 0.0482 | weak |

At Γ:

| ΔE (eV) | From | To | r² along x, y, z (Å²) | f along x | f along y | f along z | Kind |
| --- | --- | --- | --- | --- | --- | --- | --- |
| 4.219 | V1 (O p 73% and Se p 12%) | C1 (O p 44%, Se p 25% and Se d 13%) | 0.0013, 0.0014, 0.0012 | 0.0014 | 0.0015 | 0.0014 | weak |
| 4.253 | V1 (O p 73% and Se p 12%) | C2 (O p 38%, Se p 22%, Pb p 17% and Se d 10%) | 0.0039, 0.0135, 0.0039 | 0.0043 | 0.0151 | 0.0044 | weak |
| 4.326 | V2 (O p 72%) | C1 (O p 44%, Se p 25% and Se d 13%) | 0.0023, 0.0002, 0.0054 | 0.0026 | 0.0002 | 0.0061 | weak |
| 4.360 | V2 (O p 72%) | C2 (O p 38%, Se p 22%, Pb p 17% and Se d 10%) | 0.0137, 0.0139, 0.0174 | 0.0157 | 0.0159 | 0.0200 | weak |
| 4.446 | V3 (O p 73% and Se p 10%) | C1 (O p 44%, Se p 25% and Se d 13%) | 0.0083, 0.0002, 0.0038 | 0.0097 | 0.0002 | 0.0044 | weak |
| 4.457 | V1 (O p 73% and Se p 12%) | C3 (O p 38%, Se p 26%, Se d 13% and Pb p 11%) | 0.0102, 0.0017, 0.0242 | 0.0119 | 0.0020 | 0.0284 | weak |
| 4.480 | V3 (O p 73% and Se p 10%) | C2 (O p 38%, Se p 22%, Pb p 17% and Se d 10%) | 0.0015, 0.0206, 0.0010 | 0.0018 | 0.0243 | 0.0012 | weak |
| 4.487 | V4 (O p 74% and Se p 15%) | C1 (O p 44%, Se p 25% and Se d 13%) | 0.0000, 0.0003, 0.0006 | 0.0000 | 0.0003 | 0.0007 | forbidden |
| 4.506 | V5 (O p 75% and Se p 15%) | C1 (O p 44%, Se p 25% and Se d 13%) | 0.0069, 0.0214, 0.0170 | 0.0082 | 0.0254 | 0.0201 | weak |
| 4.522 | V4 (O p 74% and Se p 15%) | C2 (O p 38%, Se p 22%, Pb p 17% and Se d 10%) | 0.0168, 0.0155, 0.0062 | 0.0200 | 0.0184 | 0.0074 | weak |
| 4.541 | V5 (O p 75% and Se p 15%) | C2 (O p 38%, Se p 22%, Pb p 17% and Se d 10%) | 0.0003, 0.0085, 0.0021 | 0.0004 | 0.0101 | 0.0024 | weak |
| 4.564 | V2 (O p 72%) | C3 (O p 38%, Se p 26%, Se d 13% and Pb p 11%) | 0.0016, 0.0105, 0.0023 | 0.0020 | 0.0125 | 0.0027 | weak |

The lowest transition, at (-0.333, 0.333, 0), goes from O p 73% and Se p 12% to O p 38%, Se p 26%, Se d 12% and Pb p 11%. It is weak, with f = 0.044 along x. The lowest allowed one at the points listed lies 0.032 eV higher, at (0.333, 0, 0).

#### The spectrum

These are rows of VASP's imaginary part, every 0.1 eV and then every 0.5, on the 3×2×2 mesh, from just under the gap, before any shift.

```
  frequency dependent IMAGINARY DIELECTRIC FUNCTION (independent particle, no local field effects) density-density
     E(ev)      X         Y         Z        XY        YZ        ZX
    3.900000    0.000000    0.000000    0.000000    0.000000    0.000000    0.000000
    4.000000    0.000000    0.000000    0.000000    0.000000    0.000000    0.000000
    4.100000    0.000000    0.000000    0.000000    0.000000    0.000000    0.000000
    4.200000    0.189260    0.113379    0.182329   -0.016939   -0.036942   -0.126389
    4.300000    0.226916    0.353715    0.410275    0.004866    0.121612   -0.091591
    4.400000    0.188868    0.174343    0.226923   -0.039269    0.023934   -0.010867
    4.500000    0.873835    0.739949    0.892832   -0.301313   -0.019627    0.072748
    4.600000    0.814443    0.627510    0.783530   -0.149376   -0.116099    0.084402
    4.700000    1.357893    1.186497    1.259755   -0.275998    0.415098   -0.006968
    4.800000    1.469768    1.408043    0.971590   -0.199065    0.177734   -0.173312
    4.900000    2.194385    1.431823    1.310612   -0.263238    0.162830   -0.451582
    5.000000    2.128634    2.396584    1.617654   -0.065555    0.368035   -0.219060
    5.100000    2.747987    2.551143    1.518849    0.362494    0.293127   -0.327215
    5.200000    2.850431    2.973681    2.129308    0.569437    0.163223   -0.483335
    5.300000    2.280220    2.947161    2.246041    0.759496    0.054531   -0.203151
    5.400000    2.577339    3.586747    2.299234    0.582740    0.153004   -0.082642
    5.500000    3.108464    5.041173    2.979693    1.436989   -0.002685   -0.133995
    5.600000    3.086944    5.033767    2.725251    1.541084    0.373832   -0.199150
    5.700000    3.413244    4.469222    2.561927    1.162382   -0.037518   -0.391497
    5.800000    3.327332    4.236457    2.906284    0.638681    0.008285   -0.374350
    5.900000    3.040227    3.616834    2.899127    0.639115    0.000971   -0.425054
    6.000000    2.942552    3.295548    2.748200    0.422855    0.165761   -0.138022
    6.100000    2.884432    3.711826    3.180306    0.341004    0.051923   -0.239774
    6.200000    3.384548    3.372872    2.767889    0.150905    0.710047   -0.276774
    6.300000    3.345870    4.054536    3.165520    0.098631   -0.009477   -0.152514
    6.400000    3.327302    3.098655    3.153846    0.118068    0.127365   -0.002315
    6.500000    3.465427    2.861114    3.636841    0.076962    0.251830   -0.312958
    6.600000    3.435560    2.974551    3.179405    0.134101    0.255256   -0.132388
    6.700000    3.445564    3.360845    3.527179    0.331717    0.250084   -0.080481
    6.800000    4.101766    3.464490    3.300384    0.119654    0.705049   -0.404150
    6.900000    3.998160    3.941090    3.077422    0.474682    0.723880   -0.458747
    7.000000    4.188450    3.638439    3.052986    0.122688    0.446066   -0.433471
    7.100000    3.996917    3.505807    3.001275    0.353219    0.889060   -0.578147
    7.200000    3.698684    3.763500    3.117841    0.489016    0.704048   -0.350870
    7.300000    4.130529    3.373663    2.561288    0.702963    0.673690   -0.148472
    7.400000    3.286188    3.519600    2.904656    0.370484    0.884635   -0.557957
    7.500000    3.810136    3.357704    2.645897    0.502735    0.456561   -0.470120
    7.600000    3.264084    2.972031    2.839926    0.178500    0.672966   -0.484537
    7.700000    2.923687    2.805685    2.664307    0.199195    0.522045   -0.553613
    7.800000    3.231607    3.043075    2.620266    0.325840    0.607459   -0.460374
    7.900000    3.110610    3.014311    2.437234    0.355174    0.750623   -0.380594
    8.000000    2.917569    2.882027    2.517583    0.307809    0.794618   -0.447262
    8.100000    2.946209    3.054451    2.549260    0.079237    0.796289   -0.461883
    8.200000    2.817723    2.786749    2.344539    0.118424    0.847167   -0.349324
    8.300000    2.997010    2.731177    2.499785    0.104424    0.789010   -0.677002
    8.400000    3.170768    2.765054    2.667963    0.173443    0.811405   -0.551760
    8.500000    3.616711    2.595686    2.753196    0.129358    0.629751   -0.665306
    8.600000    3.288544    3.104651    2.832414    0.253823    0.938591   -0.535258
    8.700000    3.503198    3.138218    2.890777   -0.018426    0.795704   -0.818501
    8.800000    3.662338    3.139565    2.710274    0.105175    0.564528   -0.566738
    8.900000    3.633945    3.143974    2.829768    0.042586    0.807668   -0.613569
    9.000000    4.299751    3.743980    3.688342   -0.352848    1.023549   -0.643724
    9.100000    4.456872    3.797676    3.472566    0.284668    0.801708   -0.184618
    9.200000    3.965224    3.672007    3.590748    0.001494    0.691186   -0.057971
    9.300000    4.792346    4.177043    4.203528   -0.030847    0.582848    0.241853
    9.400000    4.495285    3.919430    4.313113   -0.101700    0.285969    0.098715
    9.500000    4.453887    4.238875    4.164263    0.309721    0.167861    0.126006
    9.600000    4.829152    4.222252    4.481975    0.153941    0.268620    0.255021
    9.700000    4.845390    4.412794    4.425272   -0.121364   -0.059572    0.093597
    9.800000    4.268604    3.905623    3.992621    0.068201   -0.078881    0.257936
    9.900000    4.550177    4.399841    4.222586    0.020492    0.021833    0.020645
   10.000000    4.639590    4.700052    4.631229   -0.321122    0.127533   -0.256822
   10.100000    4.157839    3.665661    4.151925   -0.003815   -0.078870    0.065451
   10.200000    3.938538    3.465376    3.498538   -0.043718   -0.139147   -0.081385
   10.300000    3.661681    3.714163    3.823563   -0.089859    0.052766   -0.387413
   10.400000    3.411582    3.777479    3.525916   -0.060229   -0.110884   -0.182567
   10.500000    3.370047    3.202587    3.425761    0.036967   -0.223888   -0.160510
   10.600000    3.219901    3.689669    3.526531    0.067059   -0.263135   -0.126870
   10.700000    3.089466    3.554935    3.557085   -0.055257   -0.287216   -0.338548
   10.800000    3.052774    3.016703    3.108433   -0.046354   -0.210528   -0.280268
   10.900000    3.048037    3.457383    3.414274   -0.168028   -0.041634   -0.287476
   11.000000    3.321308    3.089127    3.477301    0.104361   -0.268829   -0.378196
   11.100000    3.309182    3.291316    3.355685    0.006028   -0.185160    0.261527
   11.200000    2.906329    3.262891    2.942826   -0.008835   -0.016643   -0.206654
   11.300000    3.251696    3.264785    2.939594    0.371290   -0.189209   -0.076916
   11.400000    3.041534    3.182938    2.994999    0.064371   -0.042170    0.002455
   11.500000    2.934741    2.819550    2.870371    0.010559    0.015064    0.020283
   11.600000    2.654711    2.618907    3.096780   -0.086933   -0.052283    0.224237
   11.700000    2.991246    2.646056    2.779236    0.043597   -0.193460    0.216767
   11.800000    2.556668    2.548625    2.647902   -0.138648   -0.184847    0.257866
   11.900000    2.535122    2.351463    2.706347   -0.065239   -0.048644    0.123049
   12.000000    2.471426    2.328638    2.780401   -0.158126    0.000994    0.104078
   12.100000    2.363083    2.009751    2.565582   -0.050184   -0.100911    0.252154
   12.200000    2.378010    2.131021    2.702324   -0.024193   -0.144835    0.297353
   12.300000    2.296055    2.278153    2.410213   -0.128716   -0.139640    0.189379
   12.400000    2.004743    2.084254    2.517939   -0.184229   -0.174688    0.190426
   12.500000    2.202954    2.277817    2.686754   -0.061899   -0.178259    0.307438
   12.600000    2.237797    2.125794    2.368344   -0.138686   -0.060552    0.226148
   12.700000    2.098987    2.128808    2.480730   -0.139974   -0.123959    0.363956
   12.800000    1.943230    2.040930    2.244976   -0.111419   -0.036305    0.108830
   12.900000    1.940025    1.999735    1.990535   -0.058388   -0.115676    0.003250
   13.000000    1.969188    1.811948    1.947130   -0.027105   -0.045798    0.068047
   13.100000    1.887848    2.056075    1.774410   -0.050570   -0.105920   -0.086306
   13.200000    1.704930    1.767843    1.746985    0.085041   -0.149227    0.087398
   13.300000    1.697464    1.825136    1.663304    0.043460   -0.079618   -0.052198
   13.400000    1.621619    1.757860    1.684956    0.063802   -0.057256    0.122994
   13.500000    1.614628    1.786819    1.559441    0.125711   -0.048826    0.054771
   13.600000    1.539694    1.686930    1.534950    0.083443    0.033755    0.054859
   13.700000    1.502785    1.722177    1.658543    0.095934   -0.001380    0.034042
   13.800000    1.742014    1.712734    1.575487    0.085892    0.079294    0.065268
   13.900000    1.534478    1.524415    1.481141    0.055371   -0.029858   -0.025303
   14.000000    1.516424    1.649751    1.469850    0.078650   -0.007283   -0.043741
   14.100000    1.395080    1.533592    1.449621    0.068567    0.024601   -0.015448
   14.500000    1.260117    1.374658    1.345629    0.019424    0.106284   -0.045709
   15.000000    1.403406    1.333322    1.516762    0.021966    0.005211   -0.036966
   15.500000    1.520479    1.507617    1.555184   -0.038922   -0.028642   -0.036862
   16.000000    1.529338    1.655260    1.559524   -0.057117    0.024540    0.030239
   16.500000    1.474466    1.510947    1.506252   -0.016368   -0.039435    0.034193
   17.000000    1.514942    1.680205    1.696838    0.069818   -0.138856    0.120109
   17.500000    1.731712    1.683514    1.585346    0.103134   -0.153140    0.119101
   18.000000    1.877511    1.843663    1.928830   -0.048594    0.026715    0.008199
   18.500000    2.159060    1.873314    2.015218   -0.032299    0.287101   -0.116840
   19.000000    2.517222    2.213283    2.404900   -0.072617    0.451241   -0.533907
   19.500000    2.106387    2.083438    2.170520   -0.112514    0.102537   -0.018337
   20.000000    1.688154    1.773596    1.807040   -0.101974   -0.161187    0.033800
   20.500000    1.345412    1.315524    1.390903    0.035539   -0.104311    0.039329
   21.000000    1.129376    1.130959    1.224632    0.000144   -0.089949    0.001981
   21.500000    0.993851    1.067914    1.126156   -0.076750   -0.152585    0.039948
```

Every transition under 30 eV was moved up by the 0.898 eV that brings the gap to HSE06's, with its dipole kept, and ε₁ was found again. That takes the mean static permittivity from 3.67 to 3.42, with principal values from 3.14 to 3.60.

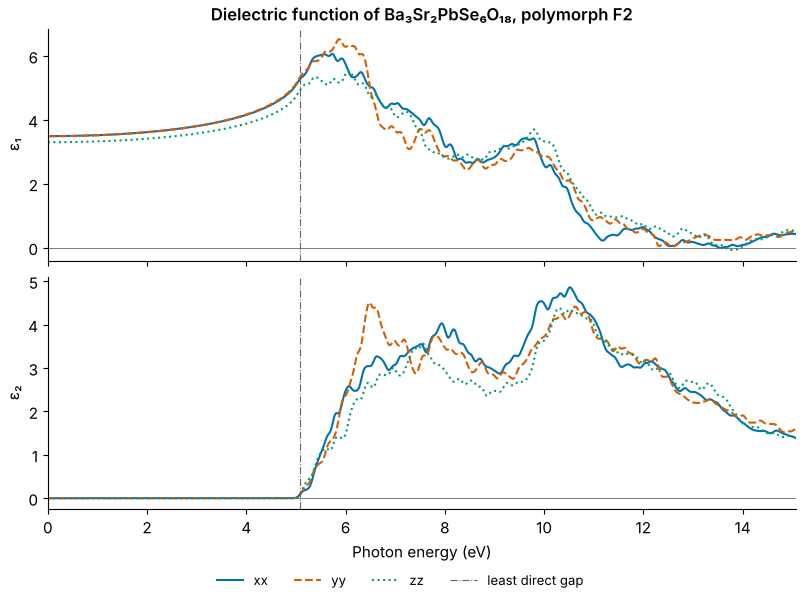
Ordering F2-1 (P1). The real (top) and imaginary (bottom) diagonal parts of the dielectric tensor from independent transitions in r²SCAN+rVV10, moved up by 0.90 eV to HSE06's gap, smoothed by 0.05 eV.

The table gives the tensor that results, in the axes above, each value as a mean over 0.02 eV. The complex index is n + ik = √ε, the absorption coefficient is α = 4πk/λ, and the reflectance face on is |(√ε − 1)/(√ε + 1)|². In the table n, k and α are those of the mean of the tensor's diagonal, and R is the mean over its three principal polarisations.

| Energy (eV) | ε₁ xx | ε₁ yy | ε₁ zz | ε₁ xy | ε₁ xz | ε₁ yz | ε₂ xx | ε₂ yy | ε₂ zz | ε₂ xy | ε₂ xz | ε₂ yz | n | k | α (1/µm) | R (%) |
| --- | --- | --- | --- | --- | --- | --- | --- | --- | --- | --- | --- | --- | --- | --- | --- | --- |
| 0.0 | 3.49 | 3.49 | 3.30 | 0.11 | -0.12 | 0.15 | 0.00 | 0.00 | 0.00 | 0.00 | 0.00 | 0.00 | 1.851 | 0.000 | 0.00 | 8.9 |
| 0.5 | 3.50 | 3.49 | 3.31 | 0.11 | -0.12 | 0.15 | 0.00 | 0.00 | 0.00 | 0.00 | 0.00 | 0.00 | 1.853 | 0.000 | 0.00 | 8.9 |
| 1.0 | 3.52 | 3.52 | 3.32 | 0.12 | -0.12 | 0.15 | 0.00 | 0.00 | 0.00 | 0.00 | 0.00 | 0.00 | 1.858 | 0.000 | 0.00 | 9.0 |
| 1.5 | 3.56 | 3.56 | 3.36 | 0.12 | -0.12 | 0.15 | 0.00 | 0.00 | 0.00 | 0.00 | 0.00 | 0.00 | 1.868 | 0.000 | 0.00 | 9.2 |
| 2.0 | 3.62 | 3.61 | 3.41 | 0.12 | -0.13 | 0.16 | 0.00 | 0.00 | 0.00 | 0.00 | 0.00 | 0.00 | 1.883 | 0.000 | 0.00 | 9.4 |
| 2.5 | 3.69 | 3.69 | 3.48 | 0.13 | -0.14 | 0.17 | 0.00 | 0.00 | 0.00 | 0.00 | 0.00 | 0.00 | 1.903 | 0.000 | 0.00 | 9.7 |
| 3.0 | 3.80 | 3.80 | 3.57 | 0.14 | -0.14 | 0.17 | 0.00 | 0.00 | 0.00 | 0.00 | 0.00 | 0.00 | 1.930 | 0.000 | 0.00 | 10.1 |
| 3.5 | 3.95 | 3.95 | 3.70 | 0.15 | -0.16 | 0.19 | 0.00 | 0.00 | 0.00 | 0.00 | 0.00 | 0.00 | 1.967 | 0.000 | 0.00 | 10.6 |
| 4.0 | 4.15 | 4.17 | 3.88 | 0.16 | -0.17 | 0.20 | 0.00 | 0.00 | 0.00 | 0.00 | 0.00 | 0.00 | 2.017 | 0.000 | 0.00 | 11.3 |
| 4.1 | 4.21 | 4.22 | 3.93 | 0.17 | -0.18 | 0.21 | 0.00 | 0.00 | 0.00 | 0.00 | 0.00 | 0.00 | 2.029 | 0.000 | 0.00 | 11.5 |
| 4.2 | 4.26 | 4.28 | 3.98 | 0.17 | -0.18 | 0.21 | 0.00 | 0.00 | 0.00 | 0.00 | 0.00 | 0.00 | 2.043 | 0.000 | 0.00 | 11.7 |
| 4.3 | 4.32 | 4.34 | 4.03 | 0.17 | -0.19 | 0.22 | 0.00 | 0.00 | 0.00 | 0.00 | 0.00 | 0.00 | 2.057 | 0.000 | 0.00 | 11.9 |
| 4.4 | 4.39 | 4.41 | 4.09 | 0.18 | -0.19 | 0.22 | 0.00 | 0.00 | 0.00 | 0.00 | 0.00 | 0.00 | 2.073 | 0.000 | 0.00 | 12.2 |
| 4.5 | 4.47 | 4.49 | 4.16 | 0.18 | -0.20 | 0.23 | 0.00 | 0.00 | 0.00 | 0.00 | 0.00 | 0.00 | 2.091 | 0.000 | 0.00 | 12.4 |
| 4.6 | 4.55 | 4.58 | 4.23 | 0.19 | -0.21 | 0.23 | 0.00 | 0.00 | 0.00 | 0.00 | 0.00 | 0.00 | 2.110 | 0.000 | 0.00 | 12.7 |
| 4.7 | 4.65 | 4.68 | 4.32 | 0.19 | -0.22 | 0.24 | 0.00 | 0.00 | 0.00 | 0.00 | 0.00 | 0.00 | 2.132 | 0.000 | 0.00 | 13.0 |
| 4.8 | 4.76 | 4.79 | 4.42 | 0.19 | -0.23 | 0.25 | 0.00 | 0.00 | 0.00 | 0.00 | 0.00 | 0.00 | 2.158 | 0.000 | 0.00 | 13.4 |
| 4.9 | 4.89 | 4.93 | 4.54 | 0.19 | -0.24 | 0.25 | 0.00 | 0.00 | 0.00 | 0.00 | 0.00 | 0.00 | 2.188 | 0.000 | 0.00 | 13.9 |
| 5.0 | 5.07 | 5.11 | 4.71 | 0.19 | -0.27 | 0.26 | 0.00 | 0.00 | 0.00 | 0.00 | 0.00 | 0.00 | 2.228 | 0.000 | 0.00 | 14.4 |
| 5.1 | 5.40 | 5.44 | 5.05 | 0.18 | -0.35 | 0.26 | 0.20 | 0.12 | 0.19 | -0.02 | -0.13 | -0.04 | 2.302 | 0.037 | 1.91 | 15.5 |
| 5.2 | 5.47 | 5.57 | 5.21 | 0.19 | -0.21 | 0.28 | 0.22 | 0.35 | 0.41 | 0.00 | -0.09 | 0.12 | 2.328 | 0.070 | 3.69 | 15.9 |
| 5.3 | 5.84 | 5.88 | 5.23 | 0.06 | -0.19 | 0.24 | 0.21 | 0.24 | 0.27 | -0.05 | -0.02 | 0.04 | 2.377 | 0.050 | 2.69 | 16.6 |
| 5.4 | 5.88 | 5.69 | 5.25 | 0.31 | -0.40 | 0.36 | 0.81 | 0.69 | 0.83 | -0.27 | 0.06 | -0.03 | 2.374 | 0.164 | 8.97 | 16.8 |
| 5.5 | 5.95 | 5.78 | 5.08 | 0.40 | -0.45 | 0.73 | 0.87 | 0.67 | 0.85 | -0.17 | 0.07 | -0.11 | 2.373 | 0.168 | 9.34 | 16.7 |
| 5.6 | 6.10 | 6.30 | 5.12 | 0.48 | -0.67 | 0.47 | 1.28 | 1.11 | 1.20 | -0.26 | -0.02 | 0.36 | 2.430 | 0.246 | 13.97 | 17.7 |
| 5.7 | 6.04 | 6.16 | 5.18 | 0.71 | -0.56 | 0.45 | 1.44 | 1.42 | 1.00 | -0.21 | -0.19 | 0.18 | 2.422 | 0.266 | 15.35 | 17.6 |
| 5.8 | 5.73 | 6.34 | 5.17 | 0.71 | -0.15 | 0.38 | 2.25 | 1.45 | 1.47 | -0.26 | -0.45 | 0.16 | 2.424 | 0.355 | 20.88 | 18.2 |
| 5.9 | 6.11 | 6.74 | 5.18 | 0.90 | -0.42 | 0.44 | 2.09 | 2.37 | 1.58 | -0.07 | -0.26 | 0.36 | 2.485 | 0.405 | 24.22 | 19.1 |
| 6.0 | 5.68 | 6.20 | 5.53 | 0.80 | -0.36 | 0.14 | 2.68 | 2.51 | 1.48 | 0.35 | -0.32 | 0.33 | 2.451 | 0.454 | 27.59 | 19.0 |
| 6.1 | 5.15 | 6.22 | 5.43 | 0.86 | -0.14 | 0.21 | 2.78 | 3.06 | 2.13 | 0.57 | -0.50 | 0.18 | 2.429 | 0.547 | 33.80 | 19.3 |
| 6.2 | 5.28 | 6.48 | 5.23 | 0.81 | 0.01 | 0.06 | 2.39 | 3.08 | 2.32 | 0.76 | -0.24 | 0.07 | 2.438 | 0.532 | 33.44 | 19.2 |
| 6.3 | 5.66 | 5.91 | 4.96 | 0.83 | -0.10 | 0.31 | 2.54 | 3.47 | 2.25 | 0.62 | -0.09 | 0.15 | 2.416 | 0.569 | 36.34 | 19.2 |
| 6.4 | 5.06 | 5.48 | 5.00 | 0.22 | -0.36 | 0.31 | 3.06 | 4.69 | 2.90 | 1.31 | -0.13 | 0.09 | 2.394 | 0.741 | 48.10 | 20.6 |
| 6.5 | 4.77 | 4.30 | 4.53 | -0.24 | -0.41 | 0.23 | 3.05 | 4.93 | 2.70 | 1.51 | -0.26 | 0.31 | 2.269 | 0.785 | 51.72 | 20.0 |
| 6.6 | 4.84 | 4.54 | 4.89 | -0.23 | -0.17 | -0.10 | 3.45 | 4.53 | 2.57 | 1.21 | -0.44 | -0.11 | 2.310 | 0.761 | 50.91 | 20.2 |
| 6.7 | 4.49 | 3.58 | 4.51 | -0.42 | -0.19 | 0.60 | 3.26 | 4.09 | 2.88 | 0.60 | -0.37 | 0.01 | 2.191 | 0.779 | 52.88 | 19.2 |
| 6.8 | 4.29 | 3.62 | 4.40 | -0.42 | 0.01 | 0.68 | 3.06 | 3.62 | 2.85 | 0.58 | -0.36 | 0.11 | 2.155 | 0.737 | 50.77 | 18.2 |
| 6.9 | 4.52 | 3.79 | 4.38 | -0.23 | -0.07 | 0.28 | 2.87 | 3.27 | 2.76 | 0.39 | -0.18 | 0.18 | 2.168 | 0.684 | 47.83 | 17.6 |
| 7.0 | 4.36 | 3.59 | 3.90 | -0.45 | -0.15 | 0.61 | 2.91 | 3.72 | 3.08 | 0.37 | -0.25 | 0.04 | 2.129 | 0.760 | 53.94 | 18.1 |
| 7.1 | 4.33 | 3.76 | 4.07 | -0.23 | -0.17 | 0.41 | 3.41 | 3.41 | 2.87 | 0.18 | -0.27 | 0.71 | 2.149 | 0.751 | 54.07 | 17.9 |
| 7.2 | 4.41 | 3.35 | 4.29 | -0.29 | 0.05 | 0.09 | 3.36 | 3.96 | 3.13 | 0.11 | -0.15 | 0.03 | 2.160 | 0.806 | 58.81 | 19.0 |
| 7.3 | 4.16 | 2.95 | 4.08 | -0.17 | -0.20 | 0.40 | 3.28 | 3.05 | 3.17 | 0.14 | -0.04 | 0.14 | 2.076 | 0.762 | 56.39 | 17.4 |
| 7.4 | 4.04 | 3.18 | 3.68 | -0.08 | -0.07 | 0.41 | 3.47 | 2.85 | 3.63 | 0.08 | -0.29 | 0.25 | 2.067 | 0.801 | 60.09 | 17.7 |
| 7.5 | 4.07 | 3.77 | 3.69 | 0.34 | -0.29 | 0.40 | 3.44 | 2.97 | 3.19 | 0.14 | -0.12 | 0.25 | 2.104 | 0.761 | 57.82 | 17.6 |
| 7.6 | 3.56 | 3.42 | 3.03 | -0.01 | -0.35 | 0.63 | 3.41 | 3.30 | 3.54 | 0.30 | -0.10 | 0.24 | 2.014 | 0.848 | 65.32 | 17.9 |
| 7.7 | 4.31 | 3.94 | 3.26 | 0.15 | -0.28 | 0.51 | 4.02 | 3.58 | 3.30 | 0.19 | -0.29 | 0.56 | 2.136 | 0.851 | 66.40 | 18.9 |
| 7.8 | 3.73 | 3.05 | 2.89 | -0.14 | -0.42 | 0.36 | 3.85 | 3.80 | 3.01 | 0.41 | -0.40 | 0.69 | 2.003 | 0.887 | 70.14 | 18.1 |
| 7.9 | 3.64 | 2.88 | 2.88 | 0.13 | -0.18 | 0.31 | 4.21 | 3.72 | 3.09 | 0.14 | -0.42 | 0.46 | 1.995 | 0.921 | 73.73 | 18.5 |
| 8.0 | 2.97 | 2.75 | 2.83 | -0.04 | -0.12 | 0.41 | 3.88 | 3.47 | 2.96 | 0.37 | -0.49 | 0.86 | 1.913 | 0.898 | 72.85 | 17.4 |
| 8.1 | 3.58 | 3.10 | 2.88 | 0.09 | -0.10 | 0.24 | 3.72 | 3.74 | 3.00 | 0.48 | -0.38 | 0.71 | 1.988 | 0.877 | 71.96 | 17.8 |
| 8.2 | 2.75 | 2.62 | 2.86 | -0.35 | -0.50 | 0.28 | 4.17 | 3.40 | 2.65 | 0.71 | -0.17 | 0.62 | 1.887 | 0.903 | 75.08 | 17.5 |
| 8.3 | 2.89 | 2.70 | 2.87 | -0.23 | -0.02 | 0.17 | 3.33 | 3.47 | 2.86 | 0.37 | -0.56 | 0.85 | 1.884 | 0.854 | 71.87 | 16.7 |
| 8.4 | 2.60 | 2.36 | 2.86 | -0.34 | -0.10 | 0.06 | 3.69 | 3.31 | 2.60 | 0.46 | -0.47 | 0.47 | 1.835 | 0.872 | 74.22 | 16.7 |
| 8.5 | 2.90 | 2.46 | 2.85 | -0.23 | -0.11 | 0.02 | 3.31 | 2.95 | 2.80 | 0.22 | -0.48 | 0.64 | 1.846 | 0.818 | 70.46 | 15.8 |
| 8.6 | 2.54 | 2.67 | 2.63 | -0.18 | 0.04 | 0.14 | 2.96 | 2.82 | 2.68 | 0.20 | -0.58 | 0.53 | 1.797 | 0.785 | 68.40 | 14.8 |
| 8.7 | 2.72 | 2.78 | 2.80 | -0.11 | 0.03 | 0.16 | 3.23 | 3.04 | 2.59 | 0.31 | -0.46 | 0.61 | 1.845 | 0.801 | 70.59 | 15.5 |
| 8.8 | 2.69 | 2.38 | 2.57 | -0.16 | 0.14 | 0.04 | 3.05 | 3.02 | 2.42 | 0.38 | -0.38 | 0.74 | 1.782 | 0.794 | 70.82 | 14.9 |
| 8.9 | 2.68 | 2.54 | 3.08 | -0.46 | -0.03 | 0.17 | 2.95 | 2.86 | 2.49 | 0.31 | -0.45 | 0.76 | 1.827 | 0.757 | 68.28 | 14.9 |
| 9.0 | 2.81 | 2.52 | 3.06 | -0.39 | 0.07 | 0.10 | 2.96 | 3.04 | 2.54 | 0.09 | -0.48 | 0.79 | 1.842 | 0.772 | 70.43 | 15.2 |
| 9.1 | 2.87 | 2.94 | 3.05 | -0.36 | -0.05 | 0.02 | 2.83 | 2.80 | 2.37 | 0.09 | -0.38 | 0.84 | 1.862 | 0.717 | 66.11 | 14.6 |
| 9.2 | 3.26 | 2.66 | 3.31 | -0.29 | 0.03 | 0.01 | 3.06 | 2.80 | 2.56 | 0.12 | -0.69 | 0.81 | 1.903 | 0.737 | 68.75 | 15.3 |
| 9.3 | 3.25 | 2.83 | 3.13 | -0.25 | 0.12 | -0.16 | 3.15 | 2.78 | 2.64 | 0.17 | -0.54 | 0.81 | 1.905 | 0.750 | 70.70 | 15.6 |
| 9.4 | 3.29 | 2.92 | 3.14 | -0.16 | 0.16 | -0.18 | 3.51 | 2.56 | 2.66 | 0.11 | -0.64 | 0.64 | 1.921 | 0.757 | 72.11 | 15.8 |
| 9.5 | 3.42 | 2.94 | 3.17 | -0.29 | 0.16 | -0.32 | 3.28 | 3.10 | 2.84 | 0.24 | -0.55 | 0.94 | 1.949 | 0.788 | 75.85 | 16.7 |
| 9.6 | 3.52 | 3.10 | 3.38 | -0.16 | 0.48 | -0.38 | 3.59 | 3.16 | 2.91 | 0.02 | -0.79 | 0.77 | 1.996 | 0.807 | 78.57 | 17.6 |
| 9.7 | 3.31 | 3.22 | 3.54 | -0.42 | 0.35 | -0.19 | 3.83 | 3.26 | 2.77 | 0.10 | -0.59 | 0.58 | 2.006 | 0.819 | 80.52 | 17.7 |
| 9.8 | 3.75 | 2.92 | 3.81 | -0.32 | 0.86 | -0.18 | 3.92 | 3.28 | 2.96 | 0.02 | -0.61 | 0.85 | 2.044 | 0.828 | 82.28 | 18.4 |
| 9.9 | 3.01 | 2.95 | 3.36 | -0.05 | 0.82 | -0.41 | 4.30 | 3.71 | 3.64 | -0.32 | -0.57 | 1.00 | 2.010 | 0.966 | 96.90 | 20.0 |
| 10.0 | 2.56 | 2.85 | 3.39 | -0.09 | 0.73 | -0.68 | 4.46 | 3.74 | 3.51 | 0.20 | -0.19 | 0.81 | 1.976 | 0.987 | 100.08 | 20.4 |
| 10.1 | 2.82 | 3.01 | 3.44 | -0.14 | 0.77 | -0.81 | 3.98 | 3.72 | 3.63 | 0.02 | -0.03 | 0.67 | 1.996 | 0.946 | 96.80 | 19.8 |
| 10.2 | 2.30 | 2.68 | 3.30 | -0.12 | 0.74 | -0.66 | 4.77 | 4.25 | 4.21 | -0.02 | 0.22 | 0.58 | 1.996 | 1.106 | 114.30 | 22.2 |
| 10.3 | 2.49 | 2.66 | 2.76 | 0.15 | 0.44 | -0.82 | 4.58 | 4.01 | 4.37 | -0.06 | 0.09 | 0.30 | 1.962 | 1.101 | 114.96 | 21.8 |
| 10.4 | 1.86 | 1.98 | 2.40 | 0.13 | 0.55 | -0.75 | 4.47 | 4.17 | 4.23 | 0.27 | 0.23 | 0.18 | 1.850 | 1.160 | 122.23 | 22.3 |
| 10.5 | 1.70 | 2.13 | 2.20 | -0.30 | -0.01 | -0.85 | 4.85 | 4.14 | 4.48 | 0.17 | 0.32 | 0.21 | 1.861 | 1.206 | 128.36 | 23.2 |
| 10.6 | 1.38 | 1.96 | 1.99 | -0.33 | 0.09 | -0.87 | 4.79 | 4.36 | 4.36 | -0.07 | 0.06 | -0.03 | 1.819 | 1.237 | 132.93 | 23.7 |
| 10.7 | 1.14 | 1.28 | 1.76 | -0.25 | 0.10 | -0.70 | 4.38 | 4.10 | 4.18 | 0.04 | 0.31 | -0.08 | 1.708 | 1.235 | 133.95 | 23.2 |
| 10.8 | 0.67 | 1.47 | 1.65 | -0.20 | -0.03 | -0.44 | 4.50 | 4.38 | 4.23 | 0.02 | 0.06 | 0.06 | 1.704 | 1.282 | 140.30 | 24.2 |
| 10.9 | 0.74 | 1.02 | 1.43 | -0.21 | 0.05 | -0.69 | 4.35 | 4.39 | 4.31 | -0.15 | -0.13 | 0.05 | 1.665 | 1.307 | 144.44 | 24.8 |
| 11.0 | 0.60 | 0.93 | 1.10 | -0.19 | 0.14 | -0.57 | 4.18 | 3.75 | 4.10 | 0.04 | 0.04 | -0.09 | 1.577 | 1.271 | 141.71 | 23.9 |
| 11.1 | 0.34 | 0.86 | 1.00 | -0.07 | 0.06 | -0.57 | 3.97 | 3.54 | 3.55 | -0.03 | -0.09 | -0.16 | 1.499 | 1.230 | 138.40 | 23.1 |
| 11.2 | 0.09 | 0.74 | 0.88 | -0.18 | 0.07 | -0.45 | 3.57 | 3.70 | 3.74 | -0.06 | -0.32 | 0.04 | 1.464 | 1.254 | 142.33 | 23.7 |
| 11.3 | 0.45 | 0.83 | 1.02 | -0.04 | 0.16 | -0.58 | 3.39 | 3.73 | 3.52 | -0.05 | -0.12 | -0.13 | 1.483 | 1.196 | 136.93 | 22.3 |
| 11.4 | 0.56 | 1.00 | 0.98 | -0.11 | 0.15 | -0.56 | 3.40 | 3.29 | 3.45 | 0.01 | -0.19 | -0.25 | 1.471 | 1.148 | 132.67 | 21.1 |
| 11.5 | 0.30 | 0.69 | 0.91 | -0.28 | 0.17 | -0.27 | 3.18 | 3.71 | 3.51 | 0.07 | -0.11 | -0.29 | 1.442 | 1.202 | 140.11 | 22.4 |
| 11.6 | 0.63 | 0.93 | 1.09 | -0.15 | 0.14 | -0.23 | 3.11 | 3.56 | 3.54 | -0.07 | -0.27 | -0.29 | 1.483 | 1.147 | 134.89 | 20.8 |
| 11.7 | 0.57 | 0.44 | 0.91 | -0.28 | 0.10 | -0.10 | 3.06 | 3.09 | 3.16 | -0.06 | -0.27 | -0.19 | 1.380 | 1.124 | 133.30 | 20.4 |
| 11.8 | 0.49 | 0.51 | 0.83 | 0.03 | 0.31 | -0.24 | 3.02 | 3.44 | 3.36 | -0.16 | -0.25 | -0.04 | 1.403 | 1.166 | 139.46 | 21.4 |
| 11.9 | 0.45 | 0.47 | 0.67 | 0.06 | 0.41 | -0.33 | 3.24 | 3.10 | 3.43 | 0.09 | -0.33 | -0.27 | 1.384 | 1.176 | 141.89 | 21.8 |
| 12.0 | 0.76 | 0.67 | 1.01 | 0.02 | 0.49 | -0.10 | 3.35 | 3.24 | 3.49 | -0.03 | 0.34 | -0.21 | 1.461 | 1.150 | 139.89 | 21.1 |
| 12.1 | 0.60 | 0.47 | 0.53 | -0.07 | 0.33 | -0.33 | 3.00 | 3.30 | 3.01 | -0.03 | -0.19 | -0.04 | 1.358 | 1.144 | 140.26 | 21.1 |
| 12.2 | 0.31 | 0.64 | 0.58 | 0.04 | 0.40 | -0.15 | 3.19 | 3.23 | 2.92 | 0.34 | -0.08 | -0.15 | 1.354 | 1.150 | 142.22 | 21.3 |
| 12.3 | 0.25 | -0.21 | 0.63 | -0.19 | 0.33 | -0.14 | 3.02 | 3.19 | 2.99 | 0.07 | 0.01 | -0.03 | 1.284 | 1.194 | 148.88 | 23.0 |
| 12.4 | 0.27 | 0.36 | 0.44 | -0.18 | 0.54 | -0.22 | 2.92 | 2.77 | 2.86 | 0.05 | 0.06 | 0.02 | 1.271 | 1.122 | 141.05 | 21.3 |
| 12.5 | -0.06 | 0.14 | 0.45 | -0.06 | 0.23 | -0.23 | 2.71 | 2.72 | 3.09 | -0.04 | 0.24 | -0.06 | 1.230 | 1.155 | 146.30 | 22.4 |
| 12.6 | 0.11 | 0.06 | 0.41 | -0.13 | 0.24 | -0.09 | 2.85 | 2.54 | 2.75 | 0.04 | 0.23 | -0.18 | 1.206 | 1.124 | 143.50 | 21.6 |
| 12.7 | 0.07 | 0.16 | 0.40 | -0.23 | 0.23 | -0.18 | 2.52 | 2.49 | 2.59 | -0.13 | 0.23 | -0.17 | 1.173 | 1.080 | 138.98 | 20.8 |
| 12.8 | 0.37 | 0.16 | 0.70 | 0.00 | 0.16 | -0.19 | 2.59 | 2.40 | 2.70 | -0.07 | 0.13 | -0.04 | 1.226 | 1.045 | 135.59 | 19.2 |
| 12.9 | 0.09 | 0.22 | 0.43 | -0.12 | 0.18 | -0.22 | 2.44 | 2.29 | 2.70 | -0.12 | 0.16 | -0.06 | 1.170 | 1.059 | 138.42 | 20.1 |
| 13.0 | 0.20 | 0.30 | 0.41 | -0.15 | 0.14 | -0.24 | 2.40 | 2.06 | 2.61 | -0.07 | 0.25 | -0.10 | 1.158 | 1.018 | 134.15 | 18.9 |
| 13.1 | 0.10 | 0.34 | 0.27 | -0.13 | 0.02 | -0.10 | 2.40 | 2.16 | 2.68 | -0.03 | 0.30 | -0.16 | 1.154 | 1.045 | 138.69 | 19.5 |
| 13.2 | -0.02 | 0.32 | 0.44 | -0.16 | 0.12 | -0.11 | 2.31 | 2.30 | 2.45 | -0.10 | 0.20 | -0.17 | 1.143 | 1.029 | 137.72 | 19.4 |
| 13.3 | 0.20 | 0.48 | 0.35 | -0.12 | 0.09 | -0.08 | 2.11 | 2.17 | 2.62 | -0.18 | 0.19 | -0.20 | 1.155 | 0.996 | 134.22 | 18.2 |
| 13.4 | -0.02 | 0.21 | 0.07 | 0.04 | -0.02 | 0.01 | 2.17 | 2.22 | 2.60 | -0.07 | 0.28 | -0.16 | 1.100 | 1.060 | 143.94 | 20.5 |
| 13.5 | 0.00 | 0.27 | 0.09 | 0.03 | 0.03 | -0.08 | 2.23 | 2.12 | 2.34 | -0.15 | 0.21 | -0.08 | 1.084 | 1.028 | 140.62 | 19.7 |
| 13.6 | 0.04 | 0.22 | 0.01 | 0.06 | 0.01 | 0.03 | 2.05 | 2.11 | 2.43 | -0.11 | 0.33 | -0.11 | 1.070 | 1.027 | 141.59 | 19.8 |
| 13.7 | -0.02 | 0.22 | -0.07 | 0.06 | -0.10 | -0.10 | 1.97 | 2.07 | 2.28 | -0.10 | 0.13 | -0.06 | 1.037 | 1.015 | 141.00 | 19.9 |
| 13.8 | 0.15 | 0.21 | -0.02 | 0.13 | -0.15 | -0.06 | 1.94 | 1.99 | 1.99 | -0.06 | 0.02 | -0.12 | 1.022 | 0.965 | 134.91 | 18.6 |
| 13.9 | 0.08 | 0.34 | -0.02 | 0.06 | -0.05 | -0.04 | 1.96 | 1.82 | 1.94 | -0.02 | 0.09 | -0.05 | 1.012 | 0.942 | 132.72 | 18.0 |
| 14.0 | 0.11 | 0.35 | 0.02 | 0.06 | -0.02 | -0.07 | 1.85 | 2.01 | 1.73 | -0.03 | -0.05 | -0.11 | 1.008 | 0.924 | 131.17 | 17.7 |
| 14.1 | 0.14 | 0.21 | 0.17 | 0.06 | 0.00 | 0.01 | 1.69 | 1.74 | 1.72 | 0.10 | 0.09 | -0.15 | 0.973 | 0.881 | 125.85 | 16.7 |
| 14.2 | 0.18 | 0.37 | 0.28 | 0.09 | 0.00 | 0.03 | 1.64 | 1.79 | 1.65 | 0.05 | -0.03 | -0.09 | 0.999 | 0.849 | 122.19 | 15.4 |
| 14.3 | 0.26 | 0.44 | 0.27 | -0.03 | -0.01 | 0.06 | 1.59 | 1.74 | 1.67 | 0.05 | 0.10 | -0.07 | 1.006 | 0.829 | 120.18 | 14.6 |
| 14.4 | 0.38 | 0.32 | 0.27 | 0.07 | -0.04 | -0.02 | 1.60 | 1.77 | 1.55 | 0.11 | 0.07 | -0.06 | 0.999 | 0.822 | 120.01 | 14.5 |
| 14.5 | 0.35 | 0.45 | 0.32 | -0.04 | -0.06 | 0.05 | 1.54 | 1.69 | 1.51 | 0.10 | 0.06 | 0.01 | 1.000 | 0.791 | 116.23 | 13.5 |
| 14.6 | 0.48 | 0.46 | 0.41 | -0.14 | -0.03 | 0.00 | 1.51 | 1.69 | 1.60 | 0.08 | 0.04 | -0.01 | 1.027 | 0.779 | 115.21 | 12.9 |
| 14.7 | 0.35 | 0.31 | 0.38 | -0.07 | -0.03 | 0.01 | 1.68 | 1.68 | 1.54 | 0.08 | 0.06 | 0.07 | 1.005 | 0.813 | 121.15 | 14.1 |
| 14.8 | 0.39 | 0.39 | 0.49 | -0.07 | -0.11 | -0.03 | 1.51 | 1.49 | 1.42 | 0.05 | 0.00 | -0.02 | 0.988 | 0.745 | 111.70 | 12.4 |
| 14.9 | 0.39 | 0.48 | 0.55 | -0.07 | -0.09 | 0.02 | 1.48 | 1.62 | 1.44 | 0.07 | -0.03 | 0.00 | 1.015 | 0.746 | 112.70 | 12.1 |
| 15.0 | 0.43 | 0.52 | 0.51 | -0.06 | -0.01 | -0.02 | 1.42 | 1.55 | 1.45 | 0.05 | -0.03 | 0.02 | 1.008 | 0.729 | 110.89 | 11.7 |
| 15.5 | 0.82 | 0.67 | 0.77 | -0.08 | 0.07 | -0.07 | 1.41 | 1.45 | 1.34 | -0.06 | -0.08 | 0.06 | 1.083 | 0.646 | 101.51 | 9.0 |
| 16.0 | 0.70 | 0.77 | 0.90 | -0.04 | -0.01 | -0.06 | 1.54 | 1.55 | 1.48 | 0.13 | 0.08 | 0.00 | 1.119 | 0.680 | 110.21 | 9.7 |
| 16.5 | 0.85 | 0.78 | 0.72 | 0.01 | 0.06 | -0.03 | 1.51 | 1.35 | 1.51 | -0.03 | -0.04 | -0.02 | 1.104 | 0.659 | 110.18 | 9.2 |
| 17.0 | 0.82 | 0.76 | 0.85 | -0.07 | 0.00 | -0.02 | 1.47 | 1.53 | 1.48 | 0.00 | -0.02 | -0.03 | 1.121 | 0.667 | 114.90 | 9.3 |
| 17.5 | 0.75 | 0.82 | 0.94 | 0.01 | 0.14 | -0.12 | 1.46 | 1.50 | 1.53 | 0.03 | -0.03 | -0.10 | 1.129 | 0.662 | 117.51 | 9.3 |
| 18.0 | 0.84 | 0.92 | 0.89 | -0.08 | 0.14 | -0.03 | 1.51 | 1.53 | 1.56 | 0.07 | 0.21 | -0.21 | 1.151 | 0.665 | 121.29 | 9.2 |
| 18.5 | 0.88 | 0.85 | 0.94 | -0.11 | -0.09 | 0.18 | 1.64 | 1.77 | 1.78 | 0.04 | 0.18 | -0.12 | 1.190 | 0.726 | 136.14 | 10.7 |
| 19.0 | 1.04 | 0.76 | 0.84 | -0.14 | -0.19 | 0.29 | 1.81 | 1.67 | 1.94 | -0.03 | -0.06 | 0.02 | 1.202 | 0.750 | 144.51 | 11.5 |
| 19.5 | 0.84 | 0.85 | 0.82 | -0.14 | -0.16 | 0.20 | 2.49 | 2.11 | 1.98 | -0.06 | -0.08 | 0.39 | 1.261 | 0.869 | 171.67 | 14.1 |
| 20.0 | 0.03 | 0.35 | 0.38 | -0.06 | 0.14 | -0.13 | 2.62 | 2.34 | 2.44 | -0.15 | -0.33 | 0.46 | 1.169 | 1.055 | 213.86 | 19.4 |
| 20.5 | -0.33 | -0.13 | -0.04 | 0.08 | 0.23 | -0.49 | 2.14 | 2.36 | 2.04 | -0.05 | -0.01 | -0.04 | 1.005 | 1.084 | 225.19 | 23.2 |
| 21.0 | -0.43 | -0.43 | -0.28 | 0.04 | 0.22 | -0.18 | 1.60 | 1.75 | 1.92 | -0.05 | 0.06 | -0.22 | 0.841 | 1.044 | 222.20 | 25.6 |
| 21.5 | -0.38 | -0.44 | -0.40 | 0.01 | 0.00 | -0.04 | 1.18 | 1.24 | 1.33 | -0.01 | 0.03 | -0.12 | 0.674 | 0.927 | 202.10 | 26.6 |
| 22.0 | -0.37 | -0.22 | -0.18 | -0.08 | 0.01 | -0.09 | 1.06 | 1.06 | 1.16 | -0.03 | 0.01 | -0.04 | 0.659 | 0.829 | 184.91 | 23.6 |
| 22.5 | -0.23 | -0.20 | -0.15 | -0.03 | 0.03 | -0.04 | 0.92 | 0.99 | 1.06 | -0.06 | 0.03 | -0.09 | 0.639 | 0.776 | 176.86 | 22.6 |

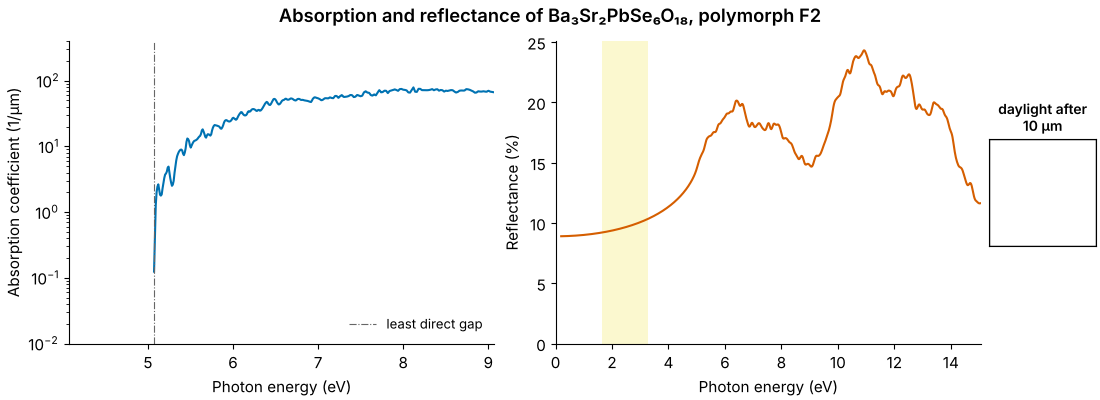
Ordering F2-1 (P1). The absorption coefficient of the mean permittivity (left), and the reflectance face on as a mean over polarisations, smoothed by 0.05 eV (middle), moved up by 0.90 eV to HSE06's gap. Yellow marks the visible range. The square is the colour of daylight after 10 µm of the crystal, with no loss to reflection.

Daylight that has passed 10 µm of the crystal has the CIELAB coordinates L* 100, a* 0, b* 0, which is colourless. With no shift it has L* 100, a* 0, b* 0, which is colourless. Daylight and the eye are the CIE's standards, D65 and the observer of 1931.

These are the most prominent peaks of the mean ε₂ between bands below 15 eV, after smoothing by 0.1 eV. The shares are those of the transitions within 0.25 eV of each, by the shells on which they start and end.

| Energy (eV) | ε₂ | Largest shares |
| --- | --- | --- |
| 7.84 | 3.53 | O p → O p 27%, O p → Se p 22% and O p → Pb p 9% |
| 10.56 | 4.44 | O p → O p 21%, O p → Se p 14% and O p → Sr d 12% |

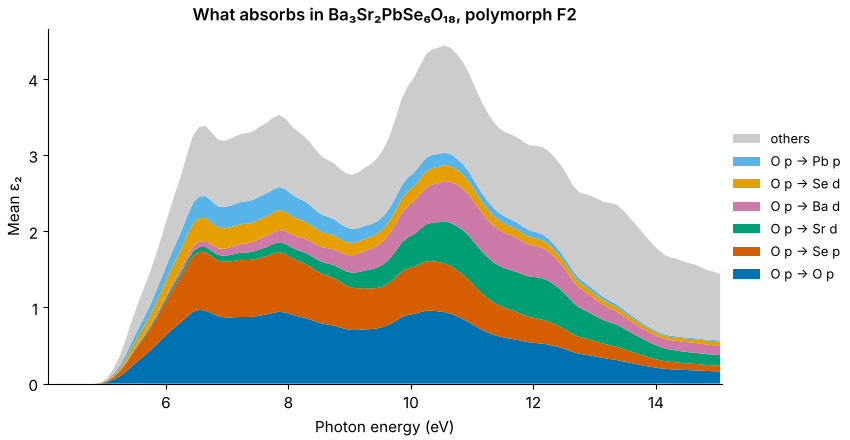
Ordering F2-1 (P1). The mean ε₂, moved up by 0.90 eV to HSE06's gap, smoothed by 0.1 eV and split by the shells on which its transitions start and end. The shares are those at the coarser mesh's points, by the states' weights in the atoms' spheres.

#### Energy loss and films

A fast electron loses energy in proportion to −Im(1/ε), which peaks at a plasmon, where ε₁ passes through zero. A peak at which ε₁ stays far from zero comes from transitions between bands, and the main plasmon can lie above the range shown. Local fields, which are left out, move such peaks, and transitions above 30 eV count here only by their static part. The curve is highest near the end of its range, and isn't reliable there, since local fields can damp such a rise strongly and the calculated bands are running out.

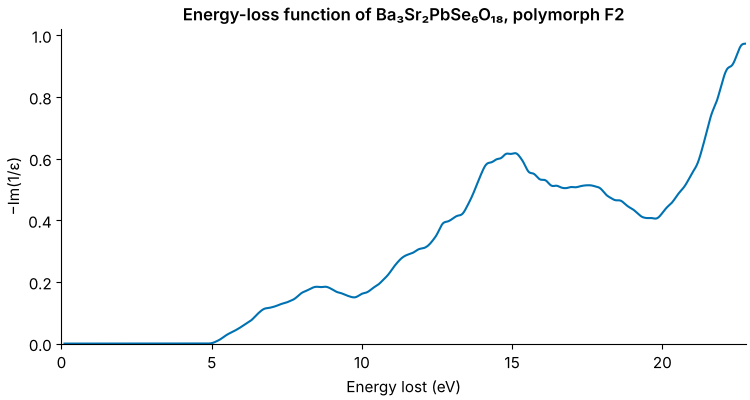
Ordering F2-1 (P1). The loss function of the mean permittivity, as fast electrons would see it at small angles, moved up by 0.90 eV to HSE06's gap, smoothed by 0.1 eV.

| Peak (eV) | −Im(1/ε) | ε₁ there | ε₂ there |
| --- | --- | --- | --- |
| 15.10 | 0.62 | 0.51 | 1.44 |

A free-standing film of thickness d passes the share |(1 − r²) e^(iδ) / (1 − r² e^(2iδ))|² of the light, with r = (√ε − 1)/(√ε + 1) and δ = 2π √ε d/λ. The table gives it in %, for the mean permittivity.

| Wavelength (nm) | 50 nm | 200 nm | 1000 nm |
| --- | --- | --- | --- |
| 193 | 8.0 | 0.0 | 0.0 |
| 248 | 92.8 | 58.0 | 99.2 |
| 355 | 66.0 | 82.8 | 97.1 |
| 405 | 66.7 | 96.3 | 67.2 |
| 486 | 70.2 | 68.7 | 90.2 |
| 589 | 75.3 | 78.4 | 70.3 |
| 656 | 78.2 | 91.8 | 79.6 |
| 1064 | 89.3 | 77.7 | 69.5 |
| 1550 | 94.5 | 69.9 | 72.1 |
| 2500 | 97.8 | 78.3 | 70.0 |

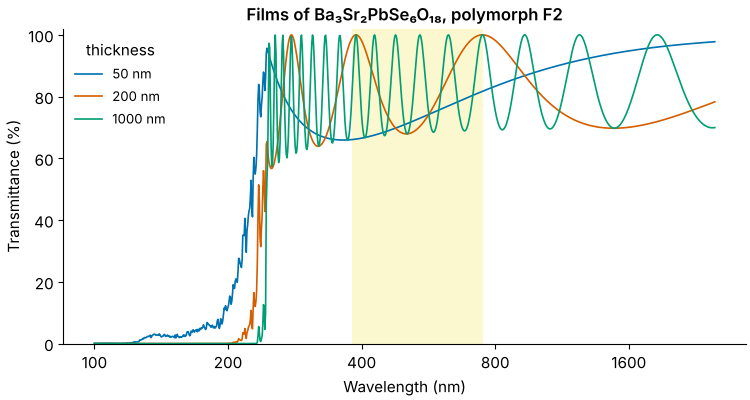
Ordering F2-1 (P1). The transmittance of free-standing films of fine grains, with their interference fringes, moved up by 0.90 eV to HSE06's gap. Yellow marks the visible range.

#### Refractive index

Under the gap the principal indices are the roots of the tensor's eigenvalues, and the birefringence is the greatest less the least. The lattice's part, which lowers the index in the infrared, is left out.

| Wavelength (nm) | Least | Middle | Greatest | Mean | Birefringence |
| --- | --- | --- | --- | --- | --- |
| 355 | 1.871 | 1.999 | 2.025 | 1.965 | 0.153 |
| 405 | 1.844 | 1.965 | 1.990 | 1.933 | 0.145 |
| 486 | 1.820 | 1.936 | 1.958 | 1.905 | 0.139 |
| 589 | 1.804 | 1.916 | 1.938 | 1.886 | 0.134 |
| 656 | 1.797 | 1.908 | 1.930 | 1.878 | 0.132 |
| 1064 | 1.782 | 1.889 | 1.910 | 1.860 | 0.128 |
| 1550 | 1.777 | 1.883 | 1.904 | 1.855 | 0.127 |
| 2500 | 1.774 | 1.880 | 1.900 | 1.852 | 0.126 |
| 5000 | 1.773 | 1.879 | 1.899 | 1.850 | 0.126 |

The Abbe number is (n₅₈₉ − 1)/(n₄₈₆ − n₆₅₆) = 0.8858/0.02620 = 34. Infrared phonons and excitons, which are missing, would both lower it.

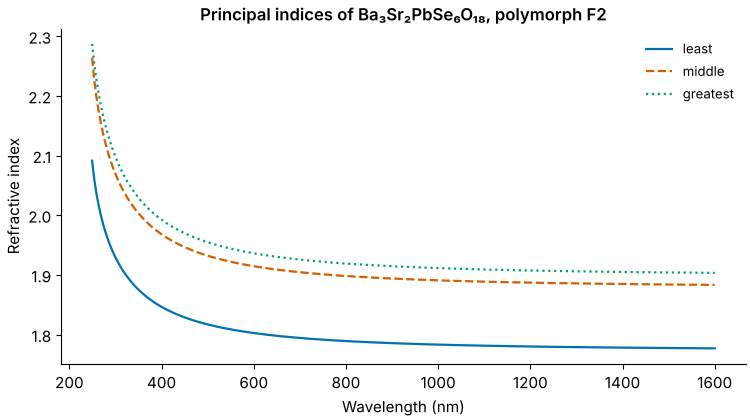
Ordering F2-1 (P1). The three principal refractive indices where the crystal doesn't absorb by direct transitions, moved up by 0.90 eV to HSE06's gap. The lattice's part is left out.

Up to 3.80 eV the mean permittivity fits Sellmeier's form n² = 1.9799 + 1.4454 λ²/(λ² − 0.02944), with λ in µm, and misses by 3.2e-04 as a root mean square. From it come the group index, n − λ dn/dλ, and the dispersion of the group velocity, λ³/(2πc²) d²n/dλ². The lattice's part, which turns the dispersion negative in the infrared, is left out.

| Wavelength (nm) | Index | Group index | Dispersion (fs²/mm) |
| --- | --- | --- | --- |
| 355 | 1.966 | 2.258 | 748 |
| 405 | 1.934 | 2.133 | 539 |
| 486 | 1.906 | 2.029 | 372 |
| 589 | 1.887 | 1.964 | 270 |
| 656 | 1.879 | 1.940 | 230 |
| 1064 | 1.861 | 1.882 | 124 |
| 1550 | 1.856 | 1.865 | 82 |
| 2500 | 1.853 | 1.856 | 50 |

#### Excitons

The gap is indirect, so this is the exciton between the two band edges, and not the one that light makes directly. The band structure's run gave the edges' curvatures along x, y and z, as inverse masses in units of the free electron's: 0.084, 0.173, 0.336 for holes and 0.404, 0.394, 0.121 for electrons. Their means are 0.198 and 0.306, so the reduced mass is μ = 1/(0.198 + 0.306) = 1.984. With the electronic permittivity ε = 3.42, the hydrogen model binds an exciton by 13.606 eV × μ/ε² = 2301 meV, at a radius of 0.529 Å × ε/μ = 0.9 Å. That radius is under 8 Å, the least at which the model is trusted here, so the number only says that the exciton is tightly bound.

#### Error bars

Each value was found again from the coarser mesh's spectrum, and with the gap raised by its own error bar. Its error bar is the root of the sum of the two changes' squares. That covers the sampling of the Brillouin zone alone, and not along a₂ and a₃, where both meshes have the same count. The last column has each value with r²SCAN+rVV10's own gap, and so shows how much it hangs on the functional. Neither covers excitons, local fields or the lattice's motion.

|  | Finer mesh | Coarser mesh | Gap raised by its error bar | ± | With no shift |
| --- | --- | --- | --- | --- | --- |
| Mean electronic permittivity after the shift | 3.425 | 3.419 | 3.421 | 0.007 | 3.670 |
| Least principal permittivity | 3.143 | 3.138 | 3.140 | 0.006 | 3.349 |
| Greatest principal permittivity | 3.603 | 3.596 | 3.599 | 0.008 | 3.874 |
| Mean index at 589 nm | 1.8858 | 1.8841 | 1.8846 | 0.0021 | 1.9665 |
| Birefringence at 589 nm without local fields | 0.1341 | 0.1336 | 0.1338 | 0.0005 | 0.1507 |
| Abbe number | 33.8 | 33.8 | 34.0 | 0.2 | 24.4 |
| Energy at which absorption first reaches 1 per µm (eV) | 5.089 | 5.091 | 5.105 | 0.016 | 4.193 |
| Absorption 0.5 eV above the least direct gap (1/µm) | 12.64 | 13.01 | 12.73 | 0.38 | 10.49 |
| Absorption 1 eV above the least direct gap (1/µm) | 30.48 | 30.94 | 30.53 | 0.47 | 25.80 |
| Reflectance at 589 nm (%) | 9.42 | 9.40 | 9.41 | 0.03 | 10.62 |

The error bar of HSE06's gaps is the 0.0152 eV between its two meshes, and covers the mesh alone.

### Ordering F2-99 (P1)

#### Set-up

The cell has 60 atoms, and these vectors in Å, which fix the axes x, y and z and all fractional coordinates: a₁ = (8.9525, 0.0002, -0.0049); a₂ = (-0.9663, 10.6016, 0.0018); a₃ = (-0.6772, -2.6707, 10.3369). The ground state is that of r²SCAN+rVV10 in VASP, at 600 eV on a 2×2×2 mesh, with 420 valence electrons.

```
       N       E                     dE             d eps       ncg     rms          rms(c)
DAV:   1    -0.847669826648E+03   -0.84767E+03   -0.10972E+01  6272   0.160E+01    0.164E+01
DAV:   2    -0.847663314061E+03    0.65126E-02   -0.10098E+00  7208   0.429E+00    0.928E+00
DAV:   3    -0.847666442117E+03   -0.31281E-02   -0.47083E-01  7472   0.275E+00    0.144E+00
DAV:   4    -0.847643340412E+03    0.23102E-01   -0.93660E-02  7352   0.138E+00    0.714E-01
DAV:   5    -0.847642633518E+03    0.70689E-03   -0.45704E-02  7848   0.789E-01    0.208E-01
DAV:   6    -0.847642341432E+03    0.29209E-03   -0.29775E-03  7560   0.319E-01    0.146E-01
DAV:   7    -0.847642455205E+03   -0.11377E-03   -0.15717E-03  7712   0.146E-01    0.601E-02
DAV:   8    -0.847642409236E+03    0.45968E-04   -0.17723E-04  5520   0.968E-02    0.206E-02
DAV:   9    -0.847642420450E+03   -0.11213E-04   -0.11924E-04  5112   0.356E-02
   1 F= -.84764242E+03 E0= -.84764242E+03  d E =-.106717E-21
```

Its density was then held while many empty bands were found on other meshes. ε₂ is the sum of the squared dipoles of all the vertical transitions at each energy, integrated by tetrahedra, and ε₁ follows from it by the Kramers–Kronig relation. This treats electrons and holes as independent, so it has no excitons, no local fields and no transitions that need a phonon. These are the optical run's main settings.

```
ENCUT = 600
NBANDS = 485
ISMEAR = -5
SIGMA = 0.03
METAGGA = R2SCAN
LUSE_VDW = True
BPARAM = 11.95
CPARAM = 0.0093
ICHARG = 11
LOPTICS = True
OMEGAMAX = 120
NEDOS = 12001
CSHIFT = 1e-06
```

#### Convergence

On the 2×2×2 mesh VASP's real part begins with the static tensor:

```
  frequency dependent      REAL DIELECTRIC FUNCTION (independent particle, no local field effects) density-density
     E(ev)        X           Y           Z          XY          YZ          ZX
    0.000000    3.744204    3.742747    3.518645    0.134893    0.167534   -0.137732
```

On the 3×2×2 mesh VASP's real part begins with the static tensor:

```
  frequency dependent      REAL DIELECTRIC FUNCTION (independent particle, no local field effects) density-density
     E(ev)        X           Y           Z          XY          YZ          ZX
    0.000000    3.748989    3.747885    3.522578    0.135421    0.167444   -0.138031
```

| Mesh | Distinct points | Bands | Complete to (eV) | Least direct gap (eV) | ε₁(0) along x | Along y | Along z | Mean |
| --- | --- | --- | --- | --- | --- | --- | --- | --- |
| 2×2×2 | 8 | 496 | 21.89 | 4.048 | 3.744 | 3.743 | 3.519 | 3.669 |
| 3×2×2 | 8 | 496 | 21.87 | 4.048 | 3.749 | 3.748 | 3.523 | 3.673 |

A run is complete up to its top band's lowest level, measured from the valence top. VASP rounds the number of bands up to suit its processors, so two meshes can have unlike numbers. The finer mesh is the one used from here on. As a check, the static limit was also summed directly from the dipoles at the mesh's points, as ε = 1 + (8π e²/V) Σ w r²/ΔE, where r² is the squared dipole as a mean over x, y and z, with e² = 14.400 eV Å, V = 981.08 Å³ and w each point's weight with its spins. That gives 3.668, against 3.673 from VASP. Up to 19 eV, where both runs are complete, this sum is 3.422 on the coarser mesh and 3.422 on the finer. The table shows how this sum and the oscillator strengths build up with the transitions' energy.

| Up to (eV) | ε₁(0) so far | Electrons' worth of strength |
| --- | --- | --- |
| 5 | 1.102 | 1.63 |
| 6 | 1.446 | 9.09 |
| 7 | 1.774 | 18.97 |
| 8 | 2.039 | 29.51 |
| 9 | 2.265 | 41.18 |
| 10 | 2.551 | 59.53 |
| 11 | 2.764 | 76.17 |
| 12 | 2.918 | 90.61 |
| 14 | 3.108 | 113.05 |
| 16 | 3.234 | 133.21 |
| 18 | 3.352 | 157.52 |
| 20 | 3.491 | 193.31 |
| 22 | 3.565 | 216.36 |
| 24 | 3.616 | 235.47 |
| 26 | 3.646 | 248.60 |
| 28 | 3.654 | 252.91 |
| 30 | 3.659 | 255.76 |
| all | 3.668 | 263.44 |

A complete set of bands would give about the cell's 420 electrons, so 157 are missing, all in transitions above 21.87 eV. One electron's strength at the energy ΔE adds (4π e² ħ²/mV)/ΔE² = 1.41 eV²/ΔE² to the static permittivity. So the permittivity here is too low, by at most 157 × 1.41/21.87² = 0.46, and by less as far as those transitions lie higher.

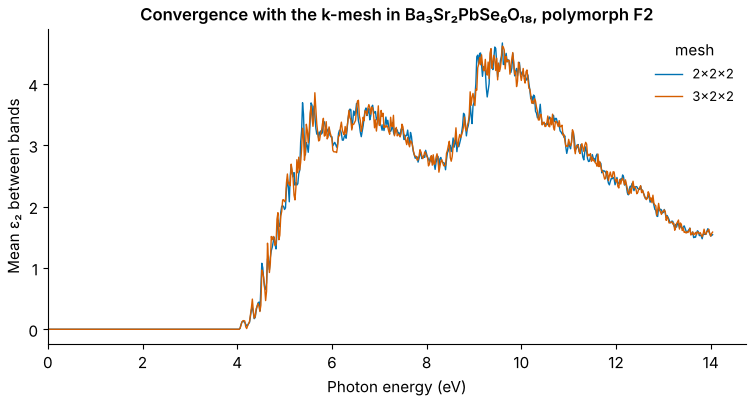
Ordering F2-99 (P1). The mean ε₂ of transitions between bands on each k-mesh, as calculated, with no shift and no further smoothing.

#### The gap

The band edges were sought on the finer mesh and in a further run at the held density, at Γ and at the band edges' own points. These are VASP's levels in eV round the gap, where the edges and the least direct gap lie.

```
 k-point     1 :       0.0000    0.5000    0.0000
  band No.  band energies     occupation
    209       2.4758      2.00000
    210       2.6688      2.00000
    211       6.7166      0.00000
    212       6.9557      0.00000
 k-point     5 :       0.0000    0.0000    0.5000
  band No.  band energies     occupation
    209       2.5167      2.00000
    210       2.6316      2.00000
    211       6.7064      0.00000
    212       6.9143      0.00000
```

So r²SCAN+rVV10 has the valence top at (0, 0.5, 0) and the conduction bottom at (0, 0, 0.5), and its gap is 6.7064 − 2.6688 = 4.038 eV. The least direct gap is 4.048 eV, at (0, 0.5, 0).

A semilocal functional tends to make gaps too narrow, so the levels were calculated again in the hybrid HSE06. A gap needs fewer k-points than a spectrum does. It was run at 500 eV on a 2×2×2 mesh, with the band edges' own points added at no weight where the mesh lacks them. r²SCAN was run first with the same settings and no rVV10, to give the starting orbitals and a gap to compare with.

```
 k-point     3 :       0.0000    0.5000    0.0000
  band No.  band energies     occupation
    209       2.4914      2.00000
    210       2.6841      2.00000
    211       6.7617      0.00000
    212       6.9981      0.00000
 k-point     5 :       0.0000    0.0000    0.5000
  band No.  band energies     occupation
    209       2.5322      2.00000
    210       2.6474      2.00000
    211       6.7505      0.00000
    212       6.9590      0.00000
```

Its gap is 6.7505 − 2.6841 = 4.066 eV, and its least direct gap among these few points 4.078 eV. The hybrid then took these settings and cycles.

```
ENCUT = 500
NBANDS = 248
GGA = PE
LHFCALC = True
HFSCREEN = 0.20787
PRECFOCK = Fast
```

```
       N       E                     dE             d eps       ncg     rms          rms(c)
DAV:   1    -0.471433529530E+03   -0.47143E+03   -0.13206E+01  7176   0.174E+01    0.548E+00
DAV:   2    -0.471493738247E+03   -0.60209E-01   -0.83333E-01  8552   0.447E+00    0.732E+00
DAV:   3    -0.471453450402E+03    0.40288E-01   -0.13260E-01  8888   0.197E+00    0.716E+00
DAV:   4    -0.471434569481E+03    0.18881E-01   -0.31402E-02  6176   0.109E+00    0.577E+00
DAV:   5    -0.471427281484E+03    0.72880E-02   -0.12941E-02  5776   0.607E-01    0.453E+00
DAV:   6    -0.471424608497E+03    0.26730E-02   -0.55416E-03  4840   0.381E-01    0.353E+00
DAV:   7    -0.471423568224E+03    0.10403E-02   -0.20538E-03  3728   0.252E-01    0.269E+00
DAV:   8    -0.471423160905E+03    0.40732E-03   -0.12610E-03  3448   0.221E-01
   1 F= -.47142316E+03 E0= -.47142316E+03  d E =-.326264E-53
```

These are its levels at every point that was run.

```
 k-point     1 :       0.0000    0.0000    0.0000
  band No.  band energies     occupation
    209       1.9306      2.00000
    210       2.0984      2.00000
    211       7.0744      0.00000
    212       7.3497      0.00000
 k-point     2 :       0.5000    0.0000    0.0000
  band No.  band energies     occupation
    209       1.8803      2.00000
    210       2.1246      2.00000
    211       7.1780      0.00000
    212       7.3014      0.00000
 k-point     3 :       0.0000    0.5000    0.0000
  band No.  band energies     occupation
    209       1.8802      2.00000
    210       2.1222      2.00000
    211       7.0371      0.00000
    212       7.3262      0.00000
 k-point     4 :       0.5000    0.5000    0.0000
  band No.  band energies     occupation
    209       1.8609      2.00000
    210       2.1095      2.00000
    211       7.1097      0.00000
    212       7.2822      0.00000
 k-point     5 :       0.0000    0.0000    0.5000
  band No.  band energies     occupation
    209       1.9181      2.00000
    210       2.0905      2.00000
    211       7.0354      0.00000
    212       7.2720      0.00000
 k-point     6 :       0.5000    0.0000    0.5000
  band No.  band energies     occupation
    209       1.9026      2.00000
    210       2.0602      2.00000
    211       7.1332      0.00000
    212       7.3139      0.00000
 k-point     7 :       0.0000    0.5000    0.5000
  band No.  band energies     occupation
    209       1.9488      2.00000
    210       2.0935      2.00000
    211       7.0492      0.00000
    212       7.3485      0.00000
 k-point     8 :       0.5000    0.5000    0.5000
  band No.  band energies     occupation
    209       1.9758      2.00000
    210       2.0139      2.00000
    211       7.1520      0.00000
    212       7.2771      0.00000
 k-point     9 :       0.3333    0.3333    0.0000
  band No.  band energies     occupation
    209       1.8908      2.00000
    210       2.1168      2.00000
    211       7.1107      0.00000
    212       7.3443      0.00000
 k-point    10 :       0.0000    0.3333    0.3333
  band No.  band energies     occupation
    209       1.9453      2.00000
    210       2.0982      2.00000
    211       7.0373      0.00000
    212       7.2921      0.00000
```

The valence top lies at (0.5, 0, 0) and the conduction bottom at (0, 0, 0.5), so the gap is 7.0354 − 2.1246 = 4.911 eV. Among these points the least direct gap is 4.915 eV, at (0, 0.5, 0). At the same settings the hybrid thus changes the gap by +0.844 eV. Those settings, with no rVV10, a lower cutoff and fewer points, take the gap from r²SCAN+rVV10's 4.038 to 4.066 eV, which no error bar here covers. Against the gap of the spectrum's own bands, HSE06's lies 4.9108 − 4.0376 = 0.8732 eV higher. Moving all their empty levels up by that puts their least direct gap at 4.048 + 0.873 = 4.92 eV.

For an error bar both were run again on a 1×1×1 mesh. First r²SCAN, then HSE06:

```
 k-point     2 :       0.3333    0.3333    0.0000
  band No.  band energies     occupation
    209       2.4875      2.00000
    210       2.6755      2.00000
    211       6.8323      0.00000
    212       7.0189      0.00000
 k-point     3 :       0.0000    0.3333    0.3333
  band No.  band energies     occupation
    209       2.5369      2.00000
    210       2.6604      2.00000
    211       6.7580      0.00000
    212       6.9694      0.00000
```

```
 k-point     2 :       0.3333    0.3333    0.0000
  band No.  band energies     occupation
    209       1.8941      2.00000
    210       2.1185      2.00000
    211       7.1088      0.00000
    212       7.3395      0.00000
 k-point     3 :       0.0000    0.3333    0.3333
  band No.  band energies     occupation
    209       1.9360      2.00000
    210       2.0880      2.00000
    211       7.0405      0.00000
    212       7.2939      0.00000
```

Here the gaps are 6.7580 − 2.6755 = 4.082 eV and 7.0405 − 2.1185 = 4.922 eV, so the hybrid's change is +0.840 eV. HSE06's gaps on the two meshes differ by |4.9108 − 4.9220| = 0.0112 eV.

Heavy atoms' orbitals make up part of the band edges, so r²SCAN was also run with spinors and spin–orbit coupling, self-consistently on a 2×1×1 mesh with the band edges' own points added. These are the edges without the coupling, and then with it, where each level holds one electron.

```
 k-point     3 :       0.3333    0.3333    0.0000
  band No.  band energies     occupation
    209       2.4880      2.00000
    210       2.6770      2.00000
    211       6.8314      0.00000
    212       7.0205      0.00000
 k-point     4 :       0.0000    0.3333    0.3333
  band No.  band energies     occupation
    209       2.5370      2.00000
    210       2.6618      2.00000
    211       6.7581      0.00000
    212       6.9710      0.00000
```

```
 k-point     3 :       0.3333    0.3333    0.0000
  band No.  band energies     occupation
    417       2.4856      1.00000
    418       2.4893      1.00000
    419       2.6751      1.00000
    420       2.6786      1.00000
    421       6.5689      0.00000
    422       6.6127      0.00000
    423       6.8371      0.00000
    424       6.9103      0.00000
 k-point     4 :       0.0000    0.3333    0.3333
  band No.  band energies     occupation
    417       2.5305      1.00000
    418       2.5334      1.00000
    419       2.6604      1.00000
    420       2.6644      1.00000
    421       6.5460      0.00000
    422       6.5621      0.00000
    423       6.8387      0.00000
    424       6.8664      0.00000
```

The gap goes from 6.7581 − 2.6770 = 4.081 eV to 6.5460 − 2.6786 = 3.867 eV, a change of -0.214 eV. Added to HSE06's gap, that gives 4.70 eV. The spectrum below leaves the coupling out.

#### Which transitions are allowed

A transition's oscillator strength along an axis is f = ΔE |r|² / (ħ²/2m), with r the dipole between its two states, read from VASP's file WAVEDER. It is added up over degenerate levels, for one spin. ħ²/2m is 3.810 eV Å². Here and below, physical constants are CODATA's. V1 is the highest filled band and C1 the lowest empty one. Here a transition counts as allowed if f reaches 0.05 along some axis, as forbidden if it stays under 0.001, and as weak in between. These are the lowest at the points of the further run, among those from at most the 11 highest filled bands to at most the 7 lowest empty ones, with r²SCAN+rVV10's own energies.

At (0, 0.5, 0):

| ΔE (eV) | From | To | r² along x, y, z (Å²) | f along x | f along y | f along z | Kind |
| --- | --- | --- | --- | --- | --- | --- | --- |
| 4.048 | V1 (O p 69% and Se p 13%) | C1 (O p 38%, Se p 21% and Pb p 20%) | 0.0008, 0.0043, 0.0138 | 0.0008 | 0.0046 | 0.0147 | weak |
| 4.241 | V2 (O p 75% and Se p 11%) | C1 (O p 38%, Se p 21% and Pb p 20%) | 0.0086, 0.0036, 0.0078 | 0.0096 | 0.0040 | 0.0087 | weak |
| 4.263 | V3 (O p 74% and Se p 12%) | C1 (O p 38%, Se p 21% and Pb p 20%) | 0.0028, 0.0064, 0.0156 | 0.0032 | 0.0072 | 0.0175 | weak |
| 4.287 | V1 (O p 69% and Se p 13%) | C2 (O p 42%, Se p 27% and Se d 14%) | 0.0001, 0.0016, 0.0056 | 0.0001 | 0.0018 | 0.0063 | weak |
| 4.322 | V4 (O p 75% and Se p 13%) | C1 (O p 38%, Se p 21% and Pb p 20%) | 0.0006, 0.0017, 0.0266 | 0.0007 | 0.0019 | 0.0302 | weak |
| 4.362 | V5 (O p 74%) | C1 (O p 38%, Se p 21% and Pb p 20%) | 0.0077, 0.0071, 0.0132 | 0.0088 | 0.0081 | 0.0151 | weak |
| 4.400 | V1 (O p 69% and Se p 13%) | C3 (O p 42%, Se p 27% and Se d 13%) | 0.0041, 0.0007, 0.0001 | 0.0048 | 0.0009 | 0.0001 | weak |
| 4.480 | V2 (O p 75% and Se p 11%) | C2 (O p 42%, Se p 27% and Se d 14%) | 0.0046, 0.0001, 0.0192 | 0.0054 | 0.0002 | 0.0226 | weak |
| 4.488 | V6 (O p 73% and Se p 14%) | C1 (O p 38%, Se p 21% and Pb p 20%) | 0.0000, 0.0000, 0.0120 | 0.0001 | 0.0000 | 0.0142 | weak |
| 4.503 | V3 (O p 74% and Se p 12%) | C2 (O p 42%, Se p 27% and Se d 14%) | 0.0068, 0.0080, 0.0001 | 0.0080 | 0.0095 | 0.0002 | weak |
| 4.561 | V4 (O p 75% and Se p 13%) | C2 (O p 42%, Se p 27% and Se d 14%) | 0.0028, 0.0102, 0.0111 | 0.0034 | 0.0122 | 0.0132 | weak |
| 4.568 | V1 (O p 69% and Se p 13%) | C4 (O p 40%, Se p 30% and Se d 13%) | 0.0161, 0.0113, 0.0023 | 0.0193 | 0.0135 | 0.0027 | weak |

At (0.333, 0.333, 0):

| ΔE (eV) | From | To | r² along x, y, z (Å²) | f along x | f along y | f along z | Kind |
| --- | --- | --- | --- | --- | --- | --- | --- |
| 4.122 | V1 (O p 69% and Se p 12%) | C1 (O p 34%, Se p 22% and Pb p 22%) | 0.0001, 0.0048, 0.0422 | 0.0001 | 0.0052 | 0.0456 | weak |
| 4.312 | V1 (O p 69% and Se p 12%) | C2 (O p 39%, Se p 29% and Se d 13%) | 0.0127, 0.0049, 0.0102 | 0.0143 | 0.0055 | 0.0116 | weak |
| 4.312 | V2 (O p 74% and Se p 11%) | C1 (O p 34%, Se p 22% and Pb p 22%) | 0.0172, 0.0105, 0.0165 | 0.0195 | 0.0119 | 0.0187 | weak |
| 4.360 | V1 (O p 69% and Se p 12%) | C3 (O p 42%, Se p 28% and Se d 14%) | 0.0211, 0.0020, 0.0120 | 0.0241 | 0.0023 | 0.0137 | weak |
| 4.360 | V3 (O p 75% and Se p 14%) | C1 (O p 34%, Se p 22% and Pb p 22%) | 0.0120, 0.0063, 0.0147 | 0.0137 | 0.0072 | 0.0168 | weak |
| 4.401 | V4 (O p 74% and Se p 14%) | C1 (O p 34%, Se p 22% and Pb p 22%) | 0.0068, 0.0050, 0.0098 | 0.0079 | 0.0058 | 0.0114 | weak |
| 4.457 | V5 (O p 74%) | C1 (O p 34%, Se p 22% and Pb p 22%) | 0.0061, 0.0062, 0.0014 | 0.0071 | 0.0073 | 0.0017 | weak |
| 4.502 | V2 (O p 74% and Se p 11%) | C2 (O p 39%, Se p 29% and Se d 13%) | 0.0370, 0.0141, 0.0120 | 0.0437 | 0.0167 | 0.0142 | weak |
| 4.535 | V1 (O p 69% and Se p 12%) | C4 (O p 40%, Se p 27% and Se d 13%) | 0.0060, 0.0142, 0.0168 | 0.0071 | 0.0169 | 0.0200 | weak |
| 4.540 | V6 (O p 75% and Se p 14%) | C1 (O p 34%, Se p 22% and Pb p 22%) | 0.0009, 0.0023, 0.0118 | 0.0010 | 0.0028 | 0.0140 | weak |
| 4.550 | V2 (O p 74% and Se p 11%) | C3 (O p 42%, Se p 28% and Se d 14%) | 0.0042, 0.0102, 0.0093 | 0.0050 | 0.0122 | 0.0111 | weak |
| 4.550 | V3 (O p 75% and Se p 14%) | C2 (O p 39%, Se p 29% and Se d 13%) | 0.0465, 0.0086, 0.0018 | 0.0555 | 0.0103 | 0.0021 | allowed |

At (0, 0.333, 0.333):

| ΔE (eV) | From | To | r² along x, y, z (Å²) | f along x | f along y | f along z | Kind |
| --- | --- | --- | --- | --- | --- | --- | --- |
| 4.067 | V1 (O p 70% and Se p 12%) | C1 (O p 38%, Se p 22%, Pb p 19% and Se d 10%) | 0.0011, 0.0083, 0.0211 | 0.0012 | 0.0089 | 0.0226 | weak |
| 4.192 | V2 (O p 71% and Se p 15%) | C1 (O p 38%, Se p 22%, Pb p 19% and Se d 10%) | 0.0000, 0.0142, 0.0178 | 0.0000 | 0.0156 | 0.0196 | weak |
| 4.280 | V1 (O p 70% and Se p 12%) | C2 (O p 40%, Se p 27% and Se d 13%) | 0.0028, 0.0187, 0.0087 | 0.0031 | 0.0210 | 0.0097 | weak |
| 4.284 | V3 (O p 77% and Se p 11%) | C1 (O p 38%, Se p 22%, Pb p 19% and Se d 10%) | 0.0032, 0.0040, 0.0078 | 0.0035 | 0.0045 | 0.0088 | weak |
| 4.324 | V4 (O p 74% and Se p 12%) | C1 (O p 38%, Se p 22%, Pb p 19% and Se d 10%) | 0.0050, 0.0034, 0.0054 | 0.0057 | 0.0038 | 0.0061 | weak |
| 4.387 | V1 (O p 70% and Se p 12%) | C3 (O p 40%, Se p 28% and Se d 14%) | 0.0074, 0.0121, 0.0017 | 0.0086 | 0.0140 | 0.0019 | weak |
| 4.406 | V2 (O p 71% and Se p 15%) | C2 (O p 40%, Se p 27% and Se d 13%) | 0.0092, 0.0170, 0.0023 | 0.0106 | 0.0197 | 0.0026 | weak |
| 4.413 | V5 (O p 75%) | C1 (O p 38%, Se p 22%, Pb p 19% and Se d 10%) | 0.0130, 0.0027, 0.0145 | 0.0151 | 0.0032 | 0.0168 | weak |
| 4.481 | V6 (O p 75% and Se p 14%) | C1 (O p 38%, Se p 22%, Pb p 19% and Se d 10%) | 0.0057, 0.0093, 0.0057 | 0.0066 | 0.0109 | 0.0067 | weak |
| 4.498 | V3 (O p 77% and Se p 11%) | C2 (O p 40%, Se p 27% and Se d 13%) | 0.0078, 0.0085, 0.0016 | 0.0092 | 0.0100 | 0.0019 | weak |
| 4.512 | V2 (O p 71% and Se p 15%) | C3 (O p 40%, Se p 28% and Se d 14%) | 0.0031, 0.0054, 0.0059 | 0.0037 | 0.0064 | 0.0070 | weak |
| 4.522 | V7 (O p 76% and Se p 12%) | C1 (O p 38%, Se p 22%, Pb p 19% and Se d 10%) | 0.0015, 0.0091, 0.0054 | 0.0018 | 0.0108 | 0.0064 | weak |

At Γ:

| ΔE (eV) | From | To | r² along x, y, z (Å²) | f along x | f along y | f along z | Kind |
| --- | --- | --- | --- | --- | --- | --- | --- |
| 4.105 | V1 (O p 71% and Pb s 10%) | C1 (O p 40%, Se p 21%, Pb p 18% and Se d 10%) | 0.0001, 0.0000, 0.0096 | 0.0001 | 0.0000 | 0.0103 | weak |
| 4.231 | V2 (O p 74% and Se p 13%) | C1 (O p 40%, Se p 21%, Pb p 18% and Se d 10%) | 0.0000, 0.0000, 0.0087 | 0.0000 | 0.0000 | 0.0096 | weak |
| 4.323 | V3 (O p 74% and Se p 11%) | C1 (O p 40%, Se p 21%, Pb p 18% and Se d 10%) | 0.0012, 0.0001, 0.0046 | 0.0013 | 0.0001 | 0.0052 | weak |
| 4.343 | V1 (O p 71% and Pb s 10%) | C2 (O p 38%, Se p 24%, Pb p 14% and Se d 11%) | 0.0069, 0.0000, 0.0000 | 0.0079 | 0.0000 | 0.0000 | weak |
| 4.372 | V4 (O p 76% and Se p 12%) | C1 (O p 40%, Se p 21%, Pb p 18% and Se d 10%) | 0.0033, 0.0020, 0.0003 | 0.0038 | 0.0023 | 0.0004 | weak |
| 4.407 | V5 (O p 73% and Se p 13%) | C1 (O p 40%, Se p 21%, Pb p 18% and Se d 10%) | 0.0109, 0.0053, 0.0369 | 0.0126 | 0.0061 | 0.0427 | weak |
| 4.469 | V2 (O p 74% and Se p 13%) | C2 (O p 38%, Se p 24%, Pb p 14% and Se d 11%) | 0.0000, 0.0074, 0.0031 | 0.0000 | 0.0086 | 0.0036 | weak |
| 4.497 | V1 (O p 71% and Pb s 10%) | C3 (O p 41%, Se p 29% and Se d 13%) | 0.0037, 0.0008, 0.0001 | 0.0044 | 0.0010 | 0.0001 | weak |
| 4.516 | V1 (O p 71% and Pb s 10%) | C4 (O p 41%, Se p 30% and Se d 14%) | 0.0249, 0.0085, 0.0020 | 0.0295 | 0.0100 | 0.0024 | weak |
| 4.518 | V6 (O p 75% and Se p 14%) | C1 (O p 40%, Se p 21%, Pb p 18% and Se d 10%) | 0.0145, 0.0001, 0.0075 | 0.0171 | 0.0001 | 0.0089 | weak |
| 4.561 | V3 (O p 74% and Se p 11%) | C2 (O p 38%, Se p 24%, Pb p 14% and Se d 11%) | 0.0110, 0.0161, 0.0224 | 0.0132 | 0.0192 | 0.0268 | weak |
| 4.569 | V7 (O p 75% and Se p 13%) | C1 (O p 40%, Se p 21%, Pb p 18% and Se d 10%) | 0.0000, 0.0108, 0.0017 | 0.0000 | 0.0129 | 0.0020 | weak |

The lowest transition, at (0, 0.5, 0), goes from O p 69% and Se p 13% to O p 38%, Se p 21% and Pb p 20%. It is weak, with f = 0.015 along z. The lowest allowed one at the points listed lies 0.502 eV higher, at (0.333, 0.333, 0).

#### The spectrum

These are rows of VASP's imaginary part, every 0.1 eV and then every 0.5, on the 3×2×2 mesh, from just under the gap, before any shift.

```
  frequency dependent IMAGINARY DIELECTRIC FUNCTION (independent particle, no local field effects) density-density
     E(ev)      X         Y         Z        XY        YZ        ZX
    3.800000    0.000000    0.000000    0.000000    0.000000    0.000000    0.000000
    3.900000    0.000000    0.000000    0.000000    0.000000    0.000000    0.000000
    4.000000    0.000000    0.000000    0.000000    0.000000    0.000000    0.000000
    4.100000    0.024157    0.055789    0.282916   -0.011153   -0.005924   -0.037137
    4.200000    0.005564    0.007803    0.010774    0.000402    0.007347   -0.001953
    4.300000    0.303341    0.336150    0.424174    0.027817    0.148639   -0.112822
    4.400000    0.346735    0.249400    0.421012   -0.009267    0.097942   -0.157002
    4.500000    0.436166    0.250115    0.268270   -0.058720    0.091509   -0.154372
    4.600000    0.430880    0.400633    0.456108   -0.046505    0.190567   -0.102335
    4.700000    0.948387    1.205247    1.009477   -0.347721    0.001059   -0.342388
    4.800000    0.928410    1.268761    1.949248   -0.201066   -0.100965   -0.705906
    4.900000    1.467700    1.655433    1.482384    0.333619    0.322211   -0.459663
    5.000000    2.022455    2.146809    2.149541    0.241196    0.121280   -0.416041
    5.100000    2.052008    3.288024    2.107526    0.177287    0.202597   -0.395529
    5.200000    2.203367    2.463817    1.728124    0.306815    0.071429   -0.367227
    5.300000    3.458239    3.524533    2.390097    0.827195    0.216758   -0.775291
    5.400000    3.169054    3.954299    2.216660    1.347324   -0.006017    0.198730
    5.500000    3.019034    3.856679    2.208935    0.614983   -0.298834    0.011585
    5.600000    3.485966    3.597643    2.673940    0.669385    0.159953    0.046793
    5.700000    3.747120    3.350025    2.422929    0.792869    0.313009    0.269267
    5.800000    3.641099    3.921470    2.684167    0.821117   -0.091364   -0.095777
    5.900000    3.403906    3.091723    2.706298    0.277934    0.010064    0.099273
    6.000000    3.285742    3.393655    2.750530    0.358551    0.178422    0.117210
    6.100000    3.138362    2.970617    2.461566    0.358978    0.140529   -0.174647
    6.200000    3.712768    3.614534    2.857238    0.253679    0.233889   -0.292988
    6.300000    3.562711    3.135064    2.833530   -0.103952   -0.066870   -0.338443
    6.400000    3.612244    3.581867    2.980741    0.082693    0.211559    0.155221
    6.500000    3.280379    3.830822    3.131044    0.507051    0.469880    0.077340
    6.600000    3.740370    3.429422    3.250920    0.349622    0.017530   -0.028154
    6.700000    3.683331    3.589740    3.422187    0.339414    0.310379   -0.274971
    6.800000    3.861793    3.662428    3.306914    0.438305    0.536313   -0.499127
    6.900000    3.410432    3.207193    2.963944    0.271344    0.762834   -0.311163
    7.000000    3.459254    3.707239    2.727316    0.170493    0.663815   -0.727398
    7.100000    3.581669    3.481241    2.702052    0.407044    0.651195   -0.517934
    7.200000    3.404571    3.584277    2.652537    0.469889    0.778613   -0.394204
    7.300000    3.855390    3.857923    3.213557    0.481983    1.172918   -0.323020
    7.400000    3.348451    3.469334    2.602193    0.503847    0.875656   -0.486932
    7.500000    3.496459    3.651220    2.802233    0.719516    0.748703   -0.462277
    7.600000    3.346081    3.346491    2.852566    0.499713    0.808989   -0.410651
    7.700000    3.634951    2.952979    2.460380    0.251547    0.798038   -0.581590
    7.800000    3.271968    2.517909    2.452334    0.201038    0.576436   -0.683937
    7.900000    3.263467    2.775346    2.481672    0.177458    0.712377   -0.485909
    8.000000    2.989052    2.814714    2.520512    0.055470    0.593466   -0.471015
    8.100000    3.118690    2.740541    2.700785    0.187791    0.514795   -0.471712
    8.200000    3.131112    2.717925    2.558811    0.234754    0.629209   -0.522385
    8.300000    2.883245    2.697550    2.675667    0.088194    0.576301   -0.422356
    8.400000    2.576483    2.807648    2.417801    0.147826    0.639401   -0.437302
    8.500000    2.919595    2.878145    2.483045    0.207836    0.771396   -0.454244
    8.600000    3.445843    3.050444    2.837763    0.180300    0.873201   -0.586215
    8.700000    3.479241    3.119132    2.961687    0.141421    0.890526   -0.491258
    8.800000    3.659013    3.457388    3.138025    0.200431    0.837223   -0.772304
    8.900000    3.797628    3.222781    3.226002    0.127192    0.831904   -0.481813
    9.000000    4.412502    3.484274    3.511461    0.055322    0.904585   -1.047587
    9.100000    4.792194    3.844611    3.904019   -0.260981    0.951730   -0.313713
    9.200000    4.752015    3.664299    4.204699   -0.311925    0.614419   -0.221426
    9.300000    4.823037    4.190772    4.250974   -0.123810    0.533468    0.264406
    9.400000    4.749324    4.105153    4.152529    0.091446    0.487539    0.259583
    9.500000    4.148405    3.590104    3.871047    0.194503    0.209254    0.217275
    9.600000    4.792683    4.158019    4.944674   -0.006597    0.235910    0.296108
    9.700000    4.325849    4.281491    4.481082    0.280446    0.312004    0.237621
    9.800000    4.221707    4.529148    4.470275    0.085419   -0.147861    0.260781
    9.900000    3.702697    4.077228    4.036106    0.128832   -0.157634   -0.005839
   10.000000    4.137220    4.185369    3.998831    0.008847    0.053963    0.230606
   10.100000    4.113199    4.136305    4.266587    0.095811   -0.109223    0.203819
   10.200000    3.774746    3.921125    3.742733   -0.156547   -0.018794   -0.002392
   10.300000    3.483896    3.867857    3.784197   -0.343283    0.036684   -0.177361
   10.400000    3.364368    3.701262    3.491880   -0.052346   -0.097267   -0.082105
   10.500000    3.132995    3.355426    3.247924    0.002862   -0.034571   -0.144347
   10.600000    2.935912    3.550113    3.260799    0.026305   -0.087372   -0.329805
   10.700000    2.904736    3.572562    3.154701    0.240973   -0.003007   -0.172295
   10.800000    3.210916    3.472083    3.441576   -0.008888   -0.140618   -0.251510
   10.900000    3.253404    3.120417    3.313956   -0.136242   -0.072506   -0.321029
   11.000000    2.885185    3.307048    3.171733    0.008406    0.005189   -0.209240
   11.100000    3.128785    3.179467    3.027563   -0.151350    0.028787   -0.382915
   11.200000    2.908624    3.139846    2.888616   -0.066653   -0.035230   -0.143754
   11.300000    2.836429    2.961698    3.127649    0.033219    0.089548    0.032705
   11.400000    2.665117    2.845806    2.721645   -0.015823   -0.122044    0.192707
   11.500000    2.795530    2.832686    2.886271   -0.028153   -0.338513    0.260946
   11.600000    2.778200    2.413552    2.577275   -0.121449   -0.138303    0.226316
   11.700000    2.646364    2.429013    2.656526   -0.125155   -0.131738    0.249905
   11.800000    2.609141    2.408349    2.744417   -0.118107   -0.299675    0.416908
   11.900000    2.514509    2.271434    2.721578   -0.062194   -0.039824    0.320073
   12.000000    2.520330    2.343951    2.436886   -0.153626   -0.160603    0.194015
   12.100000    2.268397    2.195151    2.326022   -0.180223   -0.272859    0.289044
   12.200000    2.400664    2.223443    2.712129   -0.126047   -0.248918    0.260609
   12.300000    2.434091    2.171039    2.477226   -0.104451   -0.191977    0.134017
   12.400000    2.300728    2.205784    2.446320   -0.127945   -0.223994    0.223911
   12.500000    2.255754    2.163568    2.415945   -0.107102   -0.063507    0.296349
   12.600000    2.084750    2.023345    2.287175   -0.065347   -0.120132    0.141575
   12.700000    2.209812    2.171259    2.264605   -0.090516   -0.139129    0.153478
   12.800000    1.971887    1.992265    2.150450   -0.038507   -0.075676    0.145357
   12.900000    1.978823    2.224247    2.046238   -0.040082   -0.161153    0.052883
   13.000000    1.742917    2.162280    1.804506   -0.030585   -0.195061   -0.005313
   13.100000    1.767884    1.914391    1.855114   -0.053404   -0.130391   -0.084876
   13.200000    1.750853    1.676116    1.623544    0.054375   -0.076248   -0.002484
   13.300000    1.636198    1.892375    1.582639    0.059720   -0.042477   -0.075122
   13.400000    1.652033    1.725791    1.475125    0.162799   -0.177641    0.013644
   13.500000    1.698594    1.714704    1.430290    0.142219   -0.067779   -0.053504
   13.600000    1.464515    1.614065    1.550430    0.090600    0.096901    0.012264
   13.700000    1.552900    1.571212    1.336316    0.087485   -0.026006    0.010613
   13.800000    1.559033    1.599574    1.432781    0.110095    0.034973   -0.047809
   13.900000    1.516839    1.606751    1.506930    0.056807    0.062118   -0.021311
   14.000000    1.472154    1.617086    1.367086    0.065250    0.017978   -0.029556
   14.500000    1.327203    1.316804    1.389836   -0.058440    0.014435   -0.008980
   15.000000    1.451990    1.490631    1.368397    0.074929   -0.028929    0.032227
   15.500000    1.736611    1.669849    1.649796    0.064494   -0.124341   -0.043895
   16.000000    1.576179    1.562384    1.547566    0.040269   -0.045309    0.047767
   16.500000    1.549869    1.648513    1.583730   -0.018306   -0.072195    0.053285
   17.000000    1.390047    1.506754    1.619090    0.070519   -0.201787    0.099186
   17.500000    1.660348    1.654557    1.663756   -0.054861   -0.099787    0.232409
   18.000000    1.636557    1.676861    1.723291   -0.035132    0.029299   -0.021364
   18.500000    2.216899    1.912301    2.007380   -0.053415    0.298988   -0.032008
   19.000000    2.493852    2.710128    2.694705   -0.250486    0.767480   -0.248675
   19.500000    2.168176    2.188825    1.819095    0.039607    0.033377   -0.001476
   20.000000    1.618323    1.722513    1.881375   -0.014314   -0.137471    0.083120
   20.500000    1.429056    1.345779    1.451457   -0.054653   -0.085058    0.101785
   21.000000    1.095366    1.040759    1.065887   -0.021222   -0.081630    0.018248
   21.500000    0.915127    0.982309    1.038921   -0.022837   -0.087453    0.005260
```

Every transition under 30 eV was moved up by the 0.873 eV that brings the gap to HSE06's, with its dipole kept, and ε₁ was found again. That takes the mean static permittivity from 3.67 to 3.43, with principal values from 3.15 to 3.62.

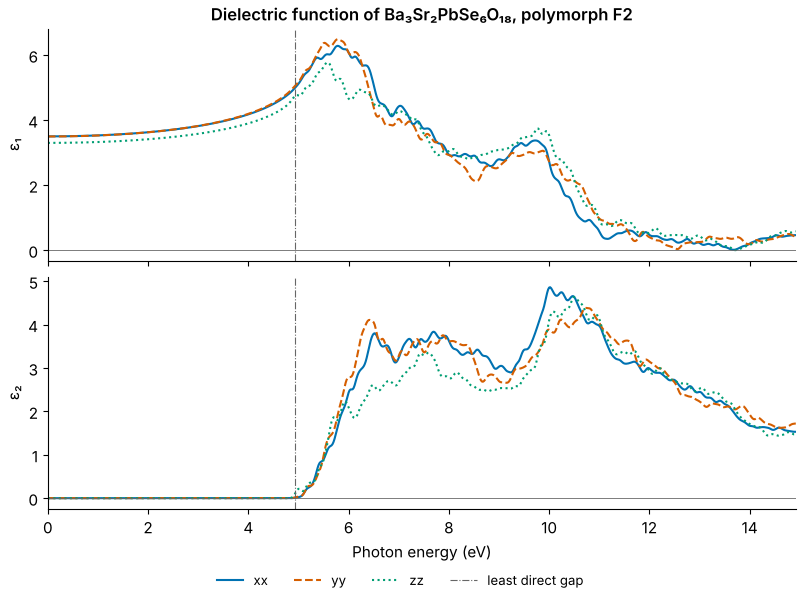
Ordering F2-99 (P1). The real (top) and imaginary (bottom) diagonal parts of the dielectric tensor from independent transitions in r²SCAN+rVV10, moved up by 0.87 eV to HSE06's gap, smoothed by 0.05 eV.

The table gives the tensor that results, in the axes above, each value as a mean over 0.02 eV. The complex index is n + ik = √ε, the absorption coefficient is α = 4πk/λ, and the reflectance face on is |(√ε − 1)/(√ε + 1)|². In the table n, k and α are those of the mean of the tensor's diagonal, and R is the mean over its three principal polarisations.

| Energy (eV) | ε₁ xx | ε₁ yy | ε₁ zz | ε₁ xy | ε₁ xz | ε₁ yz | ε₂ xx | ε₂ yy | ε₂ zz | ε₂ xy | ε₂ xz | ε₂ yz | n | k | α (1/µm) | R (%) |
| --- | --- | --- | --- | --- | --- | --- | --- | --- | --- | --- | --- | --- | --- | --- | --- | --- |
| 0.0 | 3.50 | 3.50 | 3.30 | 0.12 | -0.12 | 0.15 | 0.00 | 0.00 | 0.00 | 0.00 | 0.00 | 0.00 | 1.853 | 0.000 | 0.00 | 8.9 |
| 0.5 | 3.51 | 3.51 | 3.31 | 0.12 | -0.12 | 0.15 | 0.00 | 0.00 | 0.00 | 0.00 | 0.00 | 0.00 | 1.855 | 0.000 | 0.00 | 9.0 |
| 1.0 | 3.53 | 3.53 | 3.33 | 0.12 | -0.12 | 0.15 | 0.00 | 0.00 | 0.00 | 0.00 | 0.00 | 0.00 | 1.861 | 0.000 | 0.00 | 9.0 |
| 1.5 | 3.57 | 3.57 | 3.36 | 0.12 | -0.13 | 0.15 | 0.00 | 0.00 | 0.00 | 0.00 | 0.00 | 0.00 | 1.871 | 0.000 | 0.00 | 9.2 |
| 2.0 | 3.63 | 3.63 | 3.41 | 0.13 | -0.13 | 0.16 | 0.00 | 0.00 | 0.00 | 0.00 | 0.00 | 0.00 | 1.886 | 0.000 | 0.00 | 9.4 |
| 2.5 | 3.71 | 3.71 | 3.48 | 0.14 | -0.14 | 0.17 | 0.00 | 0.00 | 0.00 | 0.00 | 0.00 | 0.00 | 1.906 | 0.000 | 0.00 | 9.7 |
| 3.0 | 3.82 | 3.82 | 3.58 | 0.14 | -0.15 | 0.17 | 0.00 | 0.00 | 0.00 | 0.00 | 0.00 | 0.00 | 1.934 | 0.000 | 0.00 | 10.1 |
| 3.5 | 3.97 | 3.98 | 3.71 | 0.16 | -0.16 | 0.19 | 0.00 | 0.00 | 0.00 | 0.00 | 0.00 | 0.00 | 1.971 | 0.000 | 0.00 | 10.7 |
| 4.0 | 4.18 | 4.19 | 3.90 | 0.17 | -0.19 | 0.20 | 0.00 | 0.00 | 0.00 | 0.00 | 0.00 | 0.00 | 2.023 | 0.000 | 0.00 | 11.4 |
| 4.1 | 4.23 | 4.25 | 3.95 | 0.18 | -0.19 | 0.21 | 0.00 | 0.00 | 0.00 | 0.00 | 0.00 | 0.00 | 2.035 | 0.000 | 0.00 | 11.6 |
| 4.2 | 4.29 | 4.31 | 4.00 | 0.18 | -0.20 | 0.21 | 0.00 | 0.00 | 0.00 | 0.00 | 0.00 | 0.00 | 2.049 | 0.000 | 0.00 | 11.8 |
| 4.3 | 4.35 | 4.37 | 4.06 | 0.19 | -0.21 | 0.22 | 0.00 | 0.00 | 0.00 | 0.00 | 0.00 | 0.00 | 2.064 | 0.000 | 0.00 | 12.0 |
| 4.4 | 4.42 | 4.45 | 4.12 | 0.19 | -0.22 | 0.22 | 0.00 | 0.00 | 0.00 | 0.00 | 0.00 | 0.00 | 2.081 | 0.000 | 0.00 | 12.3 |
| 4.5 | 4.50 | 4.53 | 4.19 | 0.20 | -0.23 | 0.23 | 0.00 | 0.00 | 0.00 | 0.00 | 0.00 | 0.00 | 2.099 | 0.000 | 0.00 | 12.5 |
| 4.6 | 4.58 | 4.62 | 4.27 | 0.21 | -0.24 | 0.24 | 0.00 | 0.00 | 0.00 | 0.00 | 0.00 | 0.00 | 2.119 | 0.000 | 0.00 | 12.8 |
| 4.7 | 4.68 | 4.72 | 4.37 | 0.21 | -0.25 | 0.25 | 0.00 | 0.00 | 0.00 | 0.00 | 0.00 | 0.00 | 2.143 | 0.000 | 0.00 | 13.2 |
| 4.8 | 4.79 | 4.84 | 4.49 | 0.22 | -0.27 | 0.26 | 0.00 | 0.00 | 0.00 | 0.00 | 0.00 | 0.00 | 2.170 | 0.000 | 0.00 | 13.6 |
| 4.9 | 4.94 | 5.00 | 4.68 | 0.22 | -0.30 | 0.27 | 0.00 | 0.00 | 0.00 | 0.00 | 0.00 | 0.00 | 2.207 | 0.000 | 0.00 | 14.1 |
| 5.0 | 5.11 | 5.15 | 4.77 | 0.24 | -0.33 | 0.31 | 0.03 | 0.05 | 0.33 | -0.01 | -0.05 | -0.01 | 2.238 | 0.031 | 1.58 | 14.6 |
| 5.1 | 5.39 | 5.43 | 4.91 | 0.25 | -0.38 | 0.38 | 0.06 | 0.06 | 0.09 | 0.00 | -0.02 | 0.06 | 2.290 | 0.015 | 0.78 | 15.3 |
| 5.2 | 5.41 | 5.47 | 4.98 | 0.19 | -0.36 | 0.29 | 0.29 | 0.51 | 0.48 | 0.03 | -0.10 | 0.24 | 2.301 | 0.093 | 4.89 | 15.6 |
| 5.3 | 5.77 | 5.87 | 5.13 | 0.29 | -0.37 | 0.26 | 0.42 | 0.34 | 0.40 | 0.05 | -0.11 | 0.10 | 2.366 | 0.082 | 4.40 | 16.5 |
| 5.4 | 6.01 | 6.19 | 5.60 | 0.12 | -0.51 | 0.29 | 1.09 | 0.79 | 0.97 | -0.28 | -0.26 | 0.06 | 2.443 | 0.194 | 10.64 | 17.8 |
| 5.5 | 6.15 | 6.77 | 5.88 | 0.02 | -0.55 | 0.13 | 0.87 | 0.97 | 0.82 | -0.20 | -0.23 | 0.30 | 2.510 | 0.177 | 9.84 | 18.7 |
| 5.6 | 6.09 | 6.33 | 5.90 | 0.59 | -0.50 | 0.06 | 1.44 | 1.50 | 1.54 | -0.43 | -0.63 | 0.07 | 2.488 | 0.300 | 17.04 | 18.8 |
| 5.7 | 6.35 | 6.51 | 5.47 | 0.75 | -0.21 | 0.26 | 1.22 | 1.38 | 1.98 | -0.29 | -0.71 | -0.07 | 2.491 | 0.307 | 17.71 | 19.0 |
| 5.8 | 6.39 | 6.60 | 5.39 | 0.81 | -0.10 | 0.29 | 1.78 | 2.19 | 1.65 | 0.43 | -0.60 | 0.43 | 2.504 | 0.374 | 21.96 | 19.3 |
| 5.9 | 6.19 | 6.60 | 5.19 | 0.53 | -0.05 | 0.08 | 2.04 | 2.26 | 2.30 | 0.08 | -0.54 | 0.00 | 2.488 | 0.442 | 26.41 | 19.5 |
| 6.0 | 6.45 | 5.97 | 4.67 | 0.95 | 0.11 | 0.25 | 2.65 | 2.65 | 2.07 | 0.25 | -0.51 | -0.12 | 2.439 | 0.504 | 30.65 | 19.1 |
| 6.1 | 6.07 | 6.29 | 4.68 | 1.05 | 0.12 | 0.32 | 2.13 | 2.61 | 1.79 | 0.42 | -0.37 | 0.24 | 2.426 | 0.449 | 27.75 | 18.5 |
| 6.2 | 5.69 | 6.06 | 5.01 | 0.74 | 0.48 | 0.06 | 2.83 | 3.24 | 1.84 | 0.91 | -0.23 | -0.09 | 2.426 | 0.544 | 34.16 | 19.2 |
| 6.3 | 5.59 | 5.48 | 4.89 | 0.11 | 0.13 | 0.25 | 2.75 | 3.51 | 2.13 | 0.94 | 0.20 | -0.06 | 2.380 | 0.588 | 37.52 | 19.2 |
| 6.4 | 5.84 | 5.12 | 4.96 | 0.34 | -0.06 | 0.65 | 3.43 | 4.23 | 2.33 | 0.96 | -0.11 | -0.02 | 2.406 | 0.692 | 44.89 | 20.3 |
| 6.5 | 5.21 | 4.81 | 4.51 | 0.21 | 0.03 | 0.46 | 3.95 | 4.27 | 2.56 | 0.97 | 0.01 | 0.26 | 2.332 | 0.771 | 50.77 | 20.1 |
| 6.6 | 4.47 | 4.19 | 4.43 | -0.10 | -0.26 | 0.24 | 3.59 | 3.31 | 2.32 | 0.76 | 0.06 | 0.23 | 2.202 | 0.698 | 46.67 | 18.1 |
| 6.7 | 4.48 | 3.78 | 4.37 | -0.38 | 0.02 | 0.40 | 3.45 | 3.93 | 2.64 | 0.69 | 0.03 | -0.16 | 2.188 | 0.763 | 51.80 | 18.9 |
| 6.8 | 4.27 | 4.02 | 4.29 | -0.28 | -0.22 | 0.44 | 3.58 | 3.30 | 2.69 | 0.18 | 0.04 | 0.04 | 2.176 | 0.733 | 50.51 | 18.1 |
| 6.9 | 4.08 | 3.75 | 4.13 | -0.19 | -0.38 | 0.52 | 2.96 | 3.21 | 2.55 | 0.32 | 0.04 | 0.11 | 2.112 | 0.688 | 48.13 | 16.9 |
| 7.0 | 4.43 | 4.25 | 4.38 | -0.21 | -0.38 | 0.55 | 3.22 | 3.31 | 2.59 | 0.50 | -0.16 | 0.24 | 2.198 | 0.691 | 49.03 | 17.9 |
| 7.1 | 4.28 | 3.67 | 4.18 | -0.28 | -0.11 | 0.43 | 3.58 | 3.30 | 2.81 | 0.16 | -0.21 | 0.24 | 2.148 | 0.753 | 54.15 | 18.0 |
| 7.2 | 4.19 | 4.09 | 4.22 | 0.02 | -0.01 | 0.76 | 3.75 | 3.32 | 2.91 | -0.13 | -0.27 | 0.19 | 2.180 | 0.764 | 55.73 | 18.5 |
| 7.3 | 3.77 | 3.86 | 3.98 | 0.42 | -0.11 | 0.60 | 3.48 | 3.52 | 2.84 | 0.30 | 0.21 | 0.25 | 2.114 | 0.776 | 57.40 | 17.9 |
| 7.4 | 4.20 | 3.45 | 4.05 | 0.01 | -0.38 | 0.51 | 3.76 | 3.66 | 3.50 | 0.45 | 0.24 | 0.56 | 2.148 | 0.847 | 63.50 | 19.2 |
| 7.5 | 3.70 | 3.46 | 3.64 | -0.02 | -0.64 | 0.60 | 3.47 | 3.15 | 3.13 | 0.41 | -0.24 | 0.15 | 2.055 | 0.791 | 60.13 | 17.5 |
| 7.6 | 3.74 | 3.56 | 3.33 | 0.06 | -0.59 | 0.64 | 3.58 | 3.59 | 3.41 | 0.42 | -0.43 | 0.37 | 2.067 | 0.854 | 65.75 | 18.3 |
| 7.7 | 3.51 | 3.35 | 3.09 | -0.21 | -0.28 | 0.73 | 3.90 | 3.63 | 3.10 | 0.25 | -0.32 | 0.60 | 2.021 | 0.877 | 68.44 | 18.2 |
| 7.8 | 3.30 | 3.43 | 2.80 | 0.03 | -0.55 | 0.54 | 3.73 | 3.56 | 2.76 | 0.39 | -0.39 | 0.73 | 1.974 | 0.849 | 67.10 | 17.2 |
| 7.9 | 3.42 | 3.08 | 3.10 | 0.14 | -0.17 | 0.50 | 3.70 | 3.83 | 2.70 | 0.40 | -0.69 | 0.64 | 1.984 | 0.859 | 68.82 | 17.4 |
| 8.0 | 2.92 | 2.99 | 3.00 | 0.07 | -0.19 | 0.57 | 3.64 | 3.58 | 2.71 | 0.39 | -0.61 | 0.69 | 1.926 | 0.859 | 69.63 | 16.9 |
| 8.1 | 2.97 | 2.87 | 3.29 | -0.14 | -0.18 | 0.55 | 3.36 | 3.62 | 2.84 | 0.41 | -0.47 | 1.01 | 1.938 | 0.844 | 69.32 | 16.8 |
| 8.2 | 2.78 | 2.67 | 2.87 | 0.07 | -0.13 | 0.18 | 3.23 | 3.50 | 2.79 | 0.40 | -0.43 | 0.91 | 1.869 | 0.849 | 70.57 | 16.3 |
| 8.3 | 2.92 | 2.57 | 2.94 | -0.08 | -0.06 | 0.08 | 3.21 | 3.52 | 2.74 | 0.40 | -0.43 | 0.94 | 1.875 | 0.841 | 70.77 | 16.4 |
| 8.4 | 2.84 | 2.32 | 2.68 | -0.36 | -0.13 | 0.03 | 3.33 | 3.58 | 2.60 | 0.54 | -0.53 | 0.74 | 1.833 | 0.865 | 73.63 | 16.5 |
| 8.5 | 2.93 | 2.17 | 2.78 | -0.35 | -0.07 | 0.06 | 3.18 | 3.19 | 2.64 | 0.45 | -0.36 | 0.85 | 1.819 | 0.826 | 71.15 | 15.8 |
| 8.6 | 2.61 | 2.11 | 2.92 | -0.36 | -0.06 | -0.14 | 3.42 | 2.79 | 2.45 | 0.30 | -0.50 | 0.67 | 1.789 | 0.808 | 70.39 | 15.4 |
| 8.7 | 2.76 | 2.61 | 2.95 | -0.23 | 0.08 | 0.00 | 3.19 | 2.63 | 2.53 | 0.29 | -0.56 | 0.63 | 1.831 | 0.760 | 67.05 | 14.9 |
| 8.8 | 2.61 | 2.60 | 3.05 | -0.42 | 0.05 | -0.12 | 3.18 | 2.86 | 2.34 | 0.03 | -0.41 | 0.69 | 1.827 | 0.765 | 68.22 | 15.1 |
| 8.9 | 2.56 | 2.52 | 2.96 | -0.20 | 0.06 | -0.09 | 2.94 | 2.84 | 2.46 | 0.14 | -0.40 | 0.61 | 1.805 | 0.761 | 68.69 | 14.7 |
| 9.0 | 2.81 | 2.55 | 3.08 | -0.13 | 0.06 | -0.12 | 3.07 | 2.61 | 2.51 | 0.25 | -0.49 | 0.46 | 1.835 | 0.744 | 67.86 | 14.7 |
| 9.1 | 2.67 | 2.68 | 3.06 | -0.33 | 0.13 | -0.03 | 3.14 | 2.78 | 2.59 | 0.09 | -0.50 | 0.62 | 1.842 | 0.769 | 70.94 | 15.2 |
| 9.2 | 2.95 | 2.87 | 3.05 | -0.24 | 0.00 | -0.06 | 3.03 | 2.63 | 2.57 | 0.05 | -0.46 | 0.54 | 1.870 | 0.735 | 68.50 | 14.9 |
| 9.3 | 3.40 | 2.99 | 3.29 | -0.11 | 0.01 | 0.09 | 2.93 | 3.05 | 2.67 | 0.14 | -0.53 | 0.74 | 1.943 | 0.742 | 69.93 | 15.7 |
| 9.4 | 3.32 | 2.89 | 3.35 | -0.20 | 0.05 | -0.13 | 2.89 | 2.99 | 2.41 | 0.21 | -0.51 | 0.71 | 1.924 | 0.718 | 68.43 | 15.4 |
| 9.5 | 3.13 | 2.87 | 3.39 | -0.23 | 0.19 | -0.15 | 3.64 | 3.12 | 2.85 | -0.04 | -0.80 | 0.93 | 1.950 | 0.821 | 79.04 | 17.1 |
| 9.6 | 3.29 | 3.01 | 3.48 | -0.16 | 0.17 | -0.22 | 3.40 | 3.16 | 2.87 | 0.15 | -0.44 | 0.85 | 1.974 | 0.795 | 77.37 | 17.0 |
| 9.7 | 3.40 | 2.86 | 3.37 | -0.21 | 0.42 | -0.36 | 3.69 | 3.25 | 2.83 | 0.18 | -0.75 | 0.74 | 1.973 | 0.826 | 81.17 | 17.6 |
| 9.8 | 3.36 | 2.99 | 3.75 | -0.34 | 0.35 | -0.32 | 4.11 | 3.58 | 3.69 | 0.17 | -0.63 | 0.95 | 2.055 | 0.923 | 91.71 | 19.7 |
| 9.9 | 3.20 | 3.20 | 3.56 | -0.20 | 0.84 | -0.44 | 4.22 | 3.62 | 3.37 | 0.19 | -0.76 | 0.87 | 2.039 | 0.916 | 91.91 | 19.8 |
| 10.0 | 2.69 | 2.65 | 3.58 | -0.28 | 0.86 | -0.81 | 5.03 | 3.82 | 4.32 | -0.11 | -0.39 | 0.91 | 2.034 | 1.078 | 109.29 | 22.2 |
| 10.1 | 2.22 | 2.61 | 3.10 | -0.03 | 1.18 | -0.84 | 4.72 | 3.70 | 4.40 | -0.05 | -0.06 | 0.53 | 1.959 | 1.091 | 111.73 | 22.1 |
| 10.2 | 2.26 | 2.62 | 2.90 | 0.04 | 0.83 | -0.74 | 4.52 | 4.18 | 3.98 | 0.04 | 0.29 | 0.50 | 1.944 | 1.087 | 112.38 | 21.6 |
| 10.3 | 1.62 | 2.17 | 2.75 | 0.07 | 0.60 | -0.94 | 4.79 | 4.01 | 4.52 | 0.22 | 0.48 | 0.35 | 1.888 | 1.176 | 122.76 | 23.0 |
| 10.4 | 1.71 | 2.11 | 2.54 | -0.22 | 0.45 | -0.77 | 4.68 | 3.91 | 4.28 | 0.23 | 0.42 | 0.11 | 1.858 | 1.155 | 121.70 | 22.2 |
| 10.5 | 1.23 | 2.13 | 1.99 | 0.02 | 0.23 | -0.58 | 4.82 | 4.11 | 4.82 | 0.14 | 0.44 | 0.19 | 1.830 | 1.252 | 133.23 | 23.8 |
| 10.6 | 1.01 | 1.92 | 1.80 | -0.25 | 0.12 | -0.79 | 4.50 | 4.13 | 4.51 | 0.25 | 0.20 | 0.24 | 1.765 | 1.241 | 133.37 | 23.6 |
| 10.7 | 0.80 | 1.80 | 1.38 | -0.15 | 0.03 | -0.63 | 4.32 | 4.57 | 4.48 | 0.09 | 0.14 | -0.11 | 1.729 | 1.289 | 139.79 | 24.5 |
| 10.8 | 1.15 | 1.68 | 1.47 | -0.32 | 0.19 | -0.51 | 4.06 | 4.43 | 3.94 | 0.29 | 0.04 | -0.15 | 1.705 | 1.215 | 133.04 | 22.7 |
| 10.9 | 0.77 | 1.18 | 1.45 | -0.29 | 0.04 | -0.62 | 4.10 | 4.22 | 4.24 | 0.15 | 0.13 | -0.15 | 1.654 | 1.266 | 139.86 | 23.9 |
| 11.0 | 0.59 | 0.93 | 0.83 | -0.47 | -0.21 | -0.34 | 4.08 | 4.17 | 4.28 | -0.02 | -0.01 | -0.04 | 1.587 | 1.317 | 146.78 | 25.0 |
| 11.1 | 0.35 | 0.88 | 0.84 | -0.29 | -0.07 | -0.27 | 3.59 | 3.82 | 3.68 | -0.15 | 0.03 | 0.04 | 1.492 | 1.239 | 139.35 | 23.2 |
| 11.2 | 0.33 | 0.68 | 0.71 | 0.00 | 0.01 | -0.42 | 3.38 | 3.75 | 3.67 | -0.18 | -0.20 | -0.04 | 1.453 | 1.239 | 140.61 | 23.2 |
| 11.3 | 0.40 | 0.81 | 0.71 | -0.03 | 0.08 | -0.33 | 3.27 | 3.78 | 3.27 | -0.08 | -0.01 | -0.05 | 1.439 | 1.196 | 137.00 | 22.1 |
| 11.4 | 0.57 | 0.87 | 0.96 | -0.01 | -0.02 | -0.46 | 3.27 | 3.36 | 3.35 | 0.06 | -0.15 | -0.03 | 1.453 | 1.145 | 132.32 | 20.9 |
| 11.5 | 0.61 | 0.73 | 0.92 | -0.02 | 0.16 | -0.34 | 3.10 | 3.64 | 3.47 | 0.02 | -0.20 | -0.08 | 1.456 | 1.169 | 136.30 | 21.4 |
| 11.6 | 0.65 | 0.56 | 0.88 | -0.13 | 0.11 | -0.40 | 3.19 | 3.68 | 3.29 | 0.22 | -0.18 | -0.03 | 1.441 | 1.175 | 138.13 | 21.5 |
| 11.7 | 0.55 | 0.23 | 0.76 | -0.16 | 0.13 | -0.30 | 3.16 | 3.30 | 3.44 | 0.12 | -0.20 | -0.20 | 1.388 | 1.189 | 140.94 | 22.1 |
| 11.8 | 0.38 | 0.37 | 0.48 | -0.17 | 0.36 | -0.23 | 3.03 | 2.95 | 3.15 | -0.17 | -0.23 | 0.00 | 1.319 | 1.154 | 138.01 | 21.6 |
| 11.9 | 0.56 | 0.55 | 0.54 | -0.24 | 0.24 | -0.23 | 2.75 | 3.24 | 3.05 | 0.05 | -0.15 | 0.12 | 1.343 | 1.121 | 135.23 | 20.5 |
| 12.0 | 0.32 | 0.37 | 0.42 | 0.11 | 0.60 | -0.49 | 2.84 | 3.04 | 2.89 | -0.11 | -0.21 | 0.01 | 1.287 | 1.135 | 138.05 | 21.6 |
| 12.1 | 0.42 | 0.29 | 0.67 | 0.01 | 0.51 | -0.36 | 2.84 | 3.07 | 2.78 | -0.02 | -0.05 | -0.03 | 1.302 | 1.112 | 136.32 | 20.8 |
| 12.2 | 0.47 | 0.35 | 0.58 | 0.05 | 0.52 | -0.39 | 2.94 | 2.87 | 2.99 | 0.23 | 0.05 | 0.00 | 1.311 | 1.118 | 138.29 | 21.1 |
| 12.3 | 0.38 | 0.17 | 0.43 | -0.18 | 0.37 | -0.50 | 2.84 | 2.94 | 2.75 | 0.06 | 0.09 | -0.16 | 1.262 | 1.126 | 140.36 | 21.6 |
| 12.4 | 0.31 | 0.15 | 0.45 | -0.23 | 0.34 | -0.20 | 2.68 | 2.85 | 2.72 | -0.01 | 0.17 | -0.20 | 1.239 | 1.110 | 139.45 | 21.1 |
| 12.5 | 0.24 | 0.14 | 0.46 | -0.14 | 0.37 | -0.27 | 2.84 | 2.77 | 2.74 | 0.02 | 0.18 | -0.15 | 1.241 | 1.122 | 142.12 | 21.5 |
| 12.6 | 0.21 | 0.02 | 0.44 | -0.10 | 0.18 | -0.21 | 2.57 | 2.40 | 2.68 | -0.04 | 0.21 | -0.07 | 1.179 | 1.081 | 138.09 | 20.6 |
| 12.7 | 0.22 | 0.23 | 0.41 | -0.21 | 0.18 | -0.19 | 2.44 | 2.48 | 2.64 | -0.14 | 0.30 | -0.33 | 1.188 | 1.059 | 136.36 | 20.0 |
| 12.8 | 0.36 | 0.33 | 0.35 | -0.24 | 0.16 | -0.34 | 2.70 | 2.32 | 2.51 | -0.07 | 0.26 | -0.13 | 1.200 | 1.045 | 135.56 | 19.5 |
| 12.9 | 0.12 | 0.22 | 0.40 | -0.11 | 0.17 | -0.19 | 2.50 | 2.30 | 2.41 | -0.24 | 0.27 | -0.20 | 1.154 | 1.042 | 136.18 | 19.7 |
| 13.0 | 0.29 | 0.24 | 0.48 | -0.06 | 0.10 | -0.12 | 2.57 | 2.22 | 2.54 | -0.21 | 0.34 | -0.21 | 1.184 | 1.031 | 135.85 | 18.9 |
| 13.1 | 0.13 | 0.21 | 0.22 | -0.05 | -0.03 | -0.08 | 2.33 | 2.13 | 2.53 | -0.12 | 0.22 | -0.19 | 1.125 | 1.036 | 137.57 | 19.5 |
| 13.2 | 0.23 | 0.50 | 0.41 | -0.03 | 0.03 | -0.08 | 2.32 | 2.14 | 2.31 | -0.12 | 0.22 | -0.17 | 1.155 | 0.977 | 130.76 | 17.5 |
| 13.3 | 0.06 | 0.34 | 0.32 | -0.04 | 0.01 | -0.02 | 2.22 | 2.13 | 2.43 | -0.19 | 0.18 | -0.23 | 1.121 | 1.008 | 135.88 | 18.7 |
| 13.4 | 0.21 | 0.30 | 0.13 | 0.02 | -0.11 | -0.06 | 2.33 | 2.17 | 2.40 | -0.15 | 0.30 | -0.14 | 1.123 | 1.024 | 139.13 | 19.1 |
| 13.5 | 0.13 | 0.40 | 0.07 | 0.04 | -0.12 | -0.05 | 2.10 | 2.06 | 2.24 | -0.09 | 0.12 | -0.13 | 1.083 | 0.986 | 134.89 | 18.4 |
| 13.6 | 0.00 | 0.32 | 0.13 | 0.04 | -0.09 | -0.07 | 2.08 | 2.08 | 2.19 | -0.09 | 0.10 | -0.14 | 1.067 | 0.993 | 136.91 | 18.9 |
| 13.7 | -0.01 | 0.34 | -0.06 | 0.08 | -0.17 | -0.10 | 1.98 | 2.03 | 2.06 | -0.08 | 0.09 | -0.17 | 1.029 | 0.982 | 136.38 | 19.1 |
| 13.8 | 0.04 | 0.36 | -0.01 | 0.04 | -0.16 | -0.04 | 1.80 | 2.08 | 1.92 | -0.08 | -0.04 | -0.11 | 1.017 | 0.951 | 133.05 | 18.5 |
| 13.9 | 0.14 | 0.19 | 0.10 | 0.14 | -0.04 | -0.04 | 1.82 | 2.15 | 1.84 | 0.03 | 0.01 | -0.13 | 1.021 | 0.947 | 133.47 | 18.1 |
| 14.0 | 0.19 | 0.21 | 0.15 | 0.13 | -0.09 | 0.00 | 1.61 | 1.95 | 1.64 | 0.02 | -0.03 | -0.14 | 0.982 | 0.883 | 125.32 | 16.6 |
| 14.1 | 0.18 | 0.34 | 0.17 | 0.09 | -0.05 | 0.00 | 1.65 | 1.74 | 1.67 | 0.09 | -0.09 | -0.17 | 0.983 | 0.859 | 122.79 | 15.9 |
| 14.2 | 0.31 | 0.20 | 0.29 | 0.09 | 0.06 | -0.01 | 1.67 | 1.85 | 1.67 | 0.09 | -0.03 | -0.03 | 1.004 | 0.862 | 124.00 | 15.6 |
| 14.3 | 0.33 | 0.28 | 0.25 | 0.02 | 0.01 | 0.12 | 1.71 | 1.72 | 1.46 | 0.09 | 0.03 | -0.06 | 0.985 | 0.826 | 119.71 | 14.8 |
| 14.4 | 0.36 | 0.38 | 0.46 | 0.02 | 0.04 | 0.11 | 1.66 | 1.69 | 1.40 | 0.19 | -0.02 | -0.08 | 1.008 | 0.787 | 114.80 | 13.3 |
| 14.5 | 0.48 | 0.36 | 0.40 | -0.07 | 0.03 | -0.02 | 1.59 | 1.65 | 1.47 | 0.06 | 0.04 | 0.02 | 1.010 | 0.777 | 114.16 | 13.0 |
| 14.6 | 0.44 | 0.42 | 0.54 | -0.03 | -0.02 | 0.03 | 1.69 | 1.60 | 1.46 | 0.05 | 0.01 | -0.08 | 1.030 | 0.769 | 113.83 | 12.6 |
| 14.7 | 0.44 | 0.50 | 0.62 | -0.05 | -0.02 | -0.03 | 1.54 | 1.59 | 1.44 | 0.09 | -0.03 | 0.02 | 1.032 | 0.738 | 109.93 | 11.7 |
| 14.8 | 0.46 | 0.57 | 0.54 | -0.05 | 0.03 | 0.00 | 1.55 | 1.65 | 1.58 | 0.06 | -0.03 | 0.06 | 1.050 | 0.760 | 113.97 | 12.1 |
| 14.9 | 0.48 | 0.44 | 0.61 | -0.08 | 0.06 | 0.03 | 1.53 | 1.70 | 1.48 | 0.07 | 0.03 | 0.07 | 1.039 | 0.755 | 114.07 | 12.1 |
| 15.0 | 0.58 | 0.37 | 0.57 | -0.06 | -0.04 | -0.01 | 1.46 | 1.52 | 1.41 | 0.10 | -0.08 | 0.03 | 1.014 | 0.721 | 109.60 | 11.4 |
| 15.5 | 0.68 | 0.66 | 0.79 | -0.05 | -0.01 | -0.01 | 1.32 | 1.37 | 1.33 | 0.01 | -0.02 | 0.02 | 1.055 | 0.636 | 99.95 | 8.8 |
| 16.0 | 0.76 | 0.76 | 0.84 | -0.12 | 0.02 | -0.09 | 1.43 | 1.38 | 1.40 | -0.02 | 0.02 | 0.03 | 1.094 | 0.642 | 104.10 | 8.9 |
| 16.5 | 0.68 | 0.74 | 0.85 | 0.01 | 0.08 | -0.02 | 1.64 | 1.57 | 1.53 | -0.04 | 0.04 | 0.02 | 1.120 | 0.705 | 117.94 | 10.3 |
| 17.0 | 0.77 | 0.73 | 0.94 | -0.04 | 0.05 | -0.05 | 1.60 | 1.65 | 1.60 | -0.02 | -0.01 | -0.04 | 1.145 | 0.705 | 121.49 | 10.2 |
| 17.5 | 0.68 | 0.69 | 0.84 | -0.04 | 0.05 | -0.09 | 1.46 | 1.55 | 1.59 | 0.02 | 0.08 | -0.04 | 1.104 | 0.694 | 123.07 | 10.1 |
| 18.0 | 0.82 | 0.75 | 0.82 | -0.05 | 0.01 | 0.01 | 1.47 | 1.51 | 1.56 | 0.00 | 0.11 | -0.14 | 1.119 | 0.676 | 123.40 | 9.5 |
| 18.5 | 0.88 | 0.77 | 1.01 | -0.07 | -0.04 | 0.15 | 1.63 | 1.62 | 1.71 | 0.02 | 0.18 | -0.11 | 1.174 | 0.704 | 131.95 | 10.2 |
| 19.0 | 1.02 | 0.89 | 1.06 | -0.10 | -0.11 | 0.20 | 1.74 | 1.74 | 1.85 | -0.03 | -0.01 | 0.06 | 1.230 | 0.723 | 139.28 | 10.6 |
| 19.5 | 0.84 | 0.87 | 0.74 | -0.23 | -0.20 | 0.20 | 2.22 | 2.01 | 2.14 | -0.05 | -0.21 | 0.29 | 1.244 | 0.854 | 168.88 | 13.9 |
| 20.0 | 0.01 | 0.40 | 0.26 | -0.07 | -0.02 | -0.34 | 2.37 | 2.21 | 2.33 | -0.06 | -0.30 | 0.38 | 1.126 | 1.023 | 207.29 | 19.1 |
| 20.5 | -0.34 | -0.22 | 0.04 | 0.01 | 0.14 | -0.37 | 2.01 | 2.14 | 2.03 | -0.15 | -0.08 | -0.04 | 0.973 | 1.058 | 219.80 | 22.8 |
| 21.0 | -0.41 | -0.29 | -0.32 | -0.07 | 0.09 | -0.23 | 1.52 | 1.62 | 1.90 | 0.00 | 0.00 | -0.22 | 0.829 | 1.013 | 215.65 | 24.7 |
| 21.5 | -0.32 | -0.35 | -0.29 | -0.04 | 0.03 | -0.13 | 1.28 | 1.32 | 1.28 | -0.05 | 0.05 | -0.16 | 0.711 | 0.910 | 198.31 | 24.7 |
| 22.0 | -0.30 | -0.25 | -0.20 | -0.05 | 0.04 | -0.07 | 1.05 | 1.09 | 1.07 | -0.01 | 0.02 | -0.09 | 0.652 | 0.821 | 183.03 | 23.6 |
| 22.5 | -0.19 | -0.16 | -0.06 | 0.00 | 0.01 | 0.01 | 1.02 | 1.00 | 1.03 | -0.09 | 0.03 | -0.09 | 0.667 | 0.763 | 174.02 | 20.7 |

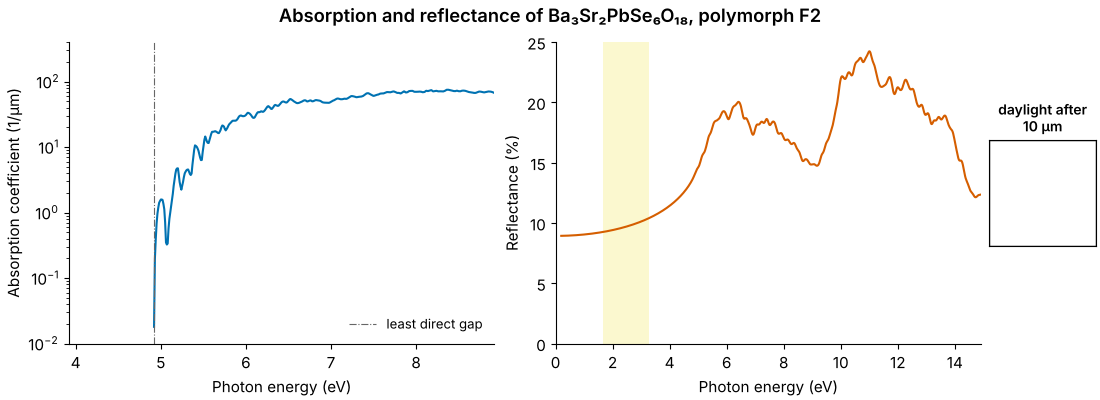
Ordering F2-99 (P1). The absorption coefficient of the mean permittivity (left), and the reflectance face on as a mean over polarisations, smoothed by 0.05 eV (middle), moved up by 0.87 eV to HSE06's gap. Yellow marks the visible range. The square is the colour of daylight after 10 µm of the crystal, with no loss to reflection.

Daylight that has passed 10 µm of the crystal has the CIELAB coordinates L* 100, a* 0, b* 0, which is colourless. With no shift it has L* 100, a* 0, b* 0, which is colourless. Daylight and the eye are the CIE's standards, D65 and the observer of 1931.

These are the most prominent peaks of the mean ε₂ between bands below 15 eV, after smoothing by 0.1 eV. The shares are those of the transitions within 0.25 eV of each, by the shells on which they start and end.

| Energy (eV) | ε₂ | Largest shares |
| --- | --- | --- |
| 7.66 | 3.51 | O p → O p 27%, O p → Se p 22% and O p → Pb p 9% |
| 10.52 | 4.38 | O p → O p 21%, O p → Se p 15% and O p → Sr d 13% |

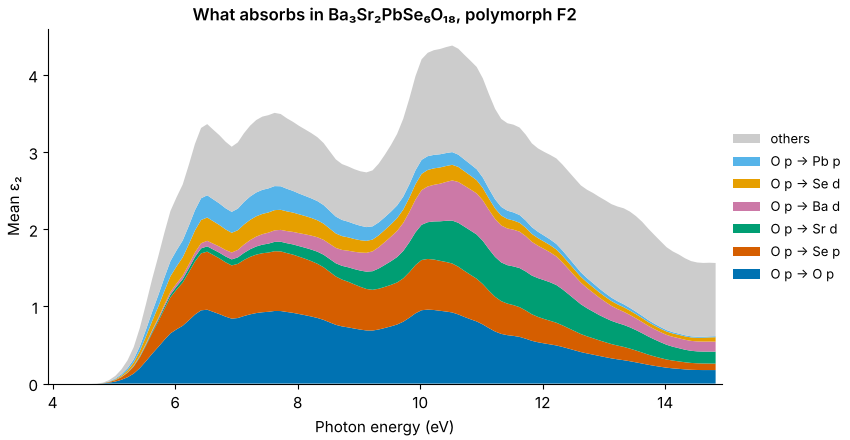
Ordering F2-99 (P1). The mean ε₂, moved up by 0.87 eV to HSE06's gap, smoothed by 0.1 eV and split by the shells on which its transitions start and end. The shares are those at the coarser mesh's points, by the states' weights in the atoms' spheres.

#### Energy loss and films

A fast electron loses energy in proportion to −Im(1/ε), which peaks at a plasmon, where ε₁ passes through zero. A peak at which ε₁ stays far from zero comes from transitions between bands, and the main plasmon can lie above the range shown. Local fields, which are left out, move such peaks, and transitions above 30 eV count here only by their static part. The curve is highest near the end of its range, and isn't reliable there, since local fields can damp such a rise strongly and the calculated bands are running out.

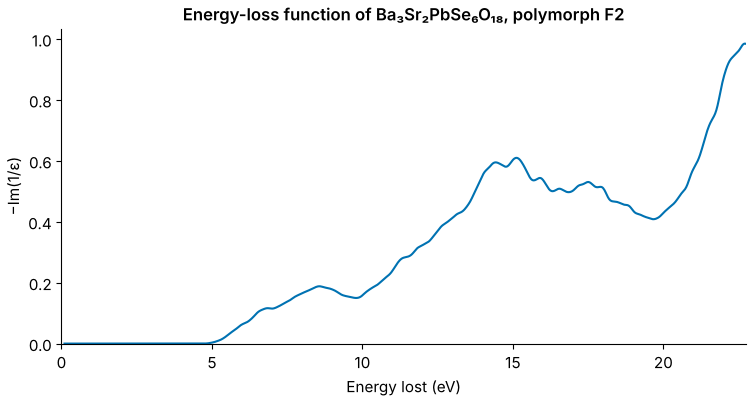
Ordering F2-99 (P1). The loss function of the mean permittivity, as fast electrons would see it at small angles, moved up by 0.87 eV to HSE06's gap, smoothed by 0.1 eV.

| Peak (eV) | −Im(1/ε) | ε₁ there | ε₂ there |
| --- | --- | --- | --- |
| 15.12 | 0.61 | 0.53 | 1.46 |

A free-standing film of thickness d passes the share |(1 − r²) e^(iδ) / (1 − r² e^(2iδ))|² of the light, with r = (√ε − 1)/(√ε + 1) and δ = 2π √ε d/λ. The table gives it in %, for the mean permittivity.

| Wavelength (nm) | 50 nm | 200 nm | 1000 nm |
| --- | --- | --- | --- |
| 193 | 6.0 | 0.0 | 0.0 |
| 248 | 85.0 | 45.4 | 16.0 |
| 355 | 65.8 | 82.1 | 95.0 |
| 405 | 66.5 | 96.5 | 67.5 |
| 486 | 70.1 | 68.7 | 91.5 |
| 589 | 75.1 | 78.2 | 69.9 |
| 656 | 78.1 | 91.6 | 80.3 |
| 1064 | 89.3 | 77.7 | 69.4 |
| 1550 | 94.4 | 69.8 | 71.9 |
| 2500 | 97.7 | 78.2 | 69.8 |

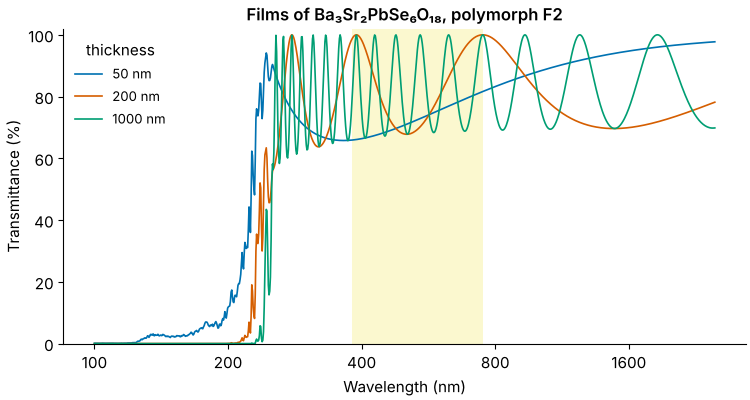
Ordering F2-99 (P1). The transmittance of free-standing films of fine grains, with their interference fringes, moved up by 0.87 eV to HSE06's gap. Yellow marks the visible range.

#### Refractive index

Under the gap the principal indices are the roots of the tensor's eigenvalues, and the birefringence is the greatest less the least. The lattice's part, which lowers the index in the infrared, is left out.

| Wavelength (nm) | Least | Middle | Greatest | Mean | Birefringence |
| --- | --- | --- | --- | --- | --- |
| 355 | 1.873 | 2.003 | 2.032 | 1.969 | 0.159 |
| 405 | 1.846 | 1.969 | 1.996 | 1.937 | 0.150 |
| 486 | 1.821 | 1.938 | 1.964 | 1.908 | 0.143 |
| 589 | 1.805 | 1.918 | 1.943 | 1.889 | 0.138 |
| 656 | 1.798 | 1.910 | 1.935 | 1.881 | 0.136 |
| 1064 | 1.783 | 1.891 | 1.914 | 1.863 | 0.132 |
| 1550 | 1.778 | 1.885 | 1.908 | 1.857 | 0.130 |
| 2500 | 1.775 | 1.882 | 1.905 | 1.854 | 0.130 |
| 5000 | 1.774 | 1.881 | 1.903 | 1.853 | 0.129 |

The Abbe number is (n₅₈₉ − 1)/(n₄₈₆ − n₆₅₆) = 0.8886/0.02665 = 33. Infrared phonons and excitons, which are missing, would both lower it.

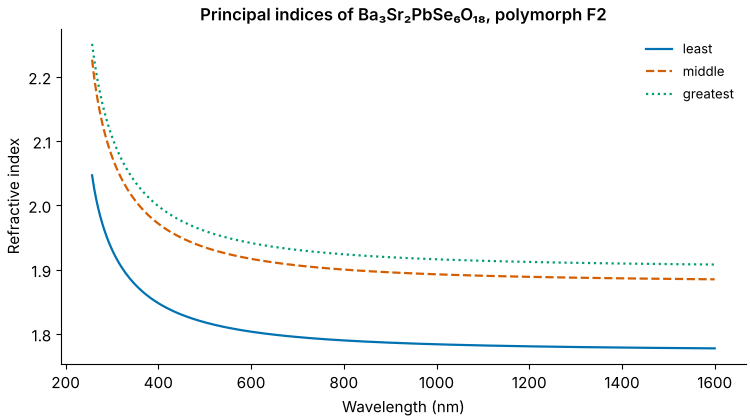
Ordering F2-99 (P1). The three principal refractive indices where the crystal doesn't absorb by direct transitions, moved up by 0.87 eV to HSE06's gap. The lattice's part is left out.

Up to 3.69 eV the mean permittivity fits Sellmeier's form n² = 1.9711 + 1.4627 λ²/(λ² − 0.02961), with λ in µm, and misses by 2.6e-04 as a root mean square. From it come the group index, n − λ dn/dλ, and the dispersion of the group velocity, λ³/(2πc²) d²n/dλ². The lattice's part, which turns the dispersion negative in the infrared, is left out.

| Wavelength (nm) | Index | Group index | Dispersion (fs²/mm) |
| --- | --- | --- | --- |
| 355 | 1.971 | 2.269 | 764 |
| 405 | 1.938 | 2.141 | 550 |
| 486 | 1.909 | 2.034 | 379 |
| 589 | 1.890 | 1.969 | 274 |
| 656 | 1.882 | 1.944 | 234 |
| 1064 | 1.864 | 1.885 | 126 |
| 1550 | 1.858 | 1.868 | 83 |
| 2500 | 1.855 | 1.859 | 50 |

#### Excitons

The gap is indirect, so this is the exciton between the two band edges, and not the one that light makes directly. The band structure's run gave the edges' curvatures along x, y and z, as inverse masses in units of the free electron's: -0.031, 0.037, 0.331 for holes and 0.257, 0.063, 0.136 for electrons. Their means are 0.112 and 0.152, so the reduced mass is μ = 1/(0.112 + 0.152) = 3.783. With the electronic permittivity ε = 3.43, the hydrogen model binds an exciton by 13.606 eV × μ/ε² = 4366 meV, at a radius of 0.529 Å × ε/μ = 0.5 Å. That radius is under 8 Å, the least at which the model is trusted here, so the number only says that the exciton is tightly bound.

#### Error bars

Each value was found again from the coarser mesh's spectrum, and with the gap raised by its own error bar. Its error bar is the root of the sum of the two changes' squares. That covers the sampling of the Brillouin zone alone, and not along a₂ and a₃, where both meshes have the same count. The last column has each value with r²SCAN+rVV10's own gap, and so shows how much it hangs on the functional. Neither covers excitons, local fields or the lattice's motion.

|  | Finer mesh | Coarser mesh | Gap raised by its error bar | ± | With no shift |
| --- | --- | --- | --- | --- | --- |
| Mean electronic permittivity after the shift | 3.434 | 3.430 | 3.431 | 0.005 | 3.673 |
| Least principal permittivity | 3.145 | 3.142 | 3.143 | 0.004 | 3.347 |
| Greatest principal permittivity | 3.621 | 3.616 | 3.618 | 0.005 | 3.886 |
| Mean index at 589 nm | 1.8886 | 1.8876 | 1.8877 | 0.0013 | 1.9678 |
| Birefringence at 589 nm without local fields | 0.1383 | 0.1380 | 0.1381 | 0.0003 | 0.1551 |
| Abbe number | 33.3 | 33.3 | 33.5 | 0.1 | 24.3 |
| Energy at which absorption first reaches 1 per µm (eV) | 4.963 | 4.959 | 4.973 | 0.011 | 4.097 |
| Absorption 0.5 eV above the least direct gap (1/µm) | 10.18 | 10.69 | 10.16 | 0.51 | 8.48 |
| Absorption 1 eV above the least direct gap (1/µm) | 29.49 | 28.40 | 29.52 | 1.10 | 25.02 |
| Reflectance at 589 nm (%) | 9.47 | 9.45 | 9.45 | 0.02 | 10.63 |

The error bar of HSE06's gaps is the 0.0112 eV between its two meshes, and covers the mesh alone.

### Means over the orderings

The weights are scaled to add to one: 0.653 and 0.347. The spread is the weighted standard deviation, and the error bar is the weighted mean of the orderings' own.

|  | F2-1 (P1) | F2-99 (P1) | Weighted mean | Spread |
| --- | --- | --- | --- | --- |
| Gap in r²SCAN+rVV10 (eV) | 4.14 | 4.04 | 4.10 | 0.05 |
| Least direct gap in r²SCAN+rVV10 (eV) | 4.17 | 4.05 | 4.13 | 0.06 |
| Gap in HSE06 (eV) | 5.04 | 4.91 | 4.99 ± 0.01 | 0.06 |
| Least direct gap after the shift (eV) | 5.07 | 4.92 | 5.02 ± 0.01 | 0.07 |
| Change of the gap by spin–orbit coupling (eV) | -0.23 | -0.21 | -0.23 | 0.01 |
| Gap in HSE06 with r²SCAN's spin–orbit change (eV) | 4.80 | 4.70 | 4.77 ± 0.01 | 0.05 |
| Mean electronic permittivity after the shift | 3.42 | 3.43 | 3.43 ± 0.01 | 0.00 |
| Most that the missing bands could add to it, by the sum rule | 0.46 | 0.46 | 0.46 | 0.00 |
| Least principal permittivity | 3.14 | 3.15 | 3.14 ± 0.01 | 0.00 |
| Greatest principal permittivity | 3.60 | 3.62 | 3.61 ± 0.01 | 0.01 |
| Mean permittivity with no shift | 3.67 | 3.67 | 3.67 | 0.00 |
| Mean index at 589 nm | 1.886 | 1.889 | 1.887 ± 0.002 | 0.001 |
| Birefringence at 589 nm without local fields | 0.134 | 0.138 | 0.136 ± 0.001 | 0.002 |
| Abbe number | 34 | 33 | 34 ± 1 | 0 |
| Energy at which absorption first reaches 1 per µm (eV) | 5.09 | 4.96 | 5.05 ± 0.01 | 0.06 |
| Absorption 0.5 eV above the least direct gap (1/µm) | 12.6 | 10.2 | 11.8 ± 0.4 | 1.2 |
| Absorption 1 eV above the least direct gap (1/µm) | 30.5 | 29.5 | 30.1 ± 0.7 | 0.5 |
| Exciton's radius in the hydrogen model (Å) | 0.9 | 0.5 | 0.8 | 0.2 |
| Reflectance at 589 nm (%) | 9.4 | 9.5 | 9.4 ± 0.1 | 0.0 |

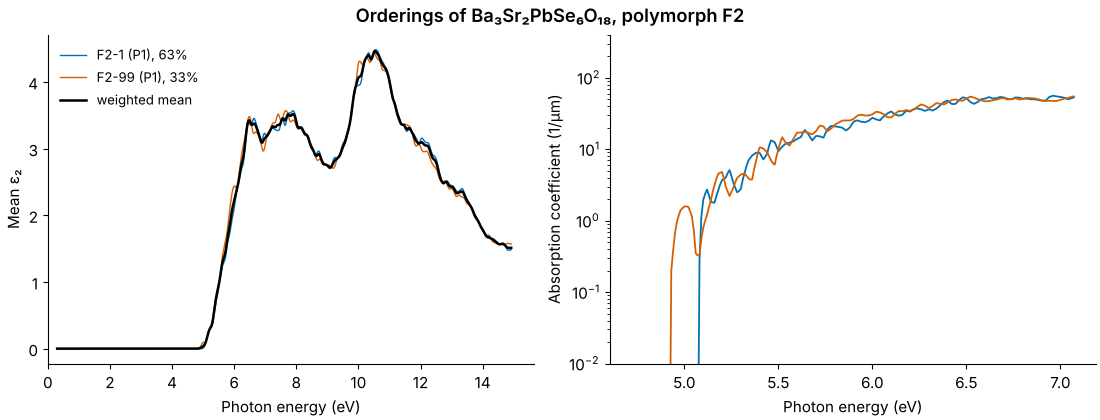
The mean ε₂ of each ordering, with the weight that it stands for at 300 K, and their weighted mean, smoothed by 0.05 eV (left), and each one's absorption near its edge (right). Any shift is each ordering's own.

### Limits

The shift rests on HSE06. Another hybrid can give another gap, which the error bars don't cover.

The exciton's radius is too small for the hydrogen model, so its binding is only a rough size.

Local fields differ between the axes, so they can change the birefringence by far more than its error bar here. A self-consistent response to a field includes them, and this spectrum doesn't.

```

mean index at 589 nm: 1.916, not 1.886 (2% more)
local fields are still left out, and the other values, tables and pictures keep the first bands
wall time: 673 s on 16 CPU cores (AMD EPYC)
```

Further known sources of error: the limited number of empty bands.

## Carrier masses of Ba3Sr2PbSe6O18 (F2)

The bands are VASP's, in r²SCAN, with a Hubbard U where the polymorph has one.

The values are those of one ordering, F2-1, which stands for 63% of the polymorph at 300 K. The other orderings are left out, and so is the scattering by disorder.

### The bands

The cell, in Å, is the one relaxed in r²SCAN+rVV10, with 60 atoms. Tensors below are in its Cartesian frame, directions in square brackets are the nearest short multiples of its vectors, within 8°, and k-points are fractions of its reciprocal vectors.

```
    8.9094     0.0113    -0.0127
   -0.9436    10.6023     0.0114
   -0.6754    -2.7215    10.3770
```

The density was found in r²SCAN without spin–orbit coupling, in VASP, with plane waves to 500 eV on a 3×3×3 mesh. rVV10, which serves the forces, is left out.

VASP printed these iterations, with the energy, its change and the residuals:

```
       N       E                     dE             d eps       ncg     rms          rms(c)
DAV:   1    -0.860955941241E+03   -0.86096E+03   -0.16126E+01 11890   0.216E+01    0.166E+01
DAV:   2    -0.860337783651E+03    0.61816E+00   -0.23683E+00 12970   0.882E+00    0.102E+01
DAV:   3    -0.860360297031E+03   -0.22513E-01   -0.12756E+00 13450   0.493E+00    0.195E+00
DAV:   4    -0.860300553631E+03    0.59743E-01   -0.52800E-01 13060   0.382E+00    0.158E+00
DAV:   5    -0.860293682607E+03    0.68710E-02   -0.88005E-02 11640   0.132E+00    0.326E-01
DAV:   6    -0.860294062391E+03   -0.37978E-03   -0.23615E-02 13450   0.565E-01    0.434E-01
DAV:   7    -0.860293041847E+03    0.10205E-02   -0.35329E-03 11070   0.300E-01    0.131E-01
DAV:   8    -0.860292933536E+03    0.10831E-03   -0.16551E-03 11610   0.147E-01    0.629E-02
DAV:   9    -0.860292902443E+03    0.31093E-04   -0.18375E-04  6060   0.916E-02    0.221E-02
DAV:  10    -0.860292894114E+03    0.83288E-05   -0.12641E-04  6020   0.656E-02    0.163E-02
DAV:  11    -0.860292893195E+03    0.91887E-06   -0.89583E-05  5970   0.599E-02
   1 F= -.86029289E+03 E0= -.86029289E+03  d E =-.134896E-64
```

Transport needs the bands' slopes within a few kT of each edge, which a uniform mesh smooths over where a valley is narrow. So the levels were found on a 6×4×4 mesh. No band bends sharply enough near an edge to need a finer spacing there. The mesh has 52 distinct k-points. 29 valence and 13 conduction bands come within 1.2 eV of the edges, and BoltzTraP2 fitted each by a Fourier series that reaches 98 Å in real space. The density, the levels and the fit took 2997 s on 60 CPUs (Intel Xeon).

These are the levels in eV that VASP returned at those k-points, beginning with the nearest to either edge. V1 is the highest valence level and C1 the lowest conduction level.

| k | V3 | V2 | V1 | C1 | C2 | C3 |
| --- | --- | --- | --- | --- | --- | --- |
| (0.5, 0, 0) | 2.3586 | 2.4653 | 2.6558 | 6.8923 | 7.0521 | 7.1052 |
| (0.167, −0.25, −0.25) | 2.4333 | 2.5247 | 2.6119 | 6.8052 | 6.9124 | 7.1048 |
| (0.333, 0, 0) | 2.3893 | 2.4646 | 2.6499 | 6.8856 | 7.0192 | 7.0988 |
| (0.5, 0.25, 0) | 2.4131 | 2.4933 | 2.6465 | 6.8715 | 7.0659 | 7.1130 |
| (0.333, 0.25, 0) | 2.4356 | 2.4810 | 2.6443 | 6.9027 | 7.0144 | 7.0914 |
| (0, 0, 0.5) | 2.4309 | 2.4884 | 2.6030 | 6.8163 | 6.8628 | 7.0816 |
| (0.333, −0.25, −0.25) | 2.4149 | 2.5194 | 2.6142 | 6.8192 | 6.9907 | 7.1384 |
| (0.167, 0, 0) | 2.4009 | 2.4934 | 2.6347 | 6.8744 | 6.9402 | 7.1111 |
| (0.167, −0.25, 0.5) | 2.4359 | 2.5140 | 2.5978 | 6.8258 | 6.8852 | 7.1033 |
| (0.333, −0.25, 0) | 2.4254 | 2.5115 | 2.6323 | 6.8316 | 7.0218 | 7.1401 |
| (0.167, 0, 0.5) | 2.4065 | 2.4951 | 2.5982 | 6.8272 | 6.8816 | 7.1038 |
| (0.167, 0.25, 0) | 2.4411 | 2.4938 | 2.6310 | 6.8950 | 6.9428 | 7.0699 |
| (0.333, 0, 0.25) | 2.4214 | 2.4450 | 2.6309 | 6.9017 | 6.9459 | 7.1299 |
| (0, 0.25, 0.5) | 2.4370 | 2.5053 | 2.6025 | 6.8291 | 6.8680 | 7.0654 |
| (0.167, 0.25, 0.25) | 2.4445 | 2.4815 | 2.6298 | 6.8599 | 6.9031 | 7.0796 |
| (0.167, −0.25, 0) | 2.4408 | 2.5450 | 2.6061 | 6.8292 | 6.9349 | 7.1114 |
| (0.333, 0.25, 0.25) | 2.4368 | 2.4858 | 2.6294 | 6.8687 | 6.9872 | 7.1135 |
| (0.5, 0, 0.25) | 2.4028 | 2.4576 | 2.6264 | 6.8903 | 7.0243 | 7.0965 |
| (0.167, 0, 0.25) | 2.4291 | 2.4623 | 2.6263 | 6.8759 | 6.8932 | 7.1048 |
| (0.167, 0, −0.25) | 2.3887 | 2.5115 | 2.6087 | 6.8350 | 6.9110 | 7.1075 |
| (0, 0, 0) | 2.3978 | 2.5178 | 2.6239 | 6.8691 | 6.9085 | 7.1136 |
| (0.5, 0.25, 0.25) | 2.4187 | 2.5027 | 2.6230 | 6.8664 | 7.0391 | 7.0986 |
| (0, 0.5, 0.5) | 2.4257 | 2.5303 | 2.5981 | 6.8363 | 6.8826 | 7.0924 |
| (0.167, 0.5, 0.25) | 2.4709 | 2.5277 | 2.6041 | 6.8363 | 6.9161 | 7.0987 |
| (0, 0.25, 0.25) | 2.4387 | 2.5072 | 2.6213 | 6.8380 | 6.8752 | 7.0601 |
| (0.167, 0.5, 0) | 2.4705 | 2.5389 | 2.6063 | 6.8381 | 6.9500 | 7.0626 |
| (0.5, 0.5, 0) | 2.4363 | 2.5495 | 2.6208 | 6.8556 | 7.0549 | 7.1119 |
| (0.333, 0.5, 0) | 2.4630 | 2.5439 | 2.6150 | 6.8388 | 7.0314 | 7.1205 |
| (0, 0, 0.25) | 2.4122 | 2.5036 | 2.6143 | 6.8409 | 6.8850 | 7.0888 |
| (0.333, 0.5, 0.25) | 2.4795 | 2.5284 | 2.6013 | 6.8418 | 6.9944 | 7.1359 |
| (0.333, 0, −0.25) | 2.3882 | 2.4830 | 2.6168 | 6.8561 | 6.9886 | 7.1237 |
| (0.5, 0.25, −0.25) | 2.4518 | 2.4745 | 2.6127 | 6.8939 | 7.0125 | 7.1022 |
| (0, 0.5, 0.25) | 2.4543 | 2.5315 | 2.6024 | 6.8464 | 6.8955 | 7.0502 |
| (0.167, 0.5, 0.5) | 2.4312 | 2.5285 | 2.5907 | 6.8472 | 6.8976 | 7.1064 |
| (0.167, 0.5, −0.25) | 2.4488 | 2.5373 | 2.5948 | 6.8482 | 6.9270 | 7.0715 |
| (0, 0.25, 0) | 2.4348 | 2.5366 | 2.6092 | 6.8655 | 6.9017 | 7.0751 |
| (0.167, −0.25, 0.25) | 2.4451 | 2.5338 | 2.5918 | 6.8499 | 6.9068 | 7.1240 |
| (0.333, 0.25, −0.25) | 2.4298 | 2.4756 | 2.6083 | 6.9080 | 6.9802 | 7.1000 |
| (0.333, −0.25, 0.25) | 2.4485 | 2.5062 | 2.6075 | 6.8644 | 6.9611 | 7.1402 |
| (0, 0.5, 0) | 2.4603 | 2.5368 | 2.6044 | 6.8534 | 6.9170 | 7.0177 |
| (0.167, 0.25, 0.5) | 2.4301 | 2.4967 | 2.5965 | 6.8559 | 6.8772 | 7.0931 |
| (0, 0.25, −0.25) | 2.4305 | 2.5444 | 2.5830 | 6.8590 | 6.8862 | 7.1095 |
| (0.333, 0, 0.5) | 2.3979 | 2.4938 | 2.5870 | 6.8600 | 6.9446 | 7.1168 |
| (0.167, 0.25, −0.25) | 2.4214 | 2.5110 | 2.5978 | 6.8915 | 6.9063 | 7.1136 |
| (0.5, 0.5, 0.25) | 2.4593 | 2.5423 | 2.5944 | 6.8723 | 7.0366 | 7.0839 |
| (0.333, −0.25, 0.5) | 2.4134 | 2.5299 | 2.5822 | 6.8660 | 6.9179 | 7.1326 |
| (0.333, 0.5, −0.25) | 2.4403 | 2.5453 | 2.5895 | 6.8662 | 6.9805 | 7.1052 |
| (0.333, 0.25, 0.5) | 2.4552 | 2.4853 | 2.5833 | 6.8696 | 6.9611 | 7.1198 |
| (0.5, 0, 0.5) | 2.4243 | 2.4826 | 2.5811 | 6.8877 | 7.0015 | 7.0794 |
| (0.333, 0.5, 0.5) | 2.4651 | 2.5278 | 2.5751 | 6.8834 | 6.9337 | 7.1204 |
| (0.5, 0.25, 0.5) | 2.4429 | 2.5168 | 2.5733 | 6.8955 | 6.9847 | 7.0872 |
| (0.5, 0.5, 0.5) | 2.4995 | 2.5250 | 2.5627 | 6.9091 | 6.9765 | 7.0857 |

BoltzTraP2 returned 2.6564 eV for the valence band's top and 6.8025 eV for the conduction band's bottom. Their difference is a gap of 4.146 eV, against 4.144 eV in the run that relaxed the cell, which had rVV10 and other settings. A semilocal gap is too narrow, and a hybrid functional widens it by mixing in exact exchange. In separate runs in our DFT code, the dielectric-dependent hybrid of r²SCAN made this state's gap 2.144 eV wider than r²SCAN did, so for transport the two sides were moved that much further apart. That matters only for carriers that heat excites across it, and leaves the masses as they are.

A series can swing between its points, so 40 further k-points beside the edges were calculated and kept out of the fit:

| k | V1 calculated | V1 fitted | C1 calculated | C1 fitted |
| --- | --- | --- | --- | --- |
| (−0.007, 0.007, 0.482) | 2.6031 | 2.6031 | 6.8164 | 6.8163 |
| (0.019, −0.039, 0.487) | 2.6027 | 2.6031 | 6.8167 | 6.8169 |
| (−0.047, −0.024, −0.452) | 2.6051 | 2.6048 | 6.8203 | 6.8207 |
| (0.038, −0.102, −0.412) | 2.6088 | 2.6081 | 6.8158 | 6.8152 |
| (0.159, 0.007, −0.018) | 2.6333 | 2.6334 | 6.8734 | 6.8735 |
| (0.185, −0.039, −0.013) | 2.6345 | 2.6327 | 6.8645 | 6.8646 |
| (0.12, −0.024, 0.048) | 2.6300 | 2.6288 | 6.8719 | 6.8716 |
| (0.205, −0.102, 0.088) | 2.6315 | 2.6265 | 6.8638 | 6.8651 |
| (0.159, 0.007, 0.482) | 2.6001 | 2.5997 | 6.8288 | 6.8291 |
| (0.185, −0.039, 0.487) | 2.5976 | 2.5982 | 6.8284 | 6.8298 |
| (0.12, −0.024, −0.452) | 2.5994 | 2.6001 | 6.8177 | 6.8164 |
| (0.205, −0.102, −0.412) | 2.5983 | 2.5987 | 6.8151 | 6.8155 |
| (0.159, −0.243, 0.482) | 2.5968 | 2.5976 | 6.8275 | 6.8271 |
| (0.185, −0.289, 0.487) | 2.5949 | 2.5941 | 6.8336 | 6.8326 |
| (0.12, −0.274, −0.452) | 2.6040 | 2.6027 | 6.8188 | 6.8190 |
| (0.205, −0.352, −0.412) | 2.5993 | 2.5935 | 6.8289 | 6.8314 |
| (0.159, −0.243, −0.268) | 2.6122 | 2.6117 | 6.8053 | 6.8055 |
| (0.185, −0.289, −0.263) | 2.6087 | 2.6084 | 6.8058 | 6.8070 |
| (0.12, −0.274, −0.202) | 2.6113 | 2.6130 | 6.8143 | 6.8154 |
| (0.205, −0.352, −0.162) | 2.5991 | 2.6067 | 6.8115 | 6.8119 |
| (0.326, 0.007, −0.018) | 2.6488 | 2.6488 | 6.8846 | 6.8846 |
| (0.352, −0.039, −0.013) | 2.6500 | 2.6493 | 6.8764 | 6.8763 |
| (0.286, −0.024, 0.048) | 2.6464 | 2.6457 | 6.8823 | 6.8833 |
| (0.371, −0.102, 0.088) | 2.6469 | 2.6451 | 6.8766 | 6.8786 |
| (0.326, 0.257, −0.018) | 2.6424 | 2.6418 | 6.9038 | 6.9036 |
| (0.352, 0.211, −0.013) | 2.6468 | 2.6480 | 6.9075 | 6.9068 |
| (0.286, 0.226, 0.048) | 2.6448 | 2.6466 | 6.9015 | 6.9025 |
| (0.371, 0.148, 0.088) | 2.6507 | 2.6544 | 6.9037 | 6.9032 |
| (0.326, −0.243, −0.268) | 2.6121 | 2.6116 | 6.8186 | 6.8189 |
| (0.352, −0.289, −0.263) | 2.6104 | 2.6085 | 6.8257 | 6.8284 |
| (0.286, −0.274, −0.202) | 2.6138 | 2.6154 | 6.8092 | 6.8079 |
| (0.371, −0.352, −0.162) | 2.6146 | 2.6164 | 6.8283 | 6.8303 |
| (0.493, 0.007, −0.018) | 2.6556 | 2.6556 | 6.8923 | 6.8923 |
| (−0.481, −0.039, −0.013) | 2.6556 | 2.6560 | 6.8927 | 6.8928 |
| (0.453, −0.024, 0.048) | 2.6544 | 2.6544 | 6.8917 | 6.8922 |
| (−0.462, −0.102, 0.088) | 2.6492 | 2.6495 | 6.8949 | 6.8955 |
| (0.493, 0.257, −0.018) | 2.6455 | 2.6450 | 6.8739 | 6.8738 |
| (−0.481, 0.211, −0.013) | 2.6488 | 2.6491 | 6.8719 | 6.8727 |
| (0.453, 0.226, 0.048) | 2.6493 | 2.6507 | 6.8838 | 6.8829 |
| (−0.462, 0.148, 0.088) | 2.6488 | 2.6512 | 6.8689 | 6.8692 |

Over all the bands, weighted by how near each level is to its edge, the root mean square miss is 2.5 meV. The series overshoots the calculated edges by 3 meV at most.

### Valleys and band edges

A valley is a minimum of a band's distance from the gap. Minima with a barrier of under 15 meV between them count as one valley, which is placed at a point of symmetry if it holds one, and its depth is that of its lowest point. These lie within 0.3 eV of their edge. Copies are those that symmetry makes, less any that are joined in that way, and more copies or bands hold more carriers at the same energy.

| Carriers | k | Depth (eV) | Copies | Bands |
| --- | --- | --- | --- | --- |
| holes | (0.5, 0, 0) | 0.000 | 1 | 1 |
| holes | (0.5, 0.5, 0) | 0.102 | 1 | 1 |
| holes | (0.5, 0.5, 0.5) | 0.157 | 1 | 1 |
| holes | (0, 0.5, 0) | 0.230 | 1 | 1 |
| holes | (0.5, 0.5, 0) | 0.273 | 1 | 1 |
| electrons | (0, 0, 0.5) | 0.000 | 1 | 1 |
| electrons | (0, 0, 0.5) | 0.059 | 1 | 1 |
| electrons | (0, 0.5, 0) | 0.215 | 1 | 1 |

The highest valence band is 0.09 eV wide among the calculated points, and the lowest conduction band 0.10 eV.

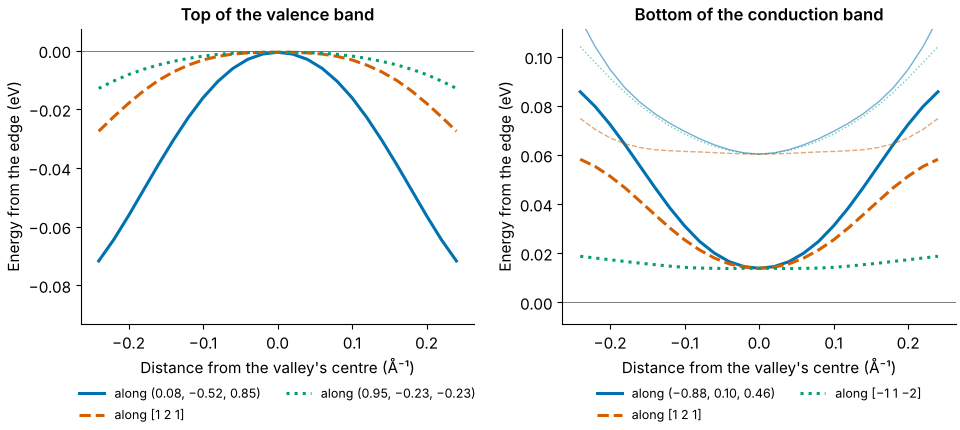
The interpolated bands of Ba3Sr2PbSe6O18 (F2) near each edge, in r²SCAN, along the three principal axes of that side's conductivity. Thick lines are the band at the edge, and thin ones any of the next three that come into view. The two panels have their own scales.

The band at the holes' edge, in eV from that edge, through k = (0.5, 0, 0):

| Distance (Å⁻¹) | Along (0.08, −0.52, 0.85) | Along [1 2 1] | Along (0.95, −0.23, −0.23) |
| --- | --- | --- | --- |
| −0.24 | −0.0717 | −0.0275 | −0.0129 |
| −0.22 | −0.0645 | −0.0226 | −0.0104 |
| −0.20 | −0.0563 | −0.0180 | −0.0082 |
| −0.18 | −0.0476 | −0.0138 | −0.0064 |
| −0.16 | −0.0389 | −0.0102 | −0.0049 |
| −0.14 | −0.0306 | −0.0073 | −0.0037 |
| −0.12 | −0.0229 | −0.0050 | −0.0027 |
| −0.10 | −0.0161 | −0.0032 | −0.0019 |
| −0.08 | −0.0105 | −0.0020 | −0.0013 |
| −0.06 | −0.0061 | −0.0012 | −0.0009 |
| −0.04 | −0.0030 | −0.0008 | −0.0007 |
| −0.02 | −0.0012 | −0.0006 | −0.0006 |
| 0.00 | −0.0006 | −0.0006 | −0.0006 |
| 0.02 | −0.0012 | −0.0006 | −0.0006 |
| 0.04 | −0.0030 | −0.0008 | −0.0007 |
| 0.06 | −0.0061 | −0.0012 | −0.0009 |
| 0.08 | −0.0105 | −0.0020 | −0.0013 |
| 0.10 | −0.0161 | −0.0032 | −0.0019 |
| 0.12 | −0.0229 | −0.0050 | −0.0027 |
| 0.14 | −0.0306 | −0.0073 | −0.0037 |
| 0.16 | −0.0389 | −0.0102 | −0.0049 |
| 0.18 | −0.0476 | −0.0138 | −0.0064 |
| 0.20 | −0.0563 | −0.0180 | −0.0082 |
| 0.22 | −0.0645 | −0.0226 | −0.0104 |
| 0.24 | −0.0717 | −0.0275 | −0.0129 |

Its rise is its mean move away from the gap at ±0.04 Å⁻¹, and a parabola has m/mₑ = 3.81 eV Å² × k² over that rise. These masses are the fitted series' at this one point, and the next section's average over all the warm carriers. A rise that is smaller than the fit's miss of 2.5 meV gives only a rough one.

| Along | Rise (meV) | Mass (mₑ) |
| --- | --- | --- |
| (0.08, −0.52, 0.85) | 2.40 | 2.5 |
| [1 2 1] | 0.20 | flat |
| (0.95, −0.23, −0.23) | 0.10 | flat |

The band at the electrons' edge, in eV from that edge, through k = (0, 0, 0.5):

| Distance (Å⁻¹) | Along (−0.88, 0.10, 0.46) | Along [1 2 1] | Along [−1 1 −2] |
| --- | --- | --- | --- |
| −0.24 | 0.0857 | 0.0582 | 0.0187 |
| −0.22 | 0.0797 | 0.0553 | 0.0180 |
| −0.20 | 0.0724 | 0.0513 | 0.0173 |
| −0.18 | 0.0642 | 0.0466 | 0.0166 |
| −0.16 | 0.0555 | 0.0412 | 0.0159 |
| −0.14 | 0.0468 | 0.0357 | 0.0153 |
| −0.12 | 0.0385 | 0.0303 | 0.0147 |
| −0.10 | 0.0311 | 0.0254 | 0.0142 |
| −0.08 | 0.0248 | 0.0213 | 0.0139 |
| −0.06 | 0.0200 | 0.0180 | 0.0138 |
| −0.04 | 0.0165 | 0.0156 | 0.0137 |
| −0.02 | 0.0145 | 0.0143 | 0.0138 |
| 0.00 | 0.0138 | 0.0138 | 0.0138 |
| 0.02 | 0.0145 | 0.0143 | 0.0138 |
| 0.04 | 0.0165 | 0.0156 | 0.0137 |
| 0.06 | 0.0200 | 0.0180 | 0.0138 |
| 0.08 | 0.0248 | 0.0213 | 0.0139 |
| 0.10 | 0.0311 | 0.0254 | 0.0142 |
| 0.12 | 0.0385 | 0.0303 | 0.0147 |
| 0.14 | 0.0468 | 0.0357 | 0.0153 |
| 0.16 | 0.0555 | 0.0412 | 0.0159 |
| 0.18 | 0.0642 | 0.0466 | 0.0166 |
| 0.20 | 0.0724 | 0.0513 | 0.0173 |
| 0.22 | 0.0797 | 0.0553 | 0.0180 |
| 0.24 | 0.0857 | 0.0582 | 0.0187 |

Its rises and masses are found in the same way. A rise that is smaller than the fit's miss gives only a rough mass.

| Along | Rise (meV) | Mass (mₑ) |
| --- | --- | --- |
| (−0.88, 0.10, 0.46) | 2.70 | 2.3 |
| [1 2 1] | 1.80 | 3.4 |
| [−1 1 −2] | −0.10 | flat |

### Effective masses

The mass that counts for conduction averages over every valley and band that the carriers occupy. With one time τ between collisions, σ = ne²τ/m, so the calculated σ/τ and n give the tensor 1/m without any knowledge of τ.

For holes at 300 K, BoltzTraP2 returned these densities and conductivities, with σ/τ in 10¹⁶ S/(m s):

| Fermi level into the band (eV) | Holes per cm³ | xx | xy | xz | yy | yz | zz |
| --- | --- | --- | --- | --- | --- | --- | --- |
| −0.270 | 1.30×10¹⁶ | 0.0014 | 0.0001 | 0.0006 | 0.0036 | −0.0020 | 0.0057 |
| −0.250 | 2.81×10¹⁶ | 0.0031 | 0.0002 | 0.0013 | 0.0079 | −0.0044 | 0.0123 |
| −0.230 | 6.09×10¹⁶ | 0.0067 | 0.0004 | 0.0028 | 0.0171 | −0.0096 | 0.0267 |
| −0.210 | 1.32×10¹⁷ | 0.0145 | 0.0008 | 0.0060 | 0.0371 | −0.0207 | 0.0580 |
| −0.190 | 2.86×10¹⁷ | 0.0314 | 0.0017 | 0.0131 | 0.0804 | −0.0449 | 0.1256 |
| −0.170 | 6.20×10¹⁷ | 0.0680 | 0.0038 | 0.0283 | 0.1741 | −0.0972 | 0.2722 |
| −0.150 | 1.34×10¹⁸ | 0.1473 | 0.0081 | 0.0613 | 0.3771 | −0.2106 | 0.5895 |
| −0.130 | 2.91×10¹⁸ | 0.3186 | 0.0175 | 0.1325 | 0.8155 | −0.4553 | 1.2750 |
| −0.110 | 6.29×10¹⁸ | 0.6871 | 0.0377 | 0.2857 | 1.7593 | −0.9820 | 2.7508 |
| −0.090 | 1.36×10¹⁹ | 1.4733 | 0.0800 | 0.6124 | 3.7744 | −2.1055 | 5.9029 |
| −0.070 | 2.90×10¹⁹ | 3.1209 | 0.1658 | 1.2962 | 8.0035 | −4.4591 | 12.5235 |
| −0.050 | 6.12×10¹⁹ | 6.4470 | 0.3272 | 2.6733 | 16.5687 | −9.2063 | 25.9536 |

Between those rows, the 1.0×10¹⁷ holes per cm³ of a net doping of 10¹⁷ have this σ/τ, in the same unit:

```
    0.010969     0.000607     0.004563
    0.000607     0.028070    -0.015679
    0.004563    -0.015679     0.043888
```

Dividing by ne²/mₑ = 0.2818, also in that unit, gives 1/m in 1/mₑ:

```
    0.03893     0.00215     0.01619
    0.00215     0.09961    -0.05564
    0.01619    -0.05564     0.15575
```

Its principal masses are 5.2 along (0.08, −0.52, 0.85), 15 along [1 2 1] and 29 along (0.95, −0.23, −0.23). The conductivity mass of grains side by side is their harmonic mean, 10.2 mₑ. The Fermi level lies 0.217 eV from the edge, inside the gap, where one parabolic band of free electrons would hold 5.63×10¹⁵ per cm³. The density-of-states mass is therefore (1.00×10¹⁷/5.63×10¹⁵)^(2/3) = 6.80 mₑ.

With four different tenths of the k-points left out of the fit, though never the two at the edges, the conductivity mass is 10.34, 10.45, 10.21 and 10.31. Its largest change, 0.26 mₑ, is taken as the error from the sampling.

For electrons at 300 K, BoltzTraP2 returned these densities and conductivities, with σ/τ in 10¹⁶ S/(m s):

| Fermi level into the band (eV) | Electrons per cm³ | xx | xy | xz | yy | yz | zz |
| --- | --- | --- | --- | --- | --- | --- | --- |
| −0.270 | 1.08×10¹⁶ | 0.0066 | 0.0004 | −0.0016 | 0.0044 | 0.0014 | 0.0041 |
| −0.250 | 2.33×10¹⁶ | 0.0144 | 0.0009 | −0.0035 | 0.0096 | 0.0031 | 0.0088 |
| −0.230 | 5.06×10¹⁶ | 0.0311 | 0.0019 | −0.0075 | 0.0209 | 0.0066 | 0.0191 |
| −0.210 | 1.10×10¹⁷ | 0.0675 | 0.0041 | −0.0162 | 0.0453 | 0.0144 | 0.0414 |
| −0.190 | 2.38×10¹⁷ | 0.1463 | 0.0090 | −0.0352 | 0.0982 | 0.0312 | 0.0897 |
| −0.170 | 5.15×10¹⁷ | 0.3170 | 0.0194 | −0.0762 | 0.2127 | 0.0676 | 0.1943 |
| −0.150 | 1.12×10¹⁸ | 0.6865 | 0.0421 | −0.1649 | 0.4607 | 0.1465 | 0.4209 |
| −0.130 | 2.42×10¹⁸ | 1.4857 | 0.0910 | −0.3566 | 0.9968 | 0.3170 | 0.9107 |
| −0.110 | 5.23×10¹⁸ | 3.2089 | 0.1963 | −0.7688 | 2.1523 | 0.6845 | 1.9666 |
| −0.090 | 1.13×10¹⁹ | 6.9026 | 0.4207 | −1.6469 | 4.6262 | 1.4716 | 4.2286 |
| −0.070 | 2.42×10¹⁹ | 14.7196 | 0.8902 | −3.4808 | 9.8490 | 3.1340 | 9.0098 |
| −0.050 | 5.13×10¹⁹ | 30.8354 | 1.8347 | −7.1552 | 20.5590 | 6.5463 | 18.8400 |

Between those rows, the 1.0×10¹⁷ electrons per cm³ of a net doping of 10¹⁷ have this σ/τ, in the same unit:

```
    0.061534     0.003775    -0.014796
    0.003775     0.041301     0.013134
   -0.014796     0.013134     0.037726
```

Dividing by ne²/mₑ = 0.2818, also in that unit, gives 1/m in 1/mₑ:

```
    0.21837     0.01340    -0.05251
    0.01340     0.14657     0.04661
   -0.05251     0.04661     0.13388
```

Its principal masses are 4.1 along (0.88, −0.10, −0.46), 5.6 along [1 2 1] and 13 along [1 −1 2]. The conductivity mass of grains side by side is their harmonic mean, 6.01 mₑ. The Fermi level lies 0.212 eV from the edge, inside the gap, where one parabolic band of free electrons would hold 6.79×10¹⁵ per cm³. The density-of-states mass is therefore (1.00×10¹⁷/6.79×10¹⁵)^(2/3) = 6.01 mₑ.

With four different tenths of the k-points left out of the fit, though never the two at the edges, the conductivity mass is 6.043, 6.216, 5.991 and 5.965. Its largest change, 0.20 mₑ, is taken as the error from the sampling. BoltzTraP2's four fits and sums, for both carriers, took 17 s on 4 CPUs (Intel Xeon).

Hotter carriers reach further from the edge, where a band is no longer a parabola and other valleys begin:

| Carriers | T (K) | Lightest | Middle | Heaviest | Conductivity mass | Density-of-states mass |
| --- | --- | --- | --- | --- | --- | --- |
| holes | 300 | 5.23 | 14.5 | 29.0 | 10.2 | 6.80 |
| holes | 600 | 10.8 | 21.9 | over 30 | 18.7 | 6.03 |
| holes | 900 | 16.6 | 28.1 | over 30 | 26.4 | 5.53 |
| electrons | 300 | 4.09 | 5.61 | 13.1 | 6.01 | 6.01 |
| electrons | 600 | 6.33 | 10.4 | 19.2 | 9.81 | 5.63 |
| electrons | 900 | 7.79 | 15.3 | 25.9 | 12.9 | 5.03 |

### The undoped crystal

A band holds carriers as N = 2(m kT/2πħ²)^(3/2) levels at its edge would, with m the density-of-states mass above. Heat then excites nᵢ = √(N_c N_v) exp(−E_g/2kT) of each kind. The gap is 4.146 + 2.144 = 6.290 eV, with the correction from the dielectric-dependent hybrid of r²SCAN, and is kept at its value for atoms at rest. Hybrids differ in how much exact exchange they mix in, and so in the gap. In the calculation of this polymorph's optics, HSE06 widens it by 4.992 − 4.103 = 0.889 eV. That would multiply nᵢ at 300 K by exp((2.144 − 0.889) eV/2kT), which is about 3.5×10¹⁰, and shows how uncertain nᵢ is.

| T (K) | N_c (per cm³) | N_v (per cm³) | E_g/2kT | nᵢ (per cm³) | Fermi level above the valence top (eV) |
| --- | --- | --- | --- | --- | --- |
| 300 | 3.70×10²⁰ | 4.45×10²⁰ | 121.66 | 5.94×10⁻³³ | 3.147 |
| 600 | 9.48×10²⁰ | 1.05×10²¹ | 60.83 | 3.82×10⁻⁶ | 3.148 |
| 900 | 1.47×10²¹ | 1.69×10²¹ | 40.55 | 3860 | 3.151 |

### Limits

A mass's error bar is its largest change when a tenth of the k-points is left out of the fit. That covers the sampling alone, and not the functional or the model. Spin–orbit coupling is left out of F2-1, though heavy elements make up much of a band edge in the run that relaxed the cell, so that side's mass is uncertain. No Boltzmann mobility is given for holes. The holes' conductivity mass is over 3 electron masses, so they would go only about an atomic spacing between collisions, and band transport doesn't describe them. No Boltzmann mobility is given for electrons. The electrons' conductivity mass is over 3 electron masses, so they would go only about an atomic spacing between collisions, and band transport doesn't describe them. Whether the crystal can be doped is a question for its defects.
